# Simulated properties of SrLi2ThO4, polymorph F1 (part 1 of 2)

The nominal charges in SrLi2ThO4 are Sr +2, Li +1, Th +4 and O -2. A structure search gave the polymorphs and their orderings their names. “The learned potential” is the interatomic potential of that search. PET-MAD and PET-OMat are open learned potentials, and are named wherever they're used. Our DFT code, like VASP, is a plane-wave DFT code. These logs supplement a report on the compound, whose other calculations supply the inputs that aren't derived here.

F1-1, one ordering of polymorph F1, as relaxed in r²SCAN+rVV10 with no U, in fractional coordinates:
P-1; a 5.809, b 5.839, c 6.208, α 93.7, β 90.2, γ 101.7
Sr 2i 0.205 0.329 0.427
Li 2i 0.623 0.095 0.364
Li 2i 0.678 0.708 0.148
Th 2i 0.203 0.802 0.063
O 2i 0.916 0.508 0.211
O 2i 0.085 0.000 0.769
O 2i 0.568 0.248 0.639
O 2i 0.437 0.196 0.120
Sr has 7 O at 2.51–2.94 Å; Li has 4 O at 1.93–2.08 Å; Th has 7 O at 2.34–2.43 Å.
By those neighbours, the Sr polyhedra share edges with one another and form sheets; the Li polyhedra share corners and edges with one another and form chains; the Th polyhedra share edges with one another and form sheets. All the bonds between cations and anions together form a three-dimensional network.

A calculation below may use another cell or other axes, or relax the structure again.

## Elastic constants of SrLi2ThO4, polymorph F1

The elastic tensor says how hard the crystal is to deform in each way, and so whether it is mechanically stable, how stiff a polycrystal or a film of it would be, and how fast sound travels in it. It is found here by straining the cell a little, relaxing the atoms and reading the stress.

The values are for this polymorph's structure F1-1.

### The set-up

The calculations are in VASP, with the projector augmented-wave method, plane waves up to 600 eV and r²SCAN+rVV10. The cell has 16 atoms, and its k-mesh is 3×3×3, centred on Γ. There is no spin polarisation or spin–orbit coupling. Every distorted cell keeps that mesh and the same Fourier grids, of which the finer is 150×150×160, so that the errors of the grids cancel between cells. VASP calculates one fixed geometry at a time, which is called a point, and a quasi-Newton optimiser outside it moves the atoms between points, with a first guess at the curvatures that it corrects as it goes. The first point of a run starts from rough orbitals in PBE.

These settings move the minimum a little, so the cell was relaxed again, from where an earlier relaxation had ended, and then the atoms alone. The points' volumes were 205.77, 205.91, 205.91, 205.91, 205.91 and 205.91 Å³. A soft crystal's stress depends strongly on where its atoms sit, so the limit on forces is 3 meV/Å, or 6 after eight points. VASP's input for the last of these points was:

```
ENCUT = 600
PREC = Normal
LASPH = True
GGA_COMPAT = False
LMAXMIX = 6
LREAL = False
ISIF = 2
ALGO = Normal
EDIFF = 8e-07
NELM = 100
NELMIN = 5
NBANDS = 67
ISMEAR = 0
SIGMA = 0.03
NGXF = 150
NGYF = 150
NGZF = 160
NGX = 36
NGY = 40
NGZ = 40
AMIX = 0.4
AMIX_MAG = 0.6
BMIX_MAG = 0.3
AMIN = 0.1
METAGGA = R2SCAN
LUSE_VDW = True
IVDW_NL = 2
BPARAM = 11.95
CPARAM = 0.0093
```

At the first point the electrons settled in these cycles, whose columns are the step, the energy in eV, its change, the change of the band energy, the number of evaluations, and the residuals of the orbitals and of the density:

```
DAV:   1    -0.297447128760E+03   -0.29745E+03   -0.56774E+00  3024   0.140E+01    0.181E+01
DAV:   2    -0.297209216990E+03    0.23791E+00   -0.12602E+00  3128   0.792E+00    0.914E+00
DAV:   3    -0.297203860764E+03    0.53562E-02   -0.14287E-01  2928   0.199E+00    0.241E+00
DAV:   4    -0.297204473359E+03   -0.61260E-03   -0.24208E-02  3236   0.986E-01    0.138E+00
DAV:   5    -0.297204842777E+03   -0.36942E-03   -0.25749E-03  3336   0.324E-01    0.212E-01
DAV:   6    -0.297204769832E+03    0.72945E-04   -0.68590E-04  2968   0.174E-01    0.791E-02
DAV:   7    -0.297204770663E+03   -0.83081E-06   -0.13040E-04  3208   0.709E-02    0.324E-02
DAV:   8    -0.297204766829E+03    0.38343E-05   -0.16502E-05  3304   0.386E-02    0.289E-02
DAV:   9    -0.297204765600E+03    0.12285E-05   -0.11796E-05  2792   0.216E-02    0.719E-03
DAV:  10    -0.297204763953E+03    0.16468E-05   -0.14268E-06  1760   0.173E-02    0.590E-03
DAV:  11    -0.297204764333E+03   -0.37935E-06   -0.37485E-06  2040   0.758E-03
```

For each point the next listing has VASP's last cycle, its energy in eV and its stress, and then the largest force. The stress is in kbar, in the order xx, yy, zz, xy, yz, zx, and is positive in compression. Below, stresses are multiplied by −0.1, to be in GPa and positive in tension, and are put in the order xx, yy, zz, yz, xz, xy.

```
point 1
DAV:  11    -0.297204764333E+03   -0.37935E-06   -0.37485E-06  2040   0.758E-03
   1 F= -.29720476E+03 E0= -.29720476E+03  d E =-.145759E-33
  in kB      -1.20298    -0.94627    -0.76225    -0.27358     0.04205     0.09758
  largest force 13.4 meV/Å
point 2
DAV:   9    -0.297204827931E+03    0.33338E-06   -0.35595E-07  1448   0.760E-03
   1 F= -.29720483E+03 E0= -.29720483E+03  d E =-.481423E-22
  in kB      -1.42439    -1.36364    -1.33571     0.04954    -0.00066    -0.02788
  largest force 12.5 meV/Å
point 3
DAV:   5    -0.297204827502E+03    0.40503E-07   -0.27835E-08  1152   0.170E-03
   1 F= -.29720483E+03 E0= -.29720483E+03  d E =-.365835E-20
  in kB      -1.43264    -1.37056    -1.33819     0.04515    -0.00588    -0.02535
  largest force 12.6 meV/Å
point 4
DAV:   6    -0.297204877008E+03   -0.14052E-06   -0.16405E-06  1840   0.121E-02
   1 F= -.29720488E+03 E0= -.29720488E+03  d E =-.248171E-19
  in kB      -1.31650    -1.57181    -1.47479    -0.12425     0.17197     0.01867
  largest force 9.8 meV/Å
point 5
DAV:   6    -0.297204888486E+03   -0.39952E-06   -0.31229E-07  1128   0.800E-03
   1 F= -.29720489E+03 E0= -.29720489E+03  d E =-.475443E-19
  in kB      -1.35588    -1.49719    -1.45080    -0.04899     0.09693    -0.00015
  largest force 1.5 meV/Å
point 6
DAV:   5    -0.297204888641E+03    0.68721E-08   -0.14882E-08  1120   0.113E-03
   1 F= -.29720489E+03 E0= -.29720489E+03  d E =-.593237E-19
  in kB      -1.35099    -1.48954    -1.43107    -0.05593     0.09681     0.00333
  largest force 1.5 meV/Å
```

The last point's cell, and its atoms' positions in Å and forces in eV/Å, follow. The atoms are in the order 4 Li, 8 O, 2 Sr and 2 Th.

```
  volume of cell :      205.91
      direct lattice vectors                 reciprocal lattice vectors
     5.807820434  0.000116413 -0.000365323     0.172181111  0.035558949  0.003046369
    -1.181626222  5.721826987 -0.002769603    -0.000002769  0.174774430  0.011669789
    -0.024186821 -0.413744167  6.196498764     0.000010150  0.000080214  0.161386853

 POSITION                                       TOTAL-FORCE (eV/Angst)
 -----------------------------------------------------------------------------------
      3.50068      0.38988      2.25750        -0.000793      0.000871      0.000867
      1.10133      4.91832      3.93586         0.000793     -0.000871     -0.000867
      3.09645      3.99445      0.91529         0.000534      0.000365      0.000797
      1.50555      1.31375      5.27807        -0.000534     -0.000365     -0.000797
      4.71269      2.82112      1.30792         0.000238      0.000226      0.000173
     -0.70412      5.39887      4.76197         0.000086     -0.000066     -0.000070
      2.98673      1.15383      3.95884        -0.000322     -0.000766      0.000102
      2.30491      1.07317      0.74453        -0.000127     -0.000526     -0.000387
      2.29710      4.23503      5.44883         0.000127      0.000526      0.000387
      1.61527      4.15437      2.23453         0.000322      0.000766     -0.000102
      5.30613     -0.09067      1.43139        -0.000086      0.000066      0.000070
     -0.11068      2.48708      4.88544        -0.000238     -0.000226     -0.000173
      0.79100      1.70577      2.64492        -0.000255     -0.000246      0.000131
      3.81101      3.60243      3.54844         0.000255      0.000246     -0.000131
      0.22925      4.56254      0.38988        -0.000180      0.000260     -0.000054
      4.37275      0.74566      5.80349         0.000180     -0.000260      0.000054
 -----------------------------------------------------------------------------------
    total drift:                               -0.000000      0.000000     -0.000000
```

This is the unstrained structure of polymorph F1. Reduced by its symmetry, with the conventional cell in Å and degrees and one atom of each site, it is:

```
P-1; a 5.808, b 5.843, c 6.210, α 93.7, β 90.2, γ 101.7
Sr 2i 0.205 0.329 0.427
Li 2i 0.623 0.094 0.364
Li 2i 0.678 0.709 0.148
Th 2i 0.203 0.802 0.063
O 2i 0.916 0.508 0.211
O 2i 0.085 0.999 0.769
O 2i 0.567 0.248 0.639
O 2i 0.437 0.196 0.120
Sr has 7 O at 2.51–2.95 Å; Li has 4 O at 1.93–2.08 Å; Th has 7 O at 2.34–2.43 Å.
```

Tensors and directions refer to the frame that has x along a and y in the plane of a and b. In it the conventional cell's vectors, in Å, are:

```
a = 5.8078 0.0001 -0.0004
b = -1.1816 5.7218 -0.0028
c = -0.0242 -0.4137 6.1965
```

### The strained cells

Hooke's law in Voigt's notation is σ = C ε, where the indices 1 to 6 stand for xx, yy, zz, yz, xz and xy, and a shear is the engineering strain, twice the tensor's entry. The symmetry of this cell leaves 21 independent constants. Each strain gives six stresses, and 6 strains fix them all. Each is taken with both signs, and half the difference of the two stresses is used, which cancels the stress at rest and the term of second order. In each run the first point has the atoms carried along by the strain, and the later ones relax them at a fixed cell. The last geometry is calculated again, from its own orbitals, since the stress settles later than the energy. The forces' change between such repeats is their noise, and can take them a little over the limit.

Strain 1 is ε₁ = 1%.

```
point 1
DAV:  11    -0.297189844044E+03   -0.45363E-06   -0.47543E-06  2192   0.817E-03
   1 F= -.29718984E+03 E0= -.29718984E+03  d E =-.460594E-15
  in kB     -25.47783    -9.93838    -9.75311    -1.88322     0.12860    -0.46691
  largest force 96.9 meV/Å
point 2
DAV:   9    -0.297192027700E+03   -0.41607E-06   -0.65218E-06  2672   0.256E-02
   1 F= -.29719203E+03 E0= -.29719203E+03  d E =-.307651E-13
  in kB     -22.01814    -7.81933    -8.69380    -2.25701    -1.30504    -1.00701
  largest force 14.7 meV/Å
point 3
DAV:   6    -0.297192057944E+03   -0.11092E-06   -0.61636E-07  1472   0.960E-03
   1 F= -.29719206E+03 E0= -.29719206E+03  d E =-.774750E-13
  in kB     -22.13638    -7.55927    -8.70782    -2.14894    -1.42386    -1.02369
  largest force 5.5 meV/Å
point 4
DAV:   6    -0.297192073940E+03    0.10775E-06   -0.39338E-07  1224   0.835E-03
   1 F= -.29719207E+03 E0= -.29719207E+03  d E =-.149386E-12
  in kB     -22.16072    -7.60164    -8.73172    -2.18262    -1.34258    -1.00595
  largest force 2.5 meV/Å
point 5
DAV:  14    -0.297192074071E+03    0.17699E-08   -0.89317E-10  1084   0.256E-04
   1 F= -.29719207E+03 E0= -.29719207E+03  d E =-.298894E-12
  in kB     -22.16966    -7.62214    -8.76330    -2.17680    -1.34936    -1.00753
  largest force 2.2 meV/Å
```

The last point's cell, positions and forces are:

```
  volume of cell :      207.97
      direct lattice vectors                 reciprocal lattice vectors
     5.865898600  0.000116400 -0.000365300     0.170476348  0.035558949  0.003046369
    -1.193442500  5.721827000 -0.002769600    -0.000002741  0.174774429  0.011669790
    -0.024428700 -0.413744200  6.196498800     0.000010049  0.000080214  0.161386852

 POSITION                                       TOTAL-FORCE (eV/Angst)
 -----------------------------------------------------------------------------------
      3.53195      0.39087      2.25875        -0.000889     -0.001536     -0.000291
      1.11608      4.91733      3.93461         0.000889      0.001536      0.000291
      3.12699      3.99751      0.90719        -0.000750      0.000144      0.000235
      1.52103      1.31069      5.28618         0.000750     -0.000144     -0.000235
      4.76467      2.82454      1.30720         0.000043      0.000088      0.000119
     -0.71332      5.39602      4.76900         0.000246     -0.000201     -0.000261
      3.01363      1.15504      3.96530         0.000433      0.000344     -0.000263
      2.33598      1.07002      0.74866         0.000341      0.000390     -0.000276
      2.31205      4.23818      5.44470        -0.000341     -0.000390      0.000276
      1.63440      4.15316      2.22807        -0.000433     -0.000344      0.000263
      5.36135     -0.08782      1.42436        -0.000246      0.000201      0.000261
     -0.11665      2.48366      4.88616        -0.000043     -0.000088     -0.000119
      0.80182      1.70914      2.64457        -0.000094     -0.000314      0.000967
      3.84621      3.59906      3.54879         0.000094      0.000314     -0.000967
      0.23324      4.56499      0.38864         0.001897      0.001126     -0.000103
      4.41479      0.74320      5.80472        -0.001897     -0.001126      0.000103
 -----------------------------------------------------------------------------------
    total drift:                               -0.000000     -0.000000     -0.000000
```

Strain 1 reversed is ε₁ = −1%.

```
point 1
DAV:  11    -0.297188251178E+03   -0.29191E-06   -0.35697E-06  2112   0.791E-03
   1 F= -.29718825E+03 E0= -.29718825E+03  d E =-.352604E-35
  in kB      23.94316     7.59626     7.64550     1.64156    -0.00587     0.28765
  largest force 105.1 meV/Å
point 2
DAV:  10    -0.297190453028E+03   -0.90677E-07   -0.62216E-07  1464   0.703E-03
   1 F= -.29719045E+03 E0= -.29719045E+03  d E =-.622623E-29
  in kB      20.10898     5.21904     6.38986     2.11438     1.53874     0.80728
  largest force 10.1 meV/Å
point 3
DAV:   7    -0.297190501940E+03    0.48142E-06   -0.43861E-07  1368   0.732E-03
   1 F= -.29719050E+03 E0= -.29719050E+03  d E =-.746529E-28
  in kB      20.05560     4.92754     6.15694     1.93504     1.69897     0.84836
  largest force 3.8 meV/Å
point 4
DAV:   7    -0.297190504768E+03    0.50562E-06   -0.54204E-07  1120   0.511E-03
   1 F= -.29719050E+03 E0= -.29719050E+03  d E =-.168972E-27
  in kB      20.13033     4.98951     6.23036     1.93057     1.61606     0.82368
  largest force 1.8 meV/Å
point 5
DAV:  14    -0.297190504423E+03   -0.51732E-08   -0.63022E-10  1084   0.271E-04
   1 F= -.29719050E+03 E0= -.29719050E+03  d E =-.312588E-27
  in kB      20.13674     5.00235     6.25007     1.93196     1.61928     0.82419
  largest force 1.8 meV/Å
```

The last point's cell, positions and forces are:

```
  volume of cell :      203.85
      direct lattice vectors                 reciprocal lattice vectors
     5.749742200  0.000116400 -0.000365300     0.173920315  0.035558947  0.003046368
    -1.169809900  5.721827000 -0.002769600    -0.000002797  0.174774429  0.011669790
    -0.023944900 -0.413744200  6.196498800     0.000010252  0.000080214  0.161386852

 POSITION                                       TOTAL-FORCE (eV/Angst)
 -----------------------------------------------------------------------------------
      3.47019      0.38866      2.25734         0.001380      0.000368     -0.000548
      1.08580      4.91954      3.93602        -0.001380     -0.000368      0.000548
      3.06619      3.98964      0.92064         0.000282     -0.000779      0.001596
      1.48980      1.31856      5.27272        -0.000282      0.000779     -0.001596
      4.66110      2.81704      1.30849         0.000150     -0.000107      0.000126
     -0.69489      5.40260      4.75479        -0.000281      0.000298      0.000244
      2.96028      1.15272      3.95287        -0.000005     -0.000161      0.000075
      2.27331      1.07635      0.74089         0.000243     -0.000151      0.000352
      2.28267      4.23185      5.45248        -0.000243      0.000151     -0.000352
      1.59571      4.15548      2.24049         0.000005      0.000161     -0.000075
      5.25087     -0.09440      1.43857         0.000281     -0.000298     -0.000244
     -0.10512      2.49116      4.88487        -0.000150      0.000107     -0.000126
      0.78004      1.70212      2.64613         0.000131     -0.000190      0.000231
      3.77595      3.60608      3.54724        -0.000131      0.000190     -0.000231
      0.22505      4.56021      0.39092        -0.000001      0.000412     -0.000468
      4.33094      0.74799      5.80244         0.000001     -0.000412      0.000468
 -----------------------------------------------------------------------------------
    total drift:                               -0.000000      0.000000     -0.000000
```

Strain 2 is ε₂ = 1%.

```
point 1
DAV:  11    -0.297191102466E+03   -0.39229E-06   -0.47279E-06  2200   0.821E-03
   1 F= -.29719110E+03 E0= -.29719110E+03  d E =-.563050E-17
  in kB      -9.84889   -22.87970    -8.98740     0.56795    -0.63911    -0.12163
  largest force 108.2 meV/Å
point 2
DAV:  10    -0.297195433749E+03   -0.78683E-06   -0.15828E-06  1672   0.868E-03
   1 F= -.29719543E+03 E0= -.29719543E+03  d E =-.257829E-12
  in kB      -7.60319   -15.98531    -7.44501     0.79265    -2.72646    -0.87745
  largest force 11.6 meV/Å
point 3
DAV:   7    -0.297195479366E+03   -0.11487E-06   -0.66893E-07  1528   0.886E-03
   1 F= -.29719548E+03 E0= -.29719548E+03  d E =-.568729E-12
  in kB      -7.59537   -16.44340    -7.47586     0.64082    -2.65052    -0.87756
  largest force 10.1 meV/Å
point 4
DAV:   7    -0.297195522009E+03   -0.14217E-06   -0.55123E-07  1288   0.821E-03
   1 F= -.29719552E+03 E0= -.29719552E+03  d E =-.679099E-12
  in kB      -7.64742   -16.40990    -7.56693     0.71560    -2.67824    -0.86426
  largest force 2.1 meV/Å
point 5
DAV:  14    -0.297195521799E+03   -0.12875E-07   -0.13426E-09  1120   0.357E-04
   1 F= -.29719552E+03 E0= -.29719552E+03  d E =-.796478E-12
  in kB      -7.64831   -16.41059    -7.56851     0.71361    -2.67861    -0.86502
  largest force 2.1 meV/Å
```

The last point's cell, positions and forces are:

```
  volume of cell :      207.97
      direct lattice vectors                 reciprocal lattice vectors
     5.807820400  0.000117600 -0.000365300     0.172181112  0.035206879  0.003046368
    -1.181626200  5.779045300 -0.002769600    -0.000002770  0.173043988  0.011669789
    -0.024186800 -0.417881600  6.196498800     0.000010149  0.000079420  0.161386852

 POSITION                                       TOTAL-FORCE (eV/Angst)
 -----------------------------------------------------------------------------------
      3.50248      0.38675      2.26151        -0.001187     -0.001665     -0.000515
      1.09953      4.97453      3.93185         0.001187      0.001665      0.000515
      3.10163      4.05467      0.91270         0.000447     -0.001117      0.000135
      1.50038      1.30661      5.28067        -0.000447      0.001117     -0.000135
      4.70864      2.86064      1.30469        -0.000016      0.000362     -0.000172
     -0.70714      5.44292      4.76610         0.000274     -0.000114     -0.000120
      2.98331      1.16476      3.96299         0.000277     -0.000335     -0.000453
      2.30853      1.06720      0.74818         0.000339     -0.001229     -0.000717
      2.29348      4.29408      5.44519        -0.000339      0.001229      0.000717
      1.61870      4.19652      2.23037        -0.000277      0.000335      0.000453
      5.30915     -0.08163      1.42726        -0.000274      0.000114      0.000120
     -0.10663      2.50064      4.88868         0.000016     -0.000362      0.000172
      0.79401      1.73171      2.63567        -0.000272     -0.000189     -0.000191
      3.80800      3.62957      3.55769         0.000272      0.000189      0.000191
      0.22924      4.60729      0.38727         0.000800      0.001095     -0.000090
      4.37276      0.75399      5.80609        -0.000800     -0.001095      0.000090
 -----------------------------------------------------------------------------------
    total drift:                               -0.000000      0.000000      0.000000
```

Strain 2 reversed is ε₂ = −1%.

```
point 1
DAV:  11    -0.297190189826E+03   -0.20141E-06   -0.25635E-06  1928   0.771E-03
   1 F= -.29719019E+03 E0= -.29719019E+03  d E =-.825939E-29
  in kB       7.68585    21.44207     6.70297    -0.32186     0.91904     0.17013
  largest force 116.3 meV/Å
point 2
DAV:  10    -0.297194552830E+03   -0.52558E-06   -0.58064E-07  1472   0.868E-03
   1 F= -.29719455E+03 E0= -.29719455E+03  d E =-.397173E-28
  in kB       5.15446    13.93294     5.09363    -0.98731     2.92863     0.80816
  largest force 13.0 meV/Å
point 3
DAV:   6    -0.297194596883E+03   -0.59229E-06   -0.13226E-06  1696   0.886E-03
   1 F= -.29719460E+03 E0= -.29719460E+03  d E =-.551565E-28
  in kB       5.04991    13.57302     5.11560    -0.98396     3.11547     0.80164
  largest force 3.3 meV/Å
point 4
DAV:   6    -0.297194592806E+03    0.15038E-06   -0.43843E-07  1144   0.735E-03
   1 F= -.29719459E+03 E0= -.29719459E+03  d E =-.612284E-28
  in kB       5.03470    13.52090     5.14363    -1.00262     3.14631     0.79458
  largest force 1.4 meV/Å
point 5
DAV:  14    -0.297194592801E+03   -0.10914E-08   -0.11219E-09  1096   0.330E-04
   1 F= -.29719459E+03 E0= -.29719459E+03  d E =-.785811E-28
  in kB       5.04154    13.52775     5.14809    -1.00104     3.14752     0.79398
  largest force 1.1 meV/Å
```

The last point's cell, positions and forces are:

```
  volume of cell :      203.85
      direct lattice vectors                 reciprocal lattice vectors
     5.807820400  0.000115200 -0.000365300     0.172181112  0.035918130  0.003046369
    -1.181626200  5.664608700 -0.002769600    -0.000002768  0.176539829  0.011669791
    -0.024186800 -0.409606800  6.196498800     0.000010149  0.000081024  0.161386852

 POSITION                                       TOTAL-FORCE (eV/Angst)
 -----------------------------------------------------------------------------------
      3.50209      0.39316      2.25553        -0.000154      0.000253      0.000409
      1.09992      4.86196      3.93784         0.000154     -0.000253     -0.000409
      3.09217      3.92714      0.91889        -0.000238      0.000312     -0.000362
      1.50983      1.32797      5.27447         0.000238     -0.000312      0.000362
      4.71830      2.78074      1.31181         0.000250      0.000219     -0.000380
      0.48023     -0.30869      4.76049         0.000457     -0.000048      0.000555
      2.99012      1.14258      3.95489        -0.000538     -0.000391      0.000040
      2.30198      1.08148      0.74057        -0.000572     -0.000464     -0.000007
      2.30003      4.17363      5.45279         0.000572      0.000464      0.000007
      1.61188      4.11254      2.23847         0.000538      0.000391     -0.000040
      4.12178      5.56381      1.43288        -0.000457      0.000048     -0.000555
     -0.11629      2.47438      4.88156        -0.000250     -0.000219      0.000380
      0.78827      1.67982      2.65379         0.000184      0.000098     -0.000553
      3.81374      3.57530      3.53958        -0.000184     -0.000098      0.000553
      0.22956      4.51886      0.39268         0.000145      0.001097      0.000202
      4.37244      0.73626      5.80068        -0.000145     -0.001097     -0.000202
 -----------------------------------------------------------------------------------
    total drift:                               -0.000000      0.000000      0.000000
```

Strain 3 is ε₃ = 1%.

```
point 1
DAV:  11    -0.297188916628E+03   -0.36850E-06   -0.37211E-06  2104   0.733E-03
   1 F= -.29718892E+03 E0= -.29718892E+03  d E =-.269919E-39
  in kB      -9.67249    -9.07915   -26.35651     0.03143     0.52590     0.08093
  largest force 117.0 meV/Å
point 2
DAV:   9    -0.297191564908E+03   -0.87970E-07   -0.38868E-06  2328   0.211E-02
   1 F= -.29719156E+03 E0= -.29719156E+03  d E =-.211992E-37
  in kB      -8.46511    -7.34608   -21.79395     0.68168    -0.49139     0.38004
  largest force 21.5 meV/Å
point 3
DAV:   6    -0.297191681614E+03    0.65755E-06   -0.23267E-06  1888   0.168E-02
   1 F= -.29719168E+03 E0= -.29719168E+03  d E =-.364211E-37
  in kB      -8.31964    -7.50026   -22.08173     0.38420    -0.38011     0.47708
  largest force 5.3 meV/Å
point 4
DAV:   6    -0.297191682289E+03    0.32581E-06   -0.44667E-07  1280   0.897E-03
   1 F= -.29719168E+03 E0= -.29719168E+03  d E =-.377894E-37
  in kB      -8.33683    -7.54937   -22.19450     0.43401    -0.35098     0.42065
  largest force 1.8 meV/Å
point 5
DAV:  14    -0.297191682203E+03    0.21464E-08   -0.94741E-10  1100   0.243E-04
   1 F= -.29719168E+03 E0= -.29719168E+03  d E =-.398330E-37
  in kB      -8.35796    -7.56235   -22.21293     0.42842    -0.35594     0.42775
  largest force 1.7 meV/Å
```

The last point's cell, positions and forces are:

```
  volume of cell :      207.97
      direct lattice vectors                 reciprocal lattice vectors
     5.807820400  0.000116400 -0.000369000     0.172181112  0.035558948  0.003016206
    -1.181626200  5.721827000 -0.002797300    -0.000002769  0.174774429  0.011554247
    -0.024186800 -0.413744200  6.258463800     0.000010151  0.000080214  0.159788962

 POSITION                                       TOTAL-FORCE (eV/Angst)
 -----------------------------------------------------------------------------------
      3.50047      0.38945      2.27760        -0.000119      0.000519      0.000406
      1.10154      4.91875      3.97770         0.000119     -0.000519     -0.000406
      3.09778      3.99479      0.93144        -0.000453      0.000779      0.001461
      1.50423      1.31341      5.32386         0.000453     -0.000779     -0.001461
      4.71591      2.82351      1.31798         0.000416      0.000589     -0.000210
     -0.70701      5.39335      4.82067         0.000066     -0.000149      0.000683
      2.99001      1.14988      3.99885        -0.000300     -0.000795     -0.000075
      2.30360      1.07431      0.74690        -0.000270     -0.000637     -0.000281
      2.29841      4.23389      5.50840         0.000270      0.000637      0.000281
      1.61199      4.15832      2.25645         0.000300      0.000795      0.000075
      5.30902     -0.08515      1.43463        -0.000066      0.000149     -0.000683
     -0.11390      2.48469      4.93732        -0.000416     -0.000589      0.000210
      0.78990      1.70792      2.66559        -0.000373     -0.000641      0.000639
      3.81211      3.60028      3.58970         0.000373      0.000641     -0.000639
      0.22995      4.56265      0.39147        -0.000975      0.000298     -0.000289
      4.37206      0.74555      5.86383         0.000975     -0.000298      0.000289
 -----------------------------------------------------------------------------------
    total drift:                                0.000000      0.000000      0.000000
```

Strain 3 reversed is ε₃ = −1%.

```
point 1
DAV:  11    -0.297187950223E+03   -0.27353E-06   -0.31646E-06  1944   0.740E-03
   1 F= -.29718795E+03 E0= -.29718795E+03  d E =-.516333E-21
  in kB       7.74171     6.62897    24.79252    -0.27355    -0.35108     0.01704
  largest force 123.2 meV/Å
point 2
DAV:  10    -0.297190830639E+03   -0.11013E-06   -0.23497E-06  1824   0.918E-03
   1 F= -.29719083E+03 E0= -.29719083E+03  d E =-.260398E-34
  in kB       6.60547     5.15491    19.96640    -0.89074     0.58198    -0.55518
  largest force 15.2 meV/Å
point 3
DAV:   6    -0.297190868543E+03   -0.48482E-06   -0.74155E-07  1456   0.113E-02
   1 F= -.29719087E+03 E0= -.29719087E+03  d E =-.244295E-37
  in kB       6.53442     5.23940    20.12679    -0.67554     0.50749    -0.59860
  largest force 3.8 meV/Å
point 4
DAV:   7    -0.297190874751E+03   -0.47090E-07   -0.61879E-07  1120   0.465E-03
   1 F= -.29719087E+03 E0= -.29719087E+03  d E =-.669881E-36
  in kB       6.53108     5.19480    20.27959    -0.72751     0.52713    -0.54610
  largest force 2.1 meV/Å
point 5
DAV:  14    -0.297190874886E+03   -0.29304E-08   -0.72163E-10  1104   0.248E-04
   1 F= -.29719087E+03 E0= -.29719087E+03  d E =-.396313E-35
  in kB       6.52299     5.18655    20.27125    -0.72773     0.52657    -0.54561
  largest force 1.9 meV/Å
```

The last point's cell, positions and forces are:

```
  volume of cell :      203.85
      direct lattice vectors                 reciprocal lattice vectors
     5.807820400  0.000116400 -0.000361600     0.172181112  0.035558948  0.003077140
    -1.181626200  5.721827000 -0.002741900    -0.000002769  0.174774429  0.011787667
    -0.024186800 -0.413744200  6.134533800     0.000010148  0.000080213  0.163017022

 POSITION                                       TOTAL-FORCE (eV/Angst)
 -----------------------------------------------------------------------------------
      3.50098      0.39018      2.23858        -0.000232      0.000188      0.000179
      1.10103      4.91802      3.89285         0.000232     -0.000188     -0.000179
      3.09491      3.99351      0.89761        -0.001212     -0.001343     -0.000392
      1.50710      1.31469      5.23382         0.001212      0.001343      0.000392
      4.70975      2.81867      1.29737        -0.000152      0.000081      0.000162
      0.48058     -0.31733      4.70639        -0.000012     -0.000151     -0.000150
      2.98271      1.15834      3.91935         0.000010      0.000170     -0.000365
      2.30685      1.07154      0.74276         0.000130      0.000437     -0.000144
      2.29515      4.23666      5.38867        -0.000130     -0.000437      0.000144
      1.61929      4.14986      2.21208        -0.000010     -0.000170      0.000365
      4.12142      5.62553      1.42504         0.000012      0.000151      0.000150
     -0.10774      2.48953      4.83406         0.000152     -0.000081     -0.000162
      0.79227      1.70407      2.62325         0.000123      0.000807     -0.000269
      3.80973      3.60413      3.50818        -0.000123     -0.000807      0.000269
      0.22839      4.56280      0.38828         0.000571     -0.001072     -0.000909
      4.37362      0.74540      5.74315        -0.000571      0.001072      0.000909
 -----------------------------------------------------------------------------------
    total drift:                               -0.000000      0.000000     -0.000000
```

Strain 4 is ε₄ = 1.5%.

```
point 1
DAV:  11    -0.297195125927E+03   -0.50094E-06   -0.48685E-06  2176   0.860E-03
   1 F= -.29719513E+03 E0= -.29719513E+03  d E =-.276917E-26
  in kB      -1.04329    -2.32291    -0.50624    -0.63138   -10.25680     0.49002
  largest force 71.1 meV/Å
point 2
DAV:   9    -0.297198774161E+03    0.10439E-06   -0.40902E-06  2376   0.218E-02
   1 F= -.29719877E+03 E0= -.29719877E+03  d E =-.117925E-17
  in kB      -3.42042    -5.63548    -1.99118    -1.01048    -6.12800     0.97359
  largest force 22.7 meV/Å
point 3
DAV:   7    -0.297198879942E+03   -0.57386E-06   -0.23276E-06  1856   0.978E-03
   1 F= -.29719888E+03 E0= -.29719888E+03  d E =-.773256E-17
  in kB      -3.45447    -5.27758    -1.98880    -0.77445    -6.43177     0.86525
  largest force 8.8 meV/Å
point 4
DAV:   6    -0.297198918916E+03    0.24780E-06   -0.90877E-07  1496   0.123E-02
   1 F= -.29719892E+03 E0= -.29719892E+03  d E =-.133512E-16
  in kB      -3.37623    -5.24938    -1.92574    -0.82589    -6.51326     0.89427
  largest force 1.6 meV/Å
point 5
DAV:  14    -0.297198919098E+03    0.42655E-08   -0.76481E-10  1096   0.260E-04
   1 F= -.29719892E+03 E0= -.29719892E+03  d E =-.228851E-16
  in kB      -3.36059    -5.24150    -1.92455    -0.82448    -6.50821     0.88754
  largest force 1.1 meV/Å
```

The last point's cell, positions and forces are:

```
  volume of cell :      205.90
      direct lattice vectors                 reciprocal lattice vectors
     5.807820400  0.000113700 -0.000364400     0.172181112  0.035538100  0.002779833
    -1.181626200  5.721806200  0.040144100    -0.000002770  0.174696733  0.010359566
    -0.024186800 -0.367270500  6.193395700     0.000010149 -0.001130251  0.161395329

 POSITION                                       TOTAL-FORCE (eV/Angst)
 -----------------------------------------------------------------------------------
      3.49820      0.41427      2.25820        -0.000560      0.000954     -0.000196
      1.10381      4.94038      3.97498         0.000560     -0.000954      0.000196
      3.09419      3.98939      0.94774        -0.000548      0.000001     -0.000004
      1.50782      1.36526      5.28544         0.000548     -0.000001      0.000004
      4.70910      2.81939      1.32962        -0.000335     -0.000375     -0.000096
      0.47711     -0.27272      4.75644         0.000459      0.000836      0.000287
      2.99320      1.18785      3.96124         0.000360      0.000736     -0.000239
      2.30164      1.07640      0.74764        -0.000105     -0.000077      0.000480
      2.30037      4.27825      5.48554         0.000105      0.000077     -0.000480
      1.60881      4.16680      2.27194        -0.000360     -0.000736      0.000239
      4.12490      5.62737      1.47673        -0.000459     -0.000836     -0.000287
     -0.10709      2.53526      4.90355         0.000335      0.000375      0.000096
      0.78587      1.70828      2.66105         0.000319      0.000253     -0.000486
      3.81614      3.64636      3.57213        -0.000319     -0.000253      0.000486
      0.22865      4.56318      0.42615         0.000656      0.000552     -0.000269
      4.37335      0.79147      5.80702        -0.000656     -0.000552      0.000269
 -----------------------------------------------------------------------------------
    total drift:                                0.000000     -0.000000      0.000000
```

Strain 4 reversed is ε₄ = −1.5%.

```
point 1
DAV:  11    -0.297194604132E+03   -0.21910E-06   -0.26774E-06  2064   0.728E-03
   1 F= -.29719460E+03 E0= -.29719460E+03  d E =-.236439E-33
  in kB      -1.26540    -0.01898    -1.83126     0.47671    10.46997    -0.42514
  largest force 72.7 meV/Å
point 2
DAV:  11    -0.297198567819E+03    0.15579E-06   -0.42974E-07  1456   0.748E-03
   1 F= -.29719857E+03 E0= -.29719857E+03  d E =-.161384E-26
  in kB       1.08795     3.50819    -0.49696     0.86968     5.90613    -1.30509
  largest force 16.4 meV/Å
point 3
DAV:   8    -0.297198630079E+03    0.34330E-06   -0.43686E-07  1376   0.618E-03
   1 F= -.29719863E+03 E0= -.29719863E+03  d E =-.205985E-23
  in kB       0.86147     3.15163    -0.67263     0.73489     6.12900    -1.23201
  largest force 5.1 meV/Å
point 4
DAV:   6    -0.297198639837E+03   -0.33153E-06   -0.50420E-07  1120   0.859E-03
   1 F= -.29719864E+03 E0= -.29719864E+03  d E =-.460832E-22
  in kB       0.88157     3.24903    -0.72244     0.75269     6.10542    -1.25625
  largest force 1.5 meV/Å
point 5
DAV:  14    -0.297198639883E+03   -0.84074E-08   -0.98351E-10  1084   0.306E-04
   1 F= -.29719864E+03 E0= -.29719864E+03  d E =-.774220E-21
  in kB       0.88024     3.24765    -0.72164     0.75101     6.10336    -1.25629
  largest force 1.5 meV/Å
```

The last point's cell, positions and forces are:

```
  volume of cell :      205.90
      direct lattice vectors                 reciprocal lattice vectors
     5.807820400  0.000119100 -0.000366200     0.172181112  0.035583797  0.003313247
    -1.181626200  5.721847800 -0.045683300    -0.000002768  0.174871789  0.012981327
    -0.024186800 -0.460217900  6.199601900     0.000010150  0.001290688  0.161396531

 POSITION                                       TOTAL-FORCE (eV/Angst)
 -----------------------------------------------------------------------------------
      3.50718      0.36256      2.25977         0.001302     -0.000772     -0.000161
      1.09483      4.89919      3.89378        -0.001302      0.000772      0.000161
      3.10160      3.99933      0.88160         0.000912      0.000300      0.000180
      1.50041      1.26242      5.27195        -0.000912     -0.000300     -0.000180
      4.71696      2.82417      1.28617         0.000331     -0.000319     -0.000217
     -0.70469      5.34723      4.72767        -0.000466      0.000611      0.000077
      2.97853      1.11905      3.95696         0.000404      0.000650      0.000053
      2.30886      1.06987      0.74191        -0.000212      0.000554      0.000202
      2.29315      4.19188      5.41164         0.000212     -0.000554     -0.000202
      1.62348      4.14270      2.19659        -0.000404     -0.000650     -0.000053
      5.30669     -0.08548      1.42588         0.000466     -0.000611     -0.000077
     -0.11495      2.43758      4.86739        -0.000331      0.000319      0.000217
      0.79721      1.70537      2.62798         0.000363      0.000304     -0.000417
      3.80479      3.55638      3.52557        -0.000363     -0.000304      0.000417
      0.23082      4.56219      0.35327        -0.000500      0.000466      0.000656
      4.37118      0.69956      5.80028         0.000500     -0.000466     -0.000656
 -----------------------------------------------------------------------------------
    total drift:                                0.000000     -0.000000     -0.000000
```

Strain 5 is ε₅ = 1.5%.

```
point 1
DAV:  11    -0.297193121994E+03   -0.29523E-06   -0.35339E-06  2032   0.694E-03
   1 F= -.29719312E+03 E0= -.29719312E+03  d E =-.273821E-36
  in kB      -1.51529    -1.52120    -0.87951     0.10499     0.52384   -12.15752
  largest force 79.9 meV/Å
point 2
DAV:  10    -0.297195379901E+03    0.90651E-07   -0.19813E-06  1776   0.911E-03
   1 F= -.29719538E+03 E0= -.29719538E+03  d E =-.644796E-29
  in kB      -2.42561    -2.73017    -0.35277    -0.56798     1.19987    -9.60951
  largest force 19.3 meV/Å
point 3
DAV:   6    -0.297195422486E+03    0.34497E-06   -0.14628E-06  1728   0.118E-02
   1 F= -.29719542E+03 E0= -.29719542E+03  d E =-.963091E-28
  in kB      -2.42898    -2.49350    -0.26491    -0.31187     1.12967    -9.77207
  largest force 8.6 meV/Å
point 4
DAV:   6    -0.297195440693E+03    0.63141E-06   -0.37994E-07  1184   0.929E-03
   1 F= -.29719544E+03 E0= -.29719544E+03  d E =-.666695E-27
  in kB      -2.39455    -2.54426    -0.31412    -0.39053     1.17545    -9.82523
  largest force 1.7 meV/Å
point 5
DAV:  14    -0.297195440228E+03   -0.11132E-08   -0.97565E-10  1096   0.261E-04
   1 F= -.29719544E+03 E0= -.29719544E+03  d E =-.729489E-26
  in kB      -2.40308    -2.55143    -0.31529    -0.38453     1.17086    -9.81311
  largest force 1.1 meV/Å
```

The last point's cell, positions and forces are:

```
  volume of cell :      205.90
      direct lattice vectors                 reciprocal lattice vectors
     5.807817700  0.000116400  0.043193400     0.172167947  0.035558949  0.001755110
    -1.181647000  5.721827000 -0.011631800    -0.000090297  0.174774429  0.011670467
     0.022286900 -0.413744200  6.196317400    -0.001200321  0.000080214  0.161395854

 POSITION                                       TOTAL-FORCE (eV/Angst)
 -----------------------------------------------------------------------------------
      3.51833      0.39007      2.28412        -0.000230      0.000259      0.000001
      1.13013      4.91813      3.94376         0.000230     -0.000259     -0.000001
      3.09705      3.99166      0.94335        -0.000704     -0.000746      0.000314
      1.55141      1.31654      5.28453         0.000704      0.000746     -0.000314
      4.72045      2.81411      1.34588        -0.000692     -0.000462     -0.000005
     -0.66116      5.40158      4.75692         0.000883     -0.000049      0.000166
      3.03024      1.15537      3.98239         0.000824     -0.000273      0.000445
      2.30644      1.07469      0.75855         0.000296      0.000971      0.000534
      2.34202      4.23351      5.46933        -0.000296     -0.000971     -0.000534
      1.61822      4.15283      2.24549        -0.000824      0.000273     -0.000445
      5.30962     -0.09338      1.47096        -0.000883      0.000049     -0.000166
     -0.07199      2.49409      4.88200         0.000692      0.000462      0.000005
      0.80745      1.70375      2.64873         0.000623      0.000346      0.000088
      3.84100      3.60445      3.57914        -0.000623     -0.000346     -0.000088
      0.22965      4.56143      0.39418         0.000613     -0.000365      0.000263
      4.41881      0.74677      5.83370        -0.000613      0.000365     -0.000263
 -----------------------------------------------------------------------------------
    total drift:                               -0.000000      0.000000      0.000000
```

Strain 5 reversed is ε₅ = −1.5%.

```
point 1
DAV:  11    -0.297193325069E+03   -0.40600E-06   -0.35150E-06  2144   0.847E-03
   1 F= -.29719333E+03 E0= -.29719333E+03  d E =-.548642E-17
  in kB      -0.42199    -1.13403    -1.02462    -0.33185    -0.38398    12.22057
  largest force 84.9 meV/Å
point 2
DAV:   9    -0.297195572324E+03    0.47266E-06   -0.15868E-06  1704   0.161E-02
   1 F= -.29719557E+03 E0= -.29719557E+03  d E =-.160914E-13
  in kB       0.41564    -0.00830    -1.83933     0.22196    -1.11488     9.57473
  largest force 23.1 meV/Å
point 3
DAV:   7    -0.297195623145E+03    0.12777E-06   -0.45581E-07  1456   0.732E-03
   1 F= -.29719562E+03 E0= -.29719562E+03  d E =-.258984E-13
  in kB       0.22913    -0.11528    -1.82241     0.13962    -0.99684     9.77349
  largest force 5.6 meV/Å
point 4
DAV:   6    -0.297195632413E+03   -0.72083E-07   -0.53010E-07  1144   0.657E-03
   1 F= -.29719563E+03 E0= -.29719563E+03  d E =-.304040E-13
  in kB       0.25578    -0.21713    -1.83505     0.09909    -0.97140     9.83200
  largest force 1.4 meV/Å
point 5
DAV:  14    -0.297195632180E+03    0.49840E-09   -0.73522E-10  1084   0.224E-04
   1 F= -.29719563E+03 E0= -.29719563E+03  d E =-.345972E-13
  in kB       0.25819    -0.21437    -1.84481     0.10376    -0.96799     9.82641
  largest force 1.1 meV/Å
```

The last point's cell, positions and forces are:

```
  volume of cell :      205.90
      direct lattice vectors                 reciprocal lattice vectors
     5.807823100  0.000116400 -0.043924000     0.172213648  0.035558948  0.004337970
    -1.181605400  5.721827000  0.006092600     0.000084759  0.174774429  0.011670426
    -0.070660500 -0.413744200  6.196680200     0.001220621  0.000080214  0.161396006

 POSITION                                       TOTAL-FORCE (eV/Angst)
 -----------------------------------------------------------------------------------
      3.48408      0.39039      2.23225         0.000424     -0.000946     -0.000493
      1.07148      4.91781      3.92660        -0.000424      0.000946      0.000493
      3.09777      3.99600      0.88623         0.000188      0.000316     -0.000189
      1.45779      1.31220      5.27262        -0.000188     -0.000316      0.000189
      4.70541      2.82753      1.26980         0.000127      0.000159     -0.000014
     -0.74766      5.39702      4.76666        -0.000174      0.000044     -0.000186
      2.94384      1.15199      3.93578        -0.000139      0.000059      0.000067
      2.30305      1.07181      0.73034         0.000285     -0.000094     -0.000119
      2.25251      4.23639      5.42850        -0.000285      0.000094      0.000119
      1.61172      4.15621      2.22306         0.000139     -0.000059     -0.000067
      5.30322     -0.08883      1.39219         0.000174     -0.000044      0.000186
     -0.14986      2.48067      4.88905        -0.000127     -0.000159      0.000014
      0.77358      1.70791      2.64114        -0.000267     -0.000390      0.000390
      3.78198      3.60029      3.51771         0.000267      0.000390     -0.000390
      0.22923      4.56393      0.38546         0.000372      0.000604     -0.000583
      4.32633      0.74427      5.77339        -0.000372     -0.000604      0.000583
 -----------------------------------------------------------------------------------
    total drift:                               -0.000000     -0.000000     -0.000000
```

Strain 6 is ε₆ = 1.5%.

```
point 1
DAV:  11    -0.297193082322E+03   -0.29621E-06   -0.30989E-06  2088   0.844E-03
   1 F= -.29719308E+03 E0= -.29719308E+03  d E =-.161503E-20
  in kB      -3.69698    -0.58631    -1.06776   -11.92086    -0.46132     0.23029
  largest force 142.4 meV/Å
point 2
DAV:   8    -0.297195391895E+03    0.15639E-06   -0.23331E-06  2048   0.117E-02
   1 F= -.29719539E+03 E0= -.29719539E+03  d E =-.100322E-18
  in kB      -4.40472     0.05770    -0.23358    -9.33968    -0.78668    -0.40952
  largest force 17.6 meV/Å
point 3
DAV:   6    -0.297195460902E+03    0.11972E-06   -0.23782E-06  1792   0.182E-02
   1 F= -.29719546E+03 E0= -.29719546E+03  d E =-.462046E-18
  in kB      -4.30511     0.22214    -0.26498    -9.24296    -0.83385    -0.54154
  largest force 15.3 meV/Å
point 4
DAV:   6    -0.297195497074E+03    0.51700E-06   -0.33200E-07  1168   0.814E-03
   1 F= -.29719550E+03 E0= -.29719550E+03  d E =-.566186E-18
  in kB      -4.40518     0.31925    -0.20916    -9.21730    -0.88635    -0.55203
  largest force 3.5 meV/Å
point 5
DAV:  14    -0.297195501247E+03    0.60616E-07   -0.37530E-09  1120   0.726E-04
   1 F= -.29719550E+03 E0= -.29719550E+03  d E =-.651394E-18
  in kB      -4.41657     0.38845    -0.13383    -9.15715    -0.90990    -0.56663
  largest force 1.7 meV/Å
point 6
DAV:  14    -0.297195501173E+03    0.47075E-08   -0.16652E-10  1036   0.104E-04
   1 F= -.29719550E+03 E0= -.29719550E+03  d E =-.693590E-18
  in kB      -4.41686     0.38811    -0.13397    -9.15699    -0.90965    -0.56684
  largest force 1.8 meV/Å
```

The last point's cell, positions and forces are:

```
  volume of cell :      205.90
      direct lattice vectors                 reciprocal lattice vectors
     5.807821300  0.043675100 -0.000365300     0.171924089  0.034269517  0.003046369
    -1.138712500  5.712964800 -0.002769600    -0.001313652  0.174784282  0.011669790
    -0.027289900 -0.413925600  6.196498800     0.000009548  0.000080142  0.161386852

 POSITION                                       TOTAL-FORCE (eV/Angst)
 -----------------------------------------------------------------------------------
      3.50141      0.41297      2.25714         0.001304      0.000343      0.000885
      1.14041      4.92975      3.93622        -0.001304     -0.000343     -0.000885
      3.14227      4.03098      0.91744         0.001009     -0.000318      0.001410
      1.49955      1.31173      5.27592        -0.001009      0.000318     -0.001410
      4.73792      2.86169      1.30592         0.000293      0.000317     -0.000016
     -0.66386      5.38998      4.76273        -0.000392     -0.000232      0.000054
      2.99048      1.17338      3.95791        -0.000124      0.000532     -0.000109
      2.30719      1.09073      0.74261        -0.000624      0.000034      0.000087
      2.33463      4.25198      5.45075         0.000624     -0.000034     -0.000087
      1.65134      4.16933      2.23546         0.000124     -0.000532      0.000109
      5.30568     -0.04727      1.43063         0.000392      0.000232     -0.000054
     -0.09610      2.48102      4.88744        -0.000293     -0.000317      0.000016
      0.80380      1.70982      2.64272        -0.000267     -0.000293      0.000029
      3.83802      3.63289      3.55064         0.000267      0.000293     -0.000029
      0.27192      4.55710      0.38644         0.000539     -0.001296      0.000017
      4.36990      0.78561      5.80693        -0.000539      0.001296     -0.000017
 -----------------------------------------------------------------------------------
    total drift:                                0.000000      0.000000      0.000000
```

Strain 6 reversed is ε₆ = −1.5%.

```
point 1
DAV:  11    -0.297193654220E+03   -0.35650E-06   -0.31261E-06  1944   0.691E-03
   1 F= -.29719365E+03 E0= -.29719365E+03  d E =-.991676E-27
  in kB       1.64825    -1.87444    -1.47622    12.01963     0.63947    -0.21519
  largest force 135.6 meV/Å
point 2
DAV:   9    -0.297195689671E+03    0.55791E-06   -0.55060E-07  1496   0.744E-03
   1 F= -.29719569E+03 E0= -.29719569E+03  d E =-.714278E-21
  in kB       1.86226    -2.77052    -2.43409     9.54088     1.01344     0.32603
  largest force 15.3 meV/Å
point 3
DAV:   6    -0.297195727722E+03    0.23983E-06   -0.71792E-07  1424   0.911E-03
   1 F= -.29719573E+03 E0= -.29719573E+03  d E =-.239957E-20
  in kB       1.75196    -2.68391    -2.19919     9.73093     0.96934     0.32827
  largest force 2.8 meV/Å
point 4
DAV:   5    -0.297195728132E+03    0.14101E-07   -0.42887E-08  1136   0.254E-03
   1 F= -.29719573E+03 E0= -.29719573E+03  d E =-.468792E-20
  in kB       1.75351    -2.68594    -2.18751     9.72300     0.96767     0.33098
  largest force 2.8 meV/Å
```

The last point's cell, positions and forces are:

```
  volume of cell :      205.90
      direct lattice vectors                 reciprocal lattice vectors
     5.807819500 -0.043442300 -0.000365300     0.172457506  0.036852380  0.003046368
    -1.224539900  5.730689200 -0.002769600     0.001308114  0.174784240  0.011669790
    -0.021083700 -0.413562800  6.196498800     0.000010752  0.000080294  0.161386852

 POSITION                                       TOTAL-FORCE (eV/Angst)
 -----------------------------------------------------------------------------------
      3.50097      0.36606      2.25879        -0.002653      0.000472     -0.000858
      1.06122      4.90763      3.93457         0.002653     -0.000472      0.000858
      3.05717      3.96159      0.91585         0.001865      0.000420     -0.000878
      1.50503      1.31209      5.27752        -0.001865     -0.000420      0.000878
      4.68882      2.78066      1.31069         0.000330      0.000194     -0.000038
     -0.74547      5.40706      4.76132        -0.000500      0.000728     -0.000012
      2.98145      1.13264      3.95976         0.000095     -0.000080     -0.000099
      2.30210      1.05585      0.74539        -0.001000      0.000034      0.000225
      2.26010      4.21783      5.44798         0.001000     -0.000034     -0.000225
      1.58075      4.14105      2.23360        -0.000095      0.000080      0.000099
      5.30766     -0.13337      1.43204         0.000500     -0.000728      0.000012
     -0.12662      2.49302      4.88267        -0.000330     -0.000194      0.000038
      0.77842      1.70201      2.64586        -0.000168      0.000085      0.000276
      3.78377      3.57168      3.54750         0.000168     -0.000085     -0.000276
      0.18827      4.56755      0.39317         0.000913     -0.002242     -0.000039
      4.37393      0.70614      5.80020        -0.000913      0.002242      0.000039
 -----------------------------------------------------------------------------------
    total drift:                               -0.000000      0.000000      0.000000
```

### From the stresses to their changes

With a finite basis, VASP's normal stresses carry an offset, which its energies don't, and which falls as one over the volume. It can be read from any strain that changes the volume, provided that both its cells settled and stayed in the same state. Between the two signs, Simpson's rule gives the work per volume as (σ₊ + 4σ₀ + σ₋)·ε/3, and the excess of that over the rise in energy per volume, divided by the change in relative volume, is the offset.

| strain | work (MPa) | rise in energy (MPa) | change in relative volume | offset (GPa) |
| --- | --- | --- | --- | --- |
| 1 | 2.48 | -1.22 | 0.020 | 0.185 |
| 2 | 2.95 | -0.72 | 0.020 | 0.183 |
| 3 | 2.56 | -0.63 | 0.020 | 0.159 |

Their median, 0.183 GPa, times the unstrained volume over the cell's own, is taken off every normal stress from here on. The values span 0.026 GPa. That leaves the unstrained cell with a stress of -0.048 -0.035 -0.040 -0.010 0.000 0.006 GPa.

Strain 1. Less the offset, the relaxed stress is 2.035 0.581 0.695 0.135 0.101 0.218 GPa, and the opposite strain's -2.199 -0.686 -0.810 -0.162 -0.082 -0.193. Half their difference is 2.117 0.633 0.753 0.148 0.092 0.205 GPa. From the first points, with the atoms clamped, it is 2.473 0.879 0.872 -0.007 0.038 0.176 GPa. The atoms relaxed away from where the strain put them. Taking half the difference between the two signs, the root mean square and the largest shift of each element are, in mÅ: Li 6.3 and 7.8; O 7.8 and 9.7; Sr 4.7 and 4.7; Th 3.2 and 3.2.

Strain 2. Less the offset, the relaxed stress is 0.583 1.459 0.575 0.268 0.087 -0.071 GPa, and the opposite strain's -0.689 -1.538 -0.700 -0.315 -0.079 0.100. Half their difference is 0.636 1.499 0.638 0.291 0.083 -0.086 GPa. From the first points, with the atoms clamped, it is 0.879 2.218 0.786 0.078 0.015 -0.044 GPa. The atoms relaxed away from where the strain put them. Taking half the difference between the two signs, the root mean square and the largest shift of each element are, in mÅ: Li 18.1 and 24.5; O 13.1 and 18.6; Sr 13.0 and 13.0; Th 3.1 and 3.1.

Strain 3. Less the offset, the relaxed stress is 0.654 0.575 2.040 0.036 -0.043 -0.043 GPa, and the opposite strain's -0.838 -0.704 -2.212 -0.053 0.055 0.073. Half their difference is 0.746 0.639 2.126 0.044 -0.049 -0.058 GPa. From the first points, with the atoms clamped, it is 0.873 0.787 2.559 -0.044 -0.003 -0.015 GPa. The atoms relaxed away from where the strain put them. Taking half the difference between the two signs, the root mean square and the largest shift of each element are, in mÅ: Li 6.0 and 7.9; O 7.8 and 12.6; Sr 5.7 and 5.7; Th 2.4 and 2.4.

Strain 4. Less the offset, the relaxed stress is 0.153 0.341 0.009 0.651 -0.089 0.082 GPa, and the opposite strain's -0.272 -0.508 -0.111 -0.610 0.126 -0.075. Half their difference is 0.212 0.424 0.060 0.631 -0.107 0.079 GPa. From the first points, with the atoms clamped, it is -0.011 0.115 -0.066 1.036 -0.046 0.055 GPa. The atoms relaxed away from where the strain put them. Taking half the difference between the two signs, the root mean square and the largest shift of each element are, in mÅ: Li 11.8 and 12.8; O 12.2 and 16.4; Sr 19.6 and 19.6; Th 3.5 and 3.5.

Strain 5. Less the offset, the relaxed stress is 0.057 0.072 -0.152 -0.117 0.981 0.038 GPa, and the opposite strain's -0.209 -0.162 0.001 0.097 -0.983 -0.010. Half their difference is 0.133 0.117 -0.076 -0.107 0.982 0.024 GPa. From the first points, with the atoms clamped, it is 0.055 0.019 -0.007 -0.045 1.219 -0.022 GPa. The atoms relaxed away from where the strain put them. Taking half the difference between the two signs, the root mean square and the largest shift of each element are, in mÅ: Li 6.5 and 9.2; O 9.1 and 13.6; Sr 4.2 and 4.2; Th 4.0 and 4.0.

Strain 6. Less the offset, the relaxed stress is 0.258 -0.222 -0.170 0.091 0.057 0.916 GPa, and the opposite strain's -0.359 0.085 0.035 -0.097 -0.033 -0.972. Half their difference is 0.309 -0.154 -0.103 0.094 0.045 0.944 GPa. From the first points, with the atoms clamped, it is 0.267 -0.064 -0.020 0.055 -0.022 1.197 GPa. The atoms relaxed away from where the strain put them. Taking half the difference between the two signs, the root mean square and the largest shift of each element are, in mÅ: Li 12.4 and 17.1; O 5.2 and 6.6; Sr 2.6 and 2.6; Th 10.8 and 10.8.

### Checks

The energies give a second estimate of each strain's stiffness, ε·Cε/|ε|², which owes nothing to the stresses. It can be much noisier, since the number of plane waves changes in steps with the cell, and so is only a check against gross errors. The sag is the work done on a cell, by the trapezoid rule, less its rise in energy, as a mean over the two signs. It is near zero if the response is linear, and large if the atoms or electrons fell into another state.

| strain | stiffness from the stresses (GPa) | from the energies (GPa) | mean sag (meV/atom) | largest shift of an atom (mÅ) | largest stress that the fit misses (GPa) |
| --- | --- | --- | --- | --- | --- |
| 1 | 211.7 | 211.6 | 0.000 | 9.8 | 0.005 |
| 2 | 149.9 | 153.0 | -0.013 | 27.9 | 0.012 |
| 3 | 212.6 | 211.8 | 0.003 | 12.7 | 0.007 |
| 4 | 42.0 | 42.3 | -0.002 | 20.8 | 0.008 |
| 5 | 65.5 | 64.7 | 0.007 | 14.0 | 0.010 |
| 6 | 62.9 | 64.1 | -0.011 | 20.8 | 0.010 |

To test the k-mesh, strain 1's relaxed cells were calculated again on a 4×4×4 mesh, without relaxing further. Less the offset, the stress came out, in GPa, as:

```
strain 1          2.0344 0.5818 0.6941 0.1347 0.1006 0.2169
strain 1 reversed -2.1995 -0.6844 -0.8112 -0.1621 -0.0825 -0.1941
```

Divided by the strain's smallest component, 1%, the change in half their difference moves a constant by at most 0.02 GPa.

To test the strain's size, strain 6 was repeated at half of it.

For ε₆ = 0.75%, the points were:

```
point 1
DAV:  11    -0.297201773795E+03   -0.27318E-06   -0.32627E-06  2032   0.679E-03
   1 F= -.29720177E+03 E0= -.29720177E+03  d E =-.781491E-22
  in kB      -2.54201    -1.04471    -1.23205    -6.01439    -0.18247     0.12052
  largest force 70.3 meV/Å
point 2
DAV:   7    -0.297202300261E+03   -0.82880E-07   -0.57833E-06  2648   0.232E-02
   1 F= -.29720230E+03 E0= -.29720230E+03  d E =-.727404E-19
  in kB      -2.91619    -0.73255    -0.85670    -4.69183    -0.34496    -0.21680
  largest force 11.0 meV/Å
point 3
DAV:   5    -0.297202335301E+03    0.45793E-06   -0.22632E-06  1936   0.111E-02
   1 F= -.29720234E+03 E0= -.29720234E+03  d E =-.127861E-18
  in kB      -2.81222    -0.57769    -0.92071    -4.64577    -0.41651    -0.28029
  largest force 8.1 meV/Å
point 4
DAV:   6    -0.297202343556E+03    0.32394E-06   -0.31901E-07  1280   0.718E-03
   1 F= -.29720234E+03 E0= -.29720234E+03  d E =-.178124E-18
  in kB      -2.82074    -0.60368    -0.93454    -4.73471    -0.41389    -0.24097
  largest force 2.0 meV/Å
point 5
DAV:  14    -0.297202343612E+03   -0.52387E-09   -0.15309E-09  1120   0.385E-04
   1 F= -.29720234E+03 E0= -.29720234E+03  d E =-.223866E-18
  in kB      -2.81854    -0.60002    -0.93348    -4.72940    -0.41206    -0.24204
  largest force 1.7 meV/Å
```

For ε₆ = −0.75%, the points were:

```
point 1
DAV:  11    -0.297202183934E+03   -0.17899E-06   -0.20923E-06  1920   0.796E-03
   1 F= -.29720218E+03 E0= -.29720218E+03  d E =-.781174E-37
  in kB       0.04857    -1.75745    -1.50022     5.95337     0.36869    -0.10634
  largest force 68.8 meV/Å
point 2
DAV:   7    -0.297202671654E+03    0.21702E-06   -0.73847E-06  2768   0.250E-02
   1 F= -.29720267E+03 E0= -.29720267E+03  d E =-.166797E-26
  in kB       0.30587    -2.14667    -1.96627     4.67948     0.57359     0.19877
  largest force 12.1 meV/Å
point 3
DAV:   6    -0.297202688043E+03   -0.13829E-06   -0.46729E-07  1424   0.114E-02
   1 F= -.29720269E+03 E0= -.29720269E+03  d E =-.105484E-22
  in kB       0.21231    -2.13520    -1.84828     4.82243     0.56349     0.17677
  largest force 4.4 meV/Å
point 4
DAV:   5    -0.297202696815E+03    0.15377E-06   -0.19376E-06  1544   0.861E-03
   1 F= -.29720270E+03 E0= -.29720270E+03  d E =-.389056E-21
  in kB       0.20386    -2.16843    -1.83608     4.88001     0.58694     0.16636
  largest force 1.5 meV/Å
point 5
DAV:  14    -0.297202696826E+03    0.54133E-08   -0.17502E-09  1096   0.396E-04
   1 F= -.29720270E+03 E0= -.29720270E+03  d E =-.108393E-19
  in kB       0.21134    -2.17035    -1.84148     4.87481     0.58665     0.16424
  largest force 1.2 meV/Å
```

Less the offset, the relaxed stress is 0.098 -0.123 -0.090 0.041 0.024 0.473 GPa, and the opposite strain's -0.205 0.034 0.001 -0.059 -0.016 -0.487. Half their difference is 0.151 -0.079 -0.045 0.050 0.020 0.480 GPa. Doubled, that is 0.303 -0.157 -0.091 0.100 0.041 0.960 GPa, against the whole strain's 0.309 -0.154 -0.103 0.094 0.045 0.944. The difference has a part of 0.0010 GPa that is common to the three normal stresses, and at most 0.0164 GPa besides. The first is read as noise in the pressure, which any strain would have, and over a normal strain of 1% it is 0.10 GPa in a constant. The second holds noise as well as any curvature, and over the whole strain's smallest component, 1.5%, it is 1.09 GPa.

### The tensor

A least-squares fit of a tensor with the crystal's symmetry to all these stresses has 15 to spare. It leaves at most 1.16 GPa unexplained in a constant, and a standard deviation of 0.58 GPa. With the atoms relaxed it is, in GPa:

```
   211.7     63.5     74.9     14.4      9.0     20.6
    63.5    149.9     63.8     28.6      7.9     -9.7
    74.9     63.8    212.6      4.1     -5.0     -6.5
    14.4     28.6      4.1     42.0     -7.1      5.8
     9.0      7.9     -5.0     -7.1     65.5      2.3
    20.6     -9.7     -6.5      5.8      2.3     62.9
```

With the atoms clamped it is:

```
   247.3     87.9     87.2     -0.7      3.7     17.8
    87.9    221.8     78.7      7.7      1.3     -4.3
    87.2     78.7    255.9     -4.4     -0.4     -1.4
    -0.7      7.7     -4.4     69.1     -3.0      3.7
     3.7      1.3     -0.4     -3.0     81.3     -1.5
    17.8     -4.3     -1.4      3.7     -1.5     79.8
```

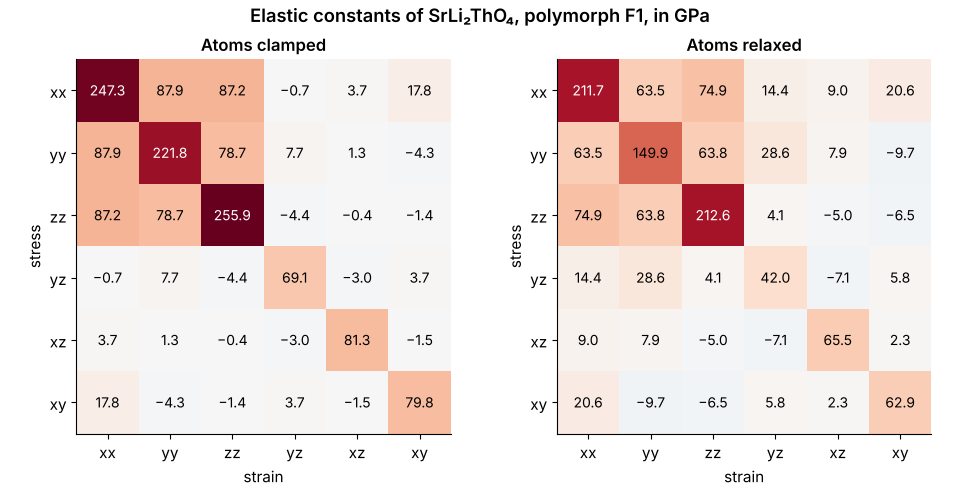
The elastic constants of polymorph F1 in GPa, with the atoms carried along by the strain (left) and after they relax (right). The atoms' own relaxation lowers the six diagonal constants by 14 to 39%.

The error bar of a constant is taken as the root of the summed squares of the fit's scatter, the change with the mesh and the change with the size of the strain, which is √(0.58² + 0.02² + 1.09²) = 1.24 GPa. A constant with an index of 1, 2 or 3 also has the noise in the pressure, which makes √(1.24² + 0.10²) = 1.24 GPa. It covers those alone, as far as the runs here test them. It leaves out the cutoff, the Fourier grids, the limit on forces, the stress left in the unstrained cell, the functional's error and the effect of temperature.

A crystal is mechanically stable if every strain costs energy, which needs all six eigenvalues to be positive in Kelvin's form, where each shear's row and column is multiplied by √2. They are 52.2, 98.0, 127.1, 134.9, 165.9 and 337.0 GPa. It is mechanically stable, since the tensor's least eigenvalue is 52.2 GPa, for a strain in the proportions ε₁ = 0.06, ε₂ = −0.47, ε₃ = 0.13, ε₄ = 1, ε₅ = 0.3, ε₆ = −0.31. This tests uniform strains only. The atoms relax within each strained cell's own size and symmetry, so an unstable vibration need not show.

### A polycrystal's moduli

The compliance is the tensor's inverse. In 1/TPa it is:

```
    6.20    -1.95    -1.68    -0.41    -0.70    -2.44
   -1.95     9.92    -2.13    -6.55    -1.91     2.62
   -1.68    -2.13     5.95     1.53     1.09     0.66
   -0.41    -6.55     1.53    29.44     4.30    -3.57
   -0.70    -1.91     1.09     4.30    16.19    -0.94
   -2.44     2.62     0.66    -3.57    -0.94    17.52
```

Voigt's bound gives every grain the same strain. With A = C₁₁ + C₂₂ + C₃₃ = 574.2, B = C₁₂ + C₁₃ + C₂₃ = 202.2 and D = C₄₄ + C₅₅ + C₆₆ = 170.4 GPa, the bulk modulus is (A + 2B)/9 = 108.7 GPa and the shear modulus (A − B + 3D)/15 = 58.9 GPa. Reuss's bound gives every grain the same stress. The same sums of the compliance are A′ = 22.07, B′ = -5.76 and D′ = 63.15 per TPa, so the bulk modulus is 1/(A′ + 2B′) = 94.8 GPa and the shear modulus 15/(4A′ − 4B′ + 3D′) = 49.9 GPa.

Hill's means of the two bounds are K = 101.8 GPa and G = 54.4 GPa. Young's modulus is then 9KG/(3K + G) = 138.5 GPa, and Poisson's ratio (3K − 2G)/(6K + 2G) = 0.273. The universal index of anisotropy comes from the ratios of the bounds, as 5 × 58.885/49.866 + 108.741/94.801 − 6 = 1.05, where an isotropic solid has 0.

Pugh's ratio K/G is 1.87. The larger it is, the more easily the crystal shears for its resistance to compression.

### How it depends on direction

Written with four indices, C_ijkl is the entry of Voigt's matrix, and S_ijkl is that of the compliance above, halved for each of its two pairs of indices that is a shear. Along a unit vector n, Young's modulus is 1/(S_ijkl n_i n_j n_k n_l), and the linear compressibility, by which a pressure shortens that direction, is S_ijkk n_i n_j. The shear modulus and Poisson's ratio also depend on a second direction at right angles, so the table has their ranges. The squares of the three sound speeds are the eigenvalues of C_ijkl n_j n_l over the density. The directions are those of the conventional cell.

| direction | Young's modulus (GPa) | linear compressibility (1/TPa) | shear modulus (GPa) | Poisson's ratio | sound speeds (km/s) |
| --- | --- | --- | --- | --- | --- |
| [1 0 0] | 161.4 | 2.56 | 55.5 to 63.7 | 0.25 to 0.33 | 3.06, 3.19, 5.79 |
| [0 1 0] | 114.6 | 5.55 | 32.9 to 54.4 | 0.01 to 0.36 | 2.33, 2.97, 5.08 |
| [0 0 1] | 172.2 | 2.52 | 30.4 to 67.2 | 0.20 to 0.37 | 2.38, 3.24, 5.74 |
| [1 1 0] | 118.1 | 4.96 | 33.1 to 62.3 | 0.08 to 0.34 | 2.32, 3.11, 5.52 |
| [1 −1 0] | 133.5 | 3.47 | 49.4 to 66.6 | 0.18 to 0.36 | 3.04, 3.27, 5.22 |
| [1 0 1] | 156.7 | 1.76 | 44.5 to 71.0 | 0.15 to 0.57 | 2.76, 3.44, 5.74 |
| [1 0 −1] | 163.8 | 3.32 | 35.1 to 65.2 | 0.07 to 0.39 | 2.57, 3.30, 5.66 |
| [0 1 1] | 131.7 | 1.15 | 53.1 to 61.5 | 0.17 to 0.68 | 2.97, 3.18, 5.63 |
| [0 1 −1] | 87.3 | 6.40 | 39.2 to 63.5 | 0.07 to 0.38 | 2.46, 3.17, 4.88 |
| [1 1 1] | 132.3 | 1.14 | 49.5 to 69.1 | 0.30 to 0.54 | 3.01, 3.37, 5.70 |
| [1 1 −1] | 76.8 | 6.47 | 46.8 to 76.2 | 0.12 to 0.39 | 2.65, 3.47, 4.77 |
| [1 −1 1] | 140.9 | 4.27 | 38.2 to 57.5 | 0.00 to 0.40 | 2.82, 3.01, 5.32 |
| [1 −1 −1] | 146.7 | 1.98 | 51.4 to 66.2 | 0.13 to 0.58 | 2.93, 3.21, 5.61 |

Over all directions, given as Cartesian unit vectors, Young's modulus runs from 63.3 GPa along (0.23, 0.85, -0.48) to 210.2 GPa along (0.90, 0.39, 0.21), and the linear compressibility runs from 0.59 per TPa along (0.24, 0.43, 0.87) to 7.39 per TPa along (0.15, 0.87, -0.47). The shear modulus runs from 27.7 to 80.0 GPa, and Poisson's ratio from -0.14 to 0.73. For some directions of pull it widens sideways, with a negative Poisson's ratio.

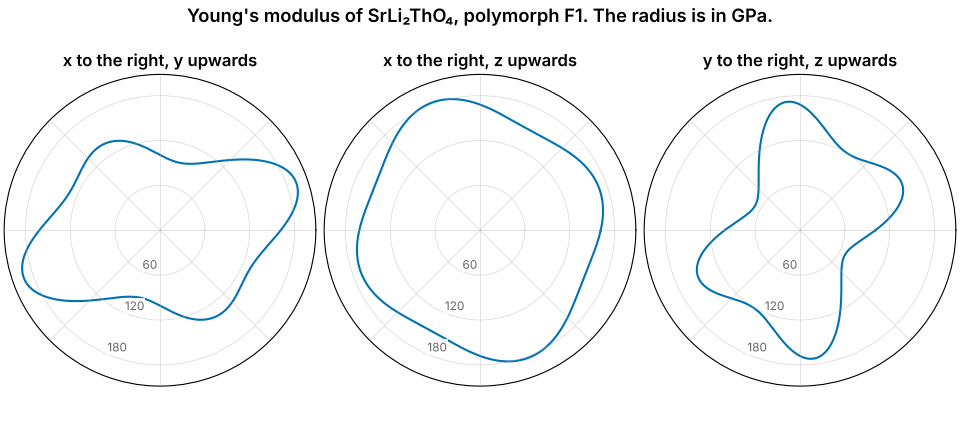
Young's modulus of polymorph F1 along each direction in the three Cartesian planes. An isotropic solid would give three equal circles. Over all directions, in these planes or not, it runs from 63.3 to 210.2 GPa.

### Sound and the Debye temperature

With the standard atomic masses, the cell's 795.07 u in 205.91 Å³ make a density ρ of 6.412 g/cm³. In a polycrystal the longitudinal speed is √((K + 4G/3)/ρ) = 5.213 km/s and the transverse √(G/ρ) = 2.912 km/s. With these as v_l and v_t, Debye's mean speed is v = [(2/v_t³ + 1/v_l³)/3]^(−1/3) = 3.242 km/s. Averaging the single crystal's own 1/v³ over directions gives 3.198 km/s instead. With 16 atoms in the cell, Debye's wave number is k_D = (6π² N/V)^(1/3) = 1.6633 per Å, and the Debye temperature is ħ k_D v/k_B = 412 K. It governs the lattice's heat capacity at low temperatures, and ignores the optical branches.

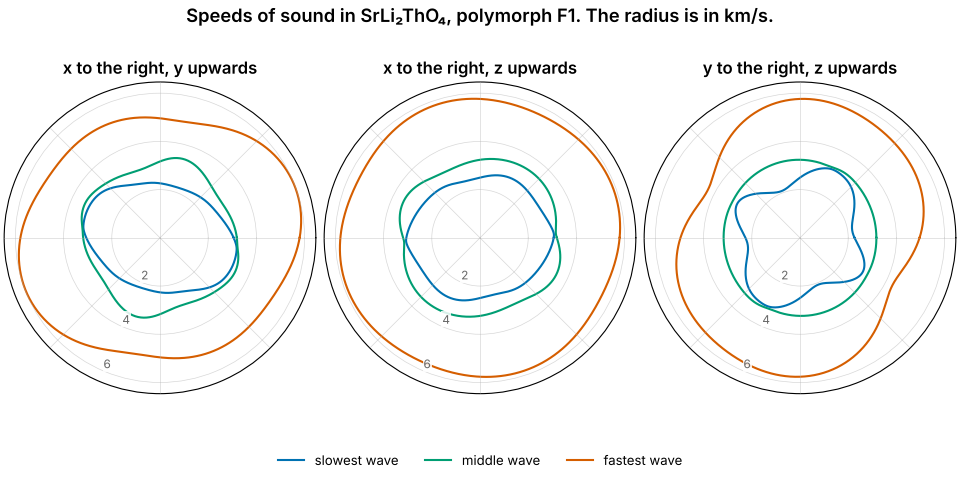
The phase speeds of the three sound waves of polymorph F1 along each direction in the three Cartesian planes. In these planes the slowest falls to 2.08 km/s, and the fastest reaches 5.99 km/s.

For error bars, the working above was repeated on 1,000 tensors. In each, every independent constant was shifted by a Gaussian draw with a standard deviation of 1.24 GPa. The noise in the pressure, 0.10 GPa, was drawn once for all the constants whose indices are both at most 3, and separately for each that has one such index. Half the range that holds the middle 68% of the results gives K = 101.8 ± 0.7 GPa, G = 54.4 ± 0.7 GPa, a Young's modulus of 138.5 ± 1.5 GPa, a Poisson's ratio of 0.273 ± 0.002, a longitudinal speed of 5.21 ± 0.02 km/s, a transverse speed of 2.91 ± 0.02 km/s and a Debye temperature of 412 ± 2 K. These leave out the uncertainty of Hill's mean itself, which the bounds put within ±7.0 GPa for K and ±4.5 GPa for G.

### Films

A film that is held to a substrate has an equal strain e in its plane and no stress on its faces. Its energy per volume is M e², where M is the plane's biaxial modulus, and its strain along the normal is proportional to e. The tensor gives these for the low-index planes:

| plane | biaxial modulus (GPa) | normal strain over e | energy at a misfit of 2% (meV/atom) |
| --- | --- | --- | --- |
| (1 0 0) | 211.8 | -0.57 | 6.8 |
| (0 1 0) | 230.3 | -0.83 | 7.4 |
| (0 0 1) | 174.0 | -0.64 | 5.6 |
| (1 1 0) | 225.0 | -0.71 | 7.2 |
| (1 0 1) | 165.6 | -0.72 | 5.3 |
| (1 0 −1) | 212.8 | -0.65 | 6.8 |
| (1 −1 0) | 189.4 | -0.81 | 6.1 |
| (0 1 1) | 146.5 | -0.83 | 4.7 |
| (0 1 −1) | 200.7 | -1.25 | 6.4 |
| (1 1 1) | 154.6 | -0.76 | 5.0 |
| (1 1 −1) | 188.3 | -1.20 | 6.0 |
| (1 −1 1) | 219.6 | -0.66 | 7.1 |
| (1 −1 −1) | 188.2 | -0.72 | 6.0 |

### How far to trust it

These are the constants of a perfect crystal at 0 K without vibrations. Warming usually softens a crystal, and pores soften a polycrystal much more. No error bar here covers the functional's own error.

Further known sources of error: the PAW files or their frozen cores.

## Ideal strength of SrLi2ThO4, polymorph F1

The ideal strength is the highest stress that a perfect crystal bears before it gives way. A real one fails at its flaws far sooner, but the ideal strength sets the limit, and shows which bonds go first and whether shear or tension is the easier way to fail.

The values are for this polymorph's structure F1-1.

The settings and the unstrained structure are those of the elastic constants: VASP with plane waves up to 600 eV and r²SCAN+rVV10, in a cell of 16 atoms with a 3×3×3 k-mesh. There is no spin polarisation or spin–orbit coupling. A load is applied in steps, each to the last one's relaxed cell. One strain is imposed, and the other five and the atoms relax until those stresses match the unstrained cell's, to forces under 10 meV/Å, or 20 after eight points. A relaxation starts from a guess in the open learned potential PET-OMat, where that stays near the start. That guess could break a bond too soon, so where the stress falls by over 3% straight after its highest, the step is done again without it. A load ends once its stress has fallen by about 2% from its highest, or after twelve steps, or at a step that doesn't settle. So only the first peak is found, which may be a slip or a change of structure rather than a fracture. The first pull is across the most widely spaced planes. The shear slides the most widely spaced planes along their shortest repeat, in one sense only. The cell keeps whatever symmetry the load leaves it, so a weaker way of failing that breaks that symmetry, or needs a larger cell, would be missed. The numbers of k-points and of points in the Fourier grids stay as they were, so along a stretch the k-mesh gets finer and the grids coarser.

For each point the listings have VASP's last cycle, its energy in eV and its stress, and then the largest force. The stress is in kbar, in the order xx, yy, zz, xy, yz, zx, and is positive in compression. In the tables it is multiplied by −0.1 and resolved on the load. It is the true stress, and the strain is the engineering one. Normal stresses first have the finite basis's offset taken off, which is 0.183 GPa, with tension positive, times the unstrained volume over the cell's own. The unstrained cell keeps a stress of -0.048 -0.035 -0.040 -0.010 0.000 0.006 GPa, with tension positive and in the order xx, yy, zz, yz, xz, xy. Indices are the conventional cell's, and Cartesian directions refer to the frame that has x along a and y in the plane of a and b. The unstrained cell's last point was:

```
DAV:   5    -0.297204888641E+03    0.68721E-08   -0.14882E-08  1120   0.113E-03
   1 F= -.29720489E+03 E0= -.29720489E+03  d E =-.593237E-19
  in kB      -1.35099    -1.48954    -1.43107    -0.05593     0.09681     0.00333
```

Gaps are followed on the k-mesh alone, whose points are in the calculated cell's reciprocal vectors, so the true one may be smaller.

The levels, in eV, are:

```
on the mesh  k = 0.0000 0.0000 0.0000  highest filled 3.5525  lowest empty 8.1016
```

The gap is 8.1016 − 3.5525 = 4.5491 eV.

### The pull across (0 0 1)

In Cartesian axes the pull is along (0.00, 0.00, 1.00). Each step adds a strain of 3% to the last cell. At step 5 the stress fell when the relaxation started from the guess, so that run is set aside, and from that step on the listings are of runs without one.

Step 1:

```
point 1
DAV:  11    -0.297110486347E+03   -0.43486E-06   -0.42675E-06  2136   0.766E-03
   1 F= -.29711049E+03 E0= -.29711049E+03  d E =-.103457E-32
  in kB      -2.05876    -0.77001   -49.19176    -1.34251     0.52853     0.32790
  largest force 68.8 meV/Å
point 2
DAV:   9    -0.297111427481E+03    0.11340E-06   -0.54811E-07  1456   0.929E-03
   1 F= -.29711143E+03 E0= -.29711143E+03  d E =-.948279E-33
  in kB      -1.32802    -1.53999   -49.26802     0.09695     0.00187    -0.10755
  largest force 11.4 meV/Å
point 3
DAV:   8    -0.297111488243E+03    0.30438E-06   -0.40501E-07  1424   0.662E-03
   1 F= -.29711149E+03 E0= -.29711149E+03  d E =-.108346E-31
  in kB      -1.38798    -1.43825   -49.14433    -0.02955     0.04628    -0.01214
  largest force 4.8 meV/Å
```

The last point's cell, positions and forces are:

```
  volume of cell :      208.27
      direct lattice vectors                 reciprocal lattice vectors
     5.760134879  0.010403172  0.013160080     0.173537181  0.035594069  0.002442404
    -1.161797254  5.663442953  0.012299266    -0.000343353  0.176477196  0.010777817
    -0.009872692 -0.389721543  6.381030127    -0.000357237 -0.000413563  0.156688697

 POSITION                                       TOTAL-FORCE (eV/Angst)
 -----------------------------------------------------------------------------------
      3.48503      0.40678      2.31784         0.001860      0.001207     -0.000317
      1.10343      4.87735      4.08865        -0.001860     -0.001207      0.000317
      3.08712      3.93473      1.00055        -0.002363     -0.003840     -0.001574
      1.50134      1.34940      5.40594         0.002363      0.003840      0.001574
      4.69195      2.79139      1.36197         0.000772     -0.000291     -0.000255
     -0.67944      5.36285      4.94201        -0.000029      0.000187     -0.000558
      2.99498      1.15050      4.07620        -0.000069     -0.000264     -0.000284
      2.27141      1.09188      0.74749        -0.001082      0.000286      0.000493
      2.31706      4.19224      5.65900         0.001082     -0.000286     -0.000493
      1.59349      4.13363      2.33029         0.000069      0.000264      0.000284
      5.26791     -0.07872      1.46448         0.000029     -0.000187      0.000558
     -0.10349      2.49274      5.04452        -0.000772      0.000291      0.000255
      0.78439      1.68581      2.71938        -0.000569     -0.000758      0.000143
      3.80408      3.59832      3.68711         0.000569      0.000758     -0.000143
      0.23919      4.51583      0.41583        -0.000262     -0.000725      0.001332
      4.34927      0.76830      5.99066         0.000262      0.000725     -0.001332
 -----------------------------------------------------------------------------------
    total drift:                               -0.000000      0.000000      0.000000
```

The levels, in eV, are:

```
on the mesh  k = 0.0000 0.0000 0.0000  highest filled 3.5164  lowest empty 8.0144
```

The gap is 8.0144 − 3.5164 = 4.4980 eV.

Step 2:

```
point 1
DAV:  11    -0.296841973861E+03   -0.23759E-06   -0.17433E-06  1840   0.712E-03
   1 F= -.29684197E+03 E0= -.29684197E+03  d E =-.186141E-13
  in kB      -1.55719    -0.51101   -90.83344    -0.10286     0.15583     0.01622
  largest force 28.8 meV/Å
point 2
DAV:  10    -0.296842441208E+03   -0.45359E-06   -0.49331E-07  1488   0.556E-03
   1 F= -.29684244E+03 E0= -.29684244E+03  d E =-.219535E-12
  in kB      -1.36245    -1.50193   -91.74783    -0.09886     0.02116     0.04036
  largest force 21.3 meV/Å
point 3
DAV:   6    -0.296842568789E+03    0.71482E-06   -0.13640E-06  1616   0.108E-02
   1 F= -.29684257E+03 E0= -.29684257E+03  d E =-.219952E-12
  in kB      -1.30674    -1.50739   -91.73234    -0.04202     0.09316     0.05222
  largest force 6.8 meV/Å
```

The last point's cell, positions and forces are:

```
  volume of cell :      211.33
      direct lattice vectors                 reciprocal lattice vectors
     5.716570702  0.021093193  0.026118969     0.174790012  0.035526937  0.001958694
    -1.142411246  5.619743290  0.015220439    -0.000703045  0.177773238  0.010306654
     0.003795666 -0.381009945  6.572068951    -0.000693029 -0.000552903  0.152127431

 POSITION                                       TOTAL-FORCE (eV/Angst)
 -----------------------------------------------------------------------------------
      3.47112      0.40788      2.38367        -0.001333     -0.000572     -0.000313
      1.10683      4.85195      4.22974         0.001333      0.000572      0.000313
      3.08074      3.90182      1.08272         0.000714      0.001756     -0.006481
      1.49721      1.35801      5.53069        -0.000714     -0.001756      0.006481
      4.67459      2.77511      1.40375         0.000503     -0.000059      0.000124
     -0.65358      5.32006      5.12245         0.000322      0.000105     -0.000479
      2.99925      1.14198      4.19728        -0.000240     -0.000472      0.000257
      2.24250      1.10427      0.75083        -0.000062      0.000938     -0.000028
      2.33545      4.15556      5.86258         0.000062     -0.000938      0.000028
      1.57871      4.11785      2.41613         0.000240      0.000472     -0.000257
      5.23154     -0.06024      1.49096        -0.000322     -0.000105      0.000479
     -0.09663      2.48472      5.20966        -0.000503      0.000059     -0.000124
      0.78384      1.67693      2.77255         0.000867      0.000865     -0.000811
      3.79412      3.58289      3.84086        -0.000867     -0.000865      0.000811
      0.24944      4.48001      0.42839        -0.000907     -0.002017      0.000252
      4.32852      0.77982      6.18502         0.000907      0.002017     -0.000252
 -----------------------------------------------------------------------------------
    total drift:                                0.000000     -0.000000      0.000000
```

The levels, in eV, are:

```
on the mesh  k = 0.0000 0.0000 0.0000  highest filled 3.4678  lowest empty 7.8538
```

The gap is 7.8538 − 3.4678 = 4.3860 eV.

Step 3:

```
point 1
DAV:  11    -0.296425101051E+03    0.57900E-07   -0.10290E-06  1776   0.670E-03
   1 F= -.29642510E+03 E0= -.29642510E+03  d E =-.119906E-21
  in kB      -0.55524    -0.53271  -121.96134    -0.21686    -0.04759    -0.18196
  largest force 21.8 meV/Å
point 2
DAV:   8    -0.296425542753E+03    0.52125E-06   -0.18765E-06  1832   0.980E-03
   1 F= -.29642554E+03 E0= -.29642554E+03  d E =-.248428E-21
  in kB      -1.19917    -1.53845  -122.10072    -0.08492     0.15402    -0.02769
  largest force 12.6 meV/Å
point 3
DAV:   8    -0.296425575429E+03    0.57315E-06   -0.37258E-07  1456   0.483E-03
   1 F= -.29642558E+03 E0= -.29642558E+03  d E =-.438895E-21
  in kB      -1.27386    -1.63253  -121.92108    -0.00540     0.05466    -0.02270
  largest force 8.3 meV/Å
```

The last point's cell, positions and forces are:

```
  volume of cell :      215.26
      direct lattice vectors                 reciprocal lattice vectors
     5.678719561  0.031974495  0.036826203     0.175886275  0.035349459  0.001653413
    -1.123963113  5.592231212  0.004436220    -0.001072414  0.178595788  0.010303158
     0.014835054 -0.390463778  6.769875250    -0.000956069 -0.000309323  0.147697464

 POSITION                                       TOTAL-FORCE (eV/Angst)
 -----------------------------------------------------------------------------------
      3.46879      0.38423      2.45072        -0.001561      0.000437     -0.001221
      1.10080      4.84951      4.36041         0.001561     -0.000437      0.001221
      3.08345      3.87935      1.16758        -0.003037     -0.006916      0.003555
      1.48614      1.35439      5.64356         0.003037      0.006916     -0.003555
      4.66796      2.76904      1.42727        -0.000758      0.000376     -0.002062
     -0.63051      5.27320      5.30573         0.000222      0.000145     -0.000402
      2.99489      1.12652      4.32099        -0.001384     -0.001722      0.000689
      2.22064      1.11465      0.75393        -0.000364     -0.003902     -0.000321
      2.34895      4.11909      6.05720         0.000364      0.003902      0.000321
      1.57471      4.10723      2.49014         0.001384      0.001722     -0.000689
      5.20010     -0.03946      1.50541        -0.000222     -0.000145      0.000402
     -0.09837      2.46470      5.38386         0.000758     -0.000376      0.002062
      0.79289      1.68093      2.79080         0.002849     -0.001241     -0.000158
      3.77670      3.55281      4.02034        -0.002849      0.001241      0.000158
      0.26085      4.45808      0.42370        -0.001988     -0.002528      0.000599
      4.30874      0.77566      6.38744         0.001988      0.002528     -0.000599
 -----------------------------------------------------------------------------------
    total drift:                                0.000000      0.000000      0.000000
```

The levels, in eV, are:

```
on the mesh  k = 0.0000 0.0000 0.0000  highest filled 3.3807  lowest empty 7.6018
```

The gap is 7.6018 − 3.3807 = 4.2211 eV.

Step 4:

```
point 1
DAV:  11    -0.295909733167E+03    0.48427E-06   -0.86277E-07  1712   0.654E-03
   1 F= -.29590973E+03 E0= -.29590973E+03  d E =-.175266E-15
  in kB      -0.77308     0.02616  -134.91192    -0.54765     0.14771     0.03008
  largest force 28.6 meV/Å
point 2
DAV:   9    -0.295910006961E+03   -0.67506E-06   -0.17498E-06  1776   0.107E-02
   1 F= -.29591001E+03 E0= -.29591001E+03  d E =-.610926E-13
  in kB      -1.20264    -1.34389  -135.04828    -0.24984     0.00066     0.00571
  largest force 33.9 meV/Å
point 3
DAV:  10    -0.295910588881E+03   -0.24417E-06   -0.22409E-07  1456   0.422E-03
   1 F= -.29591059E+03 E0= -.29591059E+03  d E =-.340873E-43
  in kB      -1.30259    -1.58950  -134.86779    -0.13811     0.13384    -0.09981
  largest force 11.1 meV/Å
point 4
DAV:   6    -0.295910607335E+03   -0.50669E-06   -0.91275E-07  1720   0.105E-02
   1 F= -.29591061E+03 E0= -.29591061E+03  d E =-.163437E-42
  in kB      -1.29606    -1.41985  -134.97374    -0.05327     0.19423    -0.05673
  largest force 12.0 meV/Å
point 5
DAV:   6    -0.295910625496E+03   -0.50924E-06   -0.67684E-07  1520   0.873E-03
   1 F= -.29591063E+03 E0= -.29591063E+03  d E =-.335223E-42
  in kB      -1.26701    -1.37592  -134.90815    -0.05692     0.13536    -0.02124
  largest force 2.6 meV/Å
```

The last point's cell, positions and forces are:

```
  volume of cell :      220.63
      direct lattice vectors                 reciprocal lattice vectors
     5.648401056  0.045177417  0.035437873     0.176750199  0.034927422  0.001864116
    -1.104812016  5.592235036 -0.025004951    -0.001497053  0.178572639  0.010963055
     0.011038207 -0.428129642  6.975132983    -0.000903364  0.000462708  0.143396273

 POSITION                                       TOTAL-FORCE (eV/Angst)
 -----------------------------------------------------------------------------------
      3.47726      0.33891      2.53217        -0.000448      0.001823     -0.000656
      1.07737      4.87037      4.45339         0.000448     -0.001823      0.000656
      3.10745      3.88722      1.24732         0.000312     -0.002492     -0.000713
      1.44718      1.32206      5.73824        -0.000312      0.002492      0.000713
      4.67561      2.78317      1.41008         0.000186     -0.000556     -0.000194
     -0.62214      5.22312      5.48326         0.000094      0.000894     -0.000302
      2.96217      1.10300      4.44406         0.000145      0.000426      0.000362
      2.20859      1.11785      0.75784        -0.000308      0.000212      0.000111
      2.34604      4.09144      6.22772         0.000308     -0.000212     -0.000111
      1.59246      4.10628      2.54151        -0.000145     -0.000426     -0.000362
      5.17676     -0.01384      1.50231        -0.000094     -0.000894      0.000302
     -0.12099      2.42611      5.57549        -0.000186      0.000556      0.000194
      0.81455      1.70210      2.76235        -0.000259     -0.000812      0.000755
      3.74008      3.50718      4.22321         0.000259      0.000812     -0.000755
      0.27799      4.45926      0.38833        -0.000450      0.000913      0.000109
      4.27664      0.75002      6.59723         0.000450     -0.000913     -0.000109
 -----------------------------------------------------------------------------------
    total drift:                                0.000000     -0.000000      0.000000
```

The levels, in eV, are:

```
on the mesh  k = 0.0000 0.0000 0.0000  highest filled 3.2144  lowest empty 7.2117
```

The gap is 7.2117 − 3.2144 = 3.9973 eV.

Step 5:

```
point 1
DAV:  12    -0.295260820501E+03   -0.42402E-06   -0.54678E-07  1616   0.685E-03
   1 F= -.29526082E+03 E0= -.29526082E+03  d E =-.205839E-35
  in kB     -18.98751   -22.44806  -181.33020    -2.18508     0.85375     2.67963
  largest force 373.6 meV/Å
point 2
DAV:  15    -0.295349199312E+03    0.25383E-06   -0.48832E-07  1456   0.521E-03
   1 F= -.29534920E+03 E0= -.29534920E+03  d E =-.327572E-16
  in kB       3.35140     3.30532  -118.58238    -0.52195     0.44351    -0.75012
  largest force 157.5 meV/Å
point 3
DAV:  11    -0.295363486927E+03   -0.61139E-06   -0.82499E-07  1720   0.115E-02
   1 F= -.29536349E+03 E0= -.29536349E+03  d E =-.129903E-29
  in kB      -0.77765    -1.19434  -132.25495     0.49160    -0.53824     1.01556
  largest force 54.3 meV/Å
point 4
DAV:  12    -0.295367909917E+03   -0.97902E-07   -0.51218E-07  1464   0.740E-03
   1 F= -.29536791E+03 E0= -.29536791E+03  d E =-.118173E-32
  in kB      -1.59698    -1.98880  -127.84417    -0.00097    -0.27309     1.02728
  largest force 30.4 meV/Å
point 5
DAV:  10    -0.295359107121E+03    0.42441E-06   -0.55927E-06  2800   0.185E-02
   1 F= -.29535911E+03 E0= -.29535911E+03  d E =-.323572E-43
  in kB      -2.36125    -1.75303  -116.12470    -1.18903     1.44503    -0.94906
  largest force 101.6 meV/Å
point 6
DAV:  11    -0.295369881410E+03   -0.71984E-06   -0.57105E-07  1672   0.102E-02
   1 F= -.29536988E+03 E0= -.29536988E+03  d E =-.949693E-36
  in kB      -1.23611    -1.11473  -122.28732    -0.21692    -0.00274     0.62801
  largest force 15.7 meV/Å
point 7
DAV:   8    -0.295369978416E+03    0.58194E-06   -0.12270E-06  1696   0.109E-02
   1 F= -.29536998E+03 E0= -.29536998E+03  d E =-.502100E-36
  in kB      -1.15798    -1.37499  -121.51390    -0.14179     0.29906     0.62776
  largest force 13.8 meV/Å
point 8
DAV:  10    -0.295370041766E+03   -0.12707E-06   -0.21981E-07  1440   0.564E-03
   1 F= -.29537004E+03 E0= -.29537004E+03  d E =-.332947E-36
  in kB      -1.31137    -1.56227  -120.45501    -0.12731     0.43627     0.71616
  largest force 30.5 meV/Å
point 9
DAV:  11    -0.295359380616E+03   -0.35321E-06   -0.65521E-06  2648   0.221E-02
   1 F= -.29535938E+03 E0= -.29535938E+03  d E =-.599747E-41
  in kB      -2.61381    -3.13516  -107.94272     0.04590     1.55096     1.46432
  largest force 106.8 meV/Å
point 10
DAV:  14    -0.295370036876E+03    0.72005E-06   -0.30647E-07  1456   0.514E-03
   1 F= -.29537004E+03 E0= -.29537004E+03  d E =-.121402E-36
  in kB      -1.52371    -1.53625  -119.57783     0.11708     0.87673     0.59496
  largest force 21.9 meV/Å
point 11
DAV:   9    -0.295370146270E+03    0.37011E-06   -0.29303E-07  1456   0.674E-03
   1 F= -.29537015E+03 E0= -.29537015E+03  d E =-.340120E-31
  in kB      -1.34278    -1.53100  -118.68576     0.05361     0.60620     1.01598
  largest force 19.8 meV/Å
point 12
DAV:   9    -0.295370359677E+03    0.47042E-06   -0.29426E-07  1440   0.549E-03
   1 F= -.29537036E+03 E0= -.29537036E+03  d E =-.126362E-36
  in kB      -1.22758    -1.49169  -119.38922    -0.07302     0.44666     0.69353
  largest force 8.7 meV/Å
```

The last point's cell, positions and forces are:

```
  volume of cell :      228.81
      direct lattice vectors                 reciprocal lattice vectors
     5.644861440  0.038977043 -0.027321001     0.176930950  0.034887802  0.004045218
    -1.110144497  5.636139294 -0.052800759    -0.001166780  0.177307910  0.011881913
    -0.069264010 -0.482100398  7.187344111     0.000663990  0.001435184  0.139236118

 POSITION                                       TOTAL-FORCE (eV/Angst)
 -----------------------------------------------------------------------------------
      3.44011      0.27978      2.48700        -0.002587     -0.003914      0.004675
      1.02534      4.91324      4.62022         0.002587      0.003914     -0.004675
      3.18555      3.88844      1.36627         0.007450      0.003793      0.002501
      1.27990      1.30457      5.74096        -0.007450     -0.003793     -0.002501
      4.71612      2.79725      1.31789         0.000510      0.000046     -0.000942
     -0.71846      5.22169      5.69668        -0.001612     -0.000824      0.001144
      2.81178      1.11281      4.56541        -0.000152      0.001913      0.001939
      2.28926      1.03143      0.88036         0.001354     -0.000627     -0.003890
      2.17619      4.16158      6.22686        -0.001354      0.000627      0.003890
      1.65367      4.08021      2.54182         0.000152     -0.001913     -0.001939
      5.18392     -0.02867      1.41054         0.001612      0.000824     -0.001144
     -0.25066      2.39576      5.78933        -0.000510     -0.000046      0.000942
      0.82649      1.72910      2.72037         0.000004      0.000875     -0.000332
      3.63896      3.46391      4.38686        -0.000004     -0.000875      0.000332
      0.28839      4.49772      0.34520        -0.002000      0.002405     -0.001026
      4.17707      0.69529      6.76202         0.002000     -0.002405      0.001026
 -----------------------------------------------------------------------------------
    total drift:                                0.000000     -0.000000      0.000000
```

The levels, in eV, are:

```
on the mesh  k = 0.0000 0.0000 0.0000  highest filled 2.9385  lowest empty 6.5394
```

The gap is 6.5394 − 2.9385 = 3.6009 eV.

The table follows the longest of each kind of bond that the unstrained crystal has, which are the contacts within 1.2 times an atom's nearest distance and under 1 Å longer than the sum of the covalent radii, or else under 1.1 times that sum, counting only a cation's distances to anions. Together, the steps are:

| strain (%) | stress (GPa) | energy (meV/atom) | volume (Å³/atom) | space group | gap on the mesh (eV) | longest Li–O (Å) | longest Sr–O (Å) | longest Th–O (Å) |
| --- | --- | --- | --- | --- | --- | --- | --- | --- |
| 0.00 | -0.040 | 0.00 | 12.869 | P-1 | 4.549 | 2.080 | 2.951 | 2.430 |
| 3.00 | 4.733 | 5.84 | 13.017 | P-1 | 4.498 | 2.100 | 2.987 | 2.427 |
| 6.09 | 8.994 | 22.64 | 13.208 | P-1 | 4.386 | 2.159 | 3.073 | 2.436 |
| 9.27 | 12.017 | 48.71 | 13.453 | P-1 | 4.221 | 2.229 | 3.224 | 2.474 |
| 12.55 | 13.320 | 80.89 | 13.789 | P-1 | 3.997 | 2.316 | 3.455 | 2.547 |
| 15.92 | 11.774 | 114.66 | 14.301 | P-1 | 3.601 | 2.621 | 3.736 | 2.620 |

In the relaxed steps the other five stresses stay within 0.070 GPa of the unstrained cell's. The first step's rise in stress over its strain is 159.1 GPa, where the elastic tensor, calculated separately, gives 168.0 for a very small one. The work of a step is the mean of stress times volume at its two ends, times its logarithmic strain, summed over the components. Up to step 4 that comes to 80.2 meV per atom, against a rise in energy of 80.9.

The highest stress is 13.32 GPa, at step 4, so the peak lies at a strain between 9.3 and 15.9%. If the curve bends downwards, no step rises by more than the one before it, so the peak is at most 2 × 12.017 − 8.994 = 15.04 GPa. The strength is then 13.32 to 15.04 GPa. At step 5 the bond that has stretched most in proportion, which need not be the longest, is Li–O, from 1.95 Å at rest to 2.62.

### The pull along [0 1 0]

In Cartesian axes the pull is along (-0.20, 0.98, 0.00). Each step adds a strain of 3% to the last cell. At step 5 the stress fell when the relaxation started from the guess, so that run is set aside, and from that step on the listings are of runs without one.

Step 1:

```
point 1
DAV:  11    -0.297139846059E+03   -0.28117E-06   -0.38673E-06  2216   0.791E-03
   1 F= -.29713985E+03 E0= -.29713985E+03  d E =-.556469E-16
  in kB      -3.19682   -34.33013     0.67967     3.71402     0.53678     0.69291
  largest force 96.3 meV/Å
point 2
DAV:   9    -0.297141861503E+03   -0.35307E-07   -0.46628E-06  2336   0.140E-02
   1 F= -.29714186E+03 E0= -.29714186E+03  d E =-.915981E-11
  in kB      -2.47252   -33.32618    -1.57819     6.94843    -0.11712    -0.13795
  largest force 39.2 meV/Å
point 3
DAV:   7    -0.297141998538E+03   -0.65666E-07   -0.85993E-07  1512   0.130E-02
   1 F= -.29714200E+03 E0= -.29714200E+03  d E =-.119504E-40
  in kB      -2.75179   -33.35901    -1.47604     6.56169     0.11276    -0.01488
  largest force 3.9 meV/Å
```

The last point's cell, positions and forces are:

```
  volume of cell :      209.78
      direct lattice vectors                 reciprocal lattice vectors
     5.786032019 -0.014041493 -0.018760900     0.172927753  0.034937589  0.003994580
    -1.190397344  5.898924204 -0.060444366     0.000455866  0.169753194  0.013542447
    -0.042995175 -0.490897608  6.154798900     0.000531591  0.001773589  0.162620018

 POSITION                                       TOTAL-FORCE (eV/Angst)
 -----------------------------------------------------------------------------------
      3.49785      0.33950      2.24751        -0.000069     -0.000147      0.000846
      1.05479      5.05448      3.82809         0.000069      0.000147     -0.000846
      3.09274      4.17873      0.84445        -0.001572      0.002951     -0.002015
      1.45990      1.21526      5.23114         0.001572     -0.002951      0.002015
      4.66971      2.93495      1.24412         0.000145      0.000181     -0.000580
     -0.74053      5.46310      4.68067        -0.000180     -0.000261      0.000188
      2.93376      1.13241      3.92600        -0.000335      0.000139      0.000175
      2.30967      1.04493      0.74159         0.000231     -0.000436      0.000111
      2.24297      4.34906      5.33400        -0.000231      0.000436     -0.000111
      1.61888      4.26157      2.14959         0.000335     -0.000139     -0.000175
      5.29317     -0.06911      1.39492         0.000180      0.000261     -0.000188
     -0.11707      2.45904      4.83147        -0.000145     -0.000181      0.000580
      0.79621      1.78454      2.57296        -0.000680     -0.000136      0.000056
      3.75642      3.60944      3.50263         0.000680      0.000136     -0.000056
      0.21669      4.69919      0.32810         0.001823      0.003456      0.000533
      4.33595      0.69479      5.74749        -0.001823     -0.003456     -0.000533
 -----------------------------------------------------------------------------------
    total drift:                                0.000000     -0.000000      0.000000
```

The levels, in eV, are:

```
on the mesh  k = 0.0000 0.0000 0.0000  highest filled 3.3994  lowest empty 7.8313
```

The gap is 7.8313 − 3.3994 = 4.4319 eV.

Step 2:

```
point 1
DAV:  11    -0.296944083004E+03   -0.29584E-06   -0.40622E-06  2240   0.854E-03
   1 F= -.29694408E+03 E0= -.29694408E+03  d E =-.488777E-31
  in kB      -4.86672   -67.53126    -0.21909    12.74432     0.12945    -0.14794
  largest force 76.5 meV/Å
point 2
DAV:   8    -0.296945145774E+03   -0.54867E-06   -0.53587E-06  2352   0.130E-02
   1 F= -.29694515E+03 E0= -.29694515E+03  d E =-.206395E-29
  in kB      -3.66746   -66.79018    -1.55864    13.80259    -0.05361    -0.12298
  largest force 26.6 meV/Å
point 3
DAV:   6    -0.296945282191E+03   -0.21585E-06   -0.29525E-06  2208   0.113E-02
   1 F= -.29694528E+03 E0= -.29694528E+03  d E =-.501719E-29
  in kB      -3.97189   -66.62956    -1.53056    13.41299     0.15621     0.03729
  largest force 12.5 meV/Å
point 4
DAV:   8    -0.296945124357E+03   -0.10124E-06   -0.26218E-07  1464   0.505E-03
   1 F= -.29694512E+03 E0= -.29694512E+03  d E =-.132629E-28
  in kB      -4.36652   -66.21015    -1.33583    13.07972     0.42322     0.08800
  largest force 31.2 meV/Å
point 5
DAV:   6    -0.296945330120E+03   -0.39265E-06   -0.34601E-06  2296   0.134E-02
   1 F= -.29694533E+03 E0= -.29694533E+03  d E =-.209613E-28
  in kB      -4.11120   -66.55573    -1.36804    13.34422     0.21855    -0.02173
  largest force 7.9 meV/Å
```

The last point's cell, positions and forces are:

```
  volume of cell :      213.57
      direct lattice vectors                 reciprocal lattice vectors
     5.764327409 -0.032897092 -0.035332174     0.173707491  0.034485334  0.004878933
    -1.204026212  6.081123284 -0.115024330     0.001034799  0.164936730  0.015254733
    -0.059511925 -0.564857225  6.111368137     0.001023746  0.003303708  0.163944804

 POSITION                                       TOTAL-FORCE (eV/Angst)
 -----------------------------------------------------------------------------------
      3.49372      0.28643      2.23722         0.005104     -0.005973     -0.001172
      1.00706      5.19694      3.72379        -0.005104      0.005973      0.001172
      3.07857      4.35628      0.78341         0.000333      0.000490     -0.000432
      1.42222      1.12709      5.17760        -0.000333     -0.000490      0.000432
      4.61985      3.05019      1.18332         0.000627      0.000635      0.000586
     -0.77904      5.53072      4.59915         0.000010      0.000362      0.000094
      2.88675      1.10586      3.89209         0.000700      0.001174      0.000039
      2.31564      1.02188      0.73778         0.000305      0.000144     -0.000528
      2.18515      4.46149      5.22323        -0.000305     -0.000144      0.000528
      1.61404      4.37750      2.06892        -0.000700     -0.001174     -0.000039
      5.27983     -0.04735      1.36187        -0.000010     -0.000362     -0.000094
     -0.11906      2.43318      4.77770        -0.000627     -0.000635     -0.000586
      0.80105      1.86616      2.50175         0.000583      0.001536     -0.000359
      3.69974      3.61721      3.45926        -0.000583     -0.001536      0.000359
      0.19918      4.84158      0.27045         0.001571      0.001178     -0.001737
      4.30161      0.64179      5.69056        -0.001571     -0.001178      0.001737
 -----------------------------------------------------------------------------------
    total drift:                               -0.000000     -0.000000      0.000000
```

The levels, in eV, are:

```
on the mesh  k = 0.0000 0.0000 0.0000  highest filled 3.2637  lowest empty 7.5961
```

The gap is 7.5961 − 3.2637 = 4.3324 eV.

Step 3:

```
point 1
DAV:  11    -0.296602155103E+03    0.65120E-07   -0.15193E-06  1776   0.777E-03
   1 F= -.29660216E+03 E0= -.29660216E+03  d E =-.530448E-11
  in kB      -6.00179  -101.78636    -1.36523    21.84503     0.36418    -0.85957
  largest force 41.7 meV/Å
point 2
DAV:   9    -0.296603068741E+03    0.63440E-06   -0.65417E-07  1608   0.116E-02
   1 F= -.29660307E+03 E0= -.29660307E+03  d E =-.137528E-41
  in kB      -6.16340  -101.32678    -1.33440    19.94409     0.36294     0.14260
  largest force 21.6 meV/Å
point 3
DAV:   8    -0.296603196362E+03   -0.77696E-06   -0.55884E-07  1456   0.421E-03
   1 F= -.29660320E+03 E0= -.29660320E+03  d E =-.119881E-41
  in kB      -5.41660  -100.96177    -1.40814    20.50873     0.09890    -0.01786
  largest force 2.4 meV/Å
```

The last point's cell, positions and forces are:

```
  volume of cell :      217.23
      direct lattice vectors                 reciprocal lattice vectors
     5.740529246 -0.059488768 -0.043187652     0.174595199  0.034262378  0.005339894
    -1.225528313  6.267202720 -0.141933233     0.001782381  0.160274984  0.016144617
    -0.065756352 -0.610265235  6.065641209     0.001284833  0.003994311  0.165278829

 POSITION                                       TOTAL-FORCE (eV/Angst)
 -----------------------------------------------------------------------------------
      3.48185      0.26281      2.22302         0.000347     -0.000476     -0.000437
      0.96740      5.33464      3.65750        -0.000347      0.000476      0.000437
      3.04847      4.52867      0.75441         0.000916      0.000984      0.000834
      1.40077      1.06878      5.12611        -0.000916     -0.000984     -0.000834
      4.55975      3.16212      1.14611         0.000274     -0.000499     -0.000034
     -0.81207      5.62993      4.53890         0.000139      0.000046      0.000556
      2.85661      1.09371      3.86092        -0.000526      0.000760      0.000059
      2.31856      1.00476      0.73493        -0.000926      0.000315      0.000228
      2.13068      4.59269      5.14559         0.000926     -0.000315     -0.000228
      1.59263      4.50374      2.01960         0.000526     -0.000760     -0.000059
      5.26132     -0.03248      1.34162        -0.000139     -0.000046     -0.000556
     -0.11050      2.43533      4.73441        -0.000274      0.000499      0.000034
      0.80189      1.94008      2.44582        -0.001009     -0.000981     -0.000672
      3.64736      3.65737      3.43470         0.001009      0.000981      0.000672
      0.17270      4.98723      0.24430        -0.001957     -0.001328      0.000023
      4.27655      0.61022      5.63622         0.001957      0.001328     -0.000023
 -----------------------------------------------------------------------------------
    total drift:                               -0.000000     -0.000000     -0.000000
```

The levels, in eV, are:

```
on the mesh  k = 0.3333 -0.3333 0.3333  highest filled 3.1645  lowest empty 7.8101
on the mesh  k = 0.0000 0.0000 0.0000  highest filled 3.1426  lowest empty 7.3882
```

The gap is 7.3882 − 3.1645 = 4.2237 eV.

Step 4:

```
point 1
DAV:  11    -0.296113278212E+03   -0.14799E-06   -0.14060E-06  1832   0.801E-03
   1 F= -.29611328E+03 E0= -.29611328E+03  d E =-.515022E-36
  in kB      -6.59017  -131.67495    -1.48277    27.78393    -0.52368    -0.51833
  largest force 36.3 meV/Å
point 2
DAV:   9    -0.296113672729E+03    0.41439E-06   -0.58536E-07  1464   0.998E-03
   1 F= -.29611367E+03 E0= -.29611367E+03  d E =-.247822E-27
  in kB      -6.59396  -132.32291    -1.55833    27.22224     0.17409    -0.11954
  largest force 23.2 meV/Å
point 3
DAV:   6    -0.296113852120E+03   -0.91484E-07   -0.57497E-06  2560   0.165E-02
   1 F= -.29611385E+03 E0= -.29611385E+03  d E =-.181815E-25
  in kB      -6.78811  -132.53789    -1.47341    27.01269     0.22068    -0.06576
  largest force 6.5 meV/Å
```

The last point's cell, positions and forces are:

```
  volume of cell :      220.98
      direct lattice vectors                 reciprocal lattice vectors
     5.718467465 -0.091332190 -0.041920306     0.175457298  0.034175952  0.005378882
    -1.253306619  6.457297571 -0.145475767     0.002607441  0.155738632  0.016379124
    -0.061415736 -0.631953944  6.018623558     0.001285102  0.004002387  0.166584310

 POSITION                                       TOTAL-FORCE (eV/Angst)
 -----------------------------------------------------------------------------------
      3.47497      0.25012      2.20996         0.000877      0.000314      0.002097
      0.92878      5.48390      3.62127        -0.000877     -0.000314     -0.002097
      3.00842      4.69607      0.75313        -0.004093      0.000090     -0.002781
      1.39532      1.03794      5.07810         0.004093     -0.000090      0.002781
      4.49449      3.28743      1.13080        -0.000657      0.000002      0.000140
     -0.83910      5.75232      4.49882        -0.000546     -0.002915      0.001631
      2.84168      1.09290      3.83132        -0.001573      0.001050     -0.000049
      2.32188      0.99242      0.73374        -0.001201      0.001228      0.000331
      2.08187      4.74159      5.09749         0.001201     -0.001228     -0.000331
      1.56206      4.64111      1.99991         0.001573     -0.001050      0.000049
      5.24285     -0.01831      1.33240         0.000546      0.002915     -0.001631
     -0.09074      2.44658      4.70042         0.000657     -0.000002     -0.000140
      0.80318      2.01132      2.39954        -0.001424      0.000260      0.000235
      3.60057      3.72269      3.43169         0.001424     -0.000260     -0.000235
      0.13984      5.14121      0.24858        -0.000889     -0.004941      0.004071
      4.26390      0.59280      5.58265         0.000889      0.004941     -0.004071
 -----------------------------------------------------------------------------------
    total drift:                               -0.000000     -0.000000     -0.000000
```

The levels, in eV, are:

```
on the mesh  k = 0.3333 -0.3333 0.3333  highest filled 3.1015  lowest empty 7.6751
on the mesh  k = 0.0000 0.0000 0.0000  highest filled 3.0325  lowest empty 7.1867
```

The gap is 7.1867 − 3.1015 = 4.0852 eV.

Step 5:

```
point 1
DAV:  11    -0.295444311620E+03   -0.42176E-06   -0.12876E-06  1864   0.692E-03
   1 F= -.29544431E+03 E0= -.29544431E+03  d E =-.312261E-35
  in kB     -27.61860  -178.08228   -19.31833    38.76886     3.22438     0.41285
  largest force 265.7 meV/Å
point 2
DAV:  13    -0.295506951545E+03    0.10060E-06   -0.37301E-07  1600   0.557E-03
   1 F= -.29550695E+03 E0= -.29550695E+03  d E =-.168046E-26
  in kB      -2.54367  -139.92245     2.32091    33.21066    -1.66003     1.61195
  largest force 143.5 meV/Å
point 3
DAV:  10    -0.295512748887E+03   -0.12963E-06   -0.11827E-06  1752   0.770E-03
   1 F= -.29551275E+03 E0= -.29551275E+03  d E =-.188221E-18
  in kB      -5.62405  -143.87067     1.55598    28.78691     0.75184    -0.12502
  largest force 48.8 meV/Å
point 4
DAV:  10    -0.295516946937E+03    0.27516E-06   -0.30833E-06  2280   0.112E-02
   1 F= -.29551695E+03 E0= -.29551695E+03  d E =-.322045E-22
  in kB      -6.70139  -139.27680    -0.82910    28.21511     0.20622    -0.07544
  largest force 38.0 meV/Å
point 5
DAV:  11    -0.295524096634E+03   -0.33722E-06   -0.25206E-06  2072   0.152E-02
   1 F= -.29552410E+03 E0= -.29552410E+03  d E =-.503942E-42
  in kB      -4.52151  -116.29855    -1.73574    27.05299    -2.23572     0.71771
  largest force 196.6 meV/Å
point 6
DAV:  11    -0.295533454810E+03   -0.51553E-06   -0.51146E-06  2640   0.188E-02
   1 F= -.29553345E+03 E0= -.29553345E+03  d E =-.264620E-26
  in kB      -1.32151   -93.28933    -2.53469    22.24428    -2.89952     2.08926
  largest force 185.5 meV/Å
point 7
DAV:  13    -0.295541369036E+03    0.48132E-07   -0.66373E-07  1560   0.958E-03
   1 F= -.29554137E+03 E0= -.29554137E+03  d E =-.125576E-10
  in kB      -4.73251   -70.58336    -7.10614    15.54190    -2.26554     3.18563
  largest force 126.6 meV/Å
point 8
DAV:  11    -0.295544874104E+03   -0.26331E-06   -0.79990E-07  1640   0.983E-03
   1 F= -.29554487E+03 E0= -.29554487E+03  d E =-.224314E-33
  in kB      -3.02738   -72.17733    -1.03674     9.59680     1.17695     0.91138
  largest force 156.0 meV/Å
point 9
DAV:  11    -0.295548345167E+03    0.27485E-06   -0.10058E-06  1600   0.759E-03
   1 F= -.29554835E+03 E0= -.29554835E+03  d E =-.299075E-29
  in kB      -7.12647   -75.93569    -1.34069    14.63849    -1.05147    -0.91307
  largest force 69.1 meV/Å
point 10
DAV:  11    -0.295546364751E+03   -0.71084E-06   -0.27450E-06  2032   0.111E-02
   1 F= -.29554636E+03 E0= -.29554636E+03  d E =-.780922E-11
  in kB      -0.34887   -54.65390    -2.75175    14.43463    -3.59709    -0.31837
  largest force 208.9 meV/Å
point 11
DAV:  13    -0.295551987767E+03   -0.12122E-06   -0.94239E-07  1664   0.539E-03
   1 F= -.29555199E+03 E0= -.29555199E+03  d E =-.684624E-32
  in kB      -4.50164   -76.09026    -1.73198    14.02957    -1.57297     0.54527
  largest force 40.6 meV/Å
point 12
DAV:   9    -0.295555004167E+03    0.21402E-06   -0.57095E-06  2520   0.187E-02
   1 F= -.29555500E+03 E0= -.29555500E+03  d E =-.186000E-37
  in kB      -2.81624   -65.95469    -1.42473    12.79096    -1.00715     0.37083
  largest force 40.7 meV/Å
point 13
DAV:  10    -0.295557132216E+03    0.27329E-06   -0.46961E-06  2320   0.207E-02
   1 F= -.29555713E+03 E0= -.29555713E+03  d E =-.295258E-11
  in kB      -3.45727   -53.87551    -2.91859    10.88524    -1.17019     0.02228
  largest force 79.7 meV/Å
point 14
DAV:   9    -0.295560319192E+03   -0.54356E-06   -0.33100E-06  2232   0.103E-02
   1 F= -.29556032E+03 E0= -.29556032E+03  d E =-.141496E-11
  in kB      -2.86206   -50.29085    -2.73822     9.72318    -1.14333     0.15935
  largest force 80.2 meV/Å
point 15
DAV:  11    -0.295566338269E+03    0.12273E-06   -0.12665E-06  1712   0.847E-03
   1 F= -.29556634E+03 E0= -.29556634E+03  d E =-.131825E-13
  in kB      -1.85785   -47.58408    -0.13032     8.89578    -1.58973     0.50421
  largest force 100.2 meV/Å
point 16
DAV:  13    -0.295572269685E+03    0.28839E-06   -0.13721E-06  1560   0.159E-02
   1 F= -.29557227E+03 E0= -.29557227E+03  d E =-.109928E-20
  in kB      -2.71546   -34.16472     0.56833     7.81616    -0.43076     0.07062
  largest force 196.7 meV/Å
point 17
DAV:  13    -0.295585956338E+03    0.73755E-07   -0.63705E-07  1456   0.732E-03
   1 F= -.29558596E+03 E0= -.29558596E+03  d E =-.266315E-35
  in kB      -4.68816   -21.58635    -2.66665     4.83765     1.81779    -0.89079
  largest force 245.7 meV/Å
point 18
DAV:  12    -0.295566357838E+03    0.29873E-06   -0.10214E-06  1656   0.836E-03
   1 F= -.29556636E+03 E0= -.29556636E+03  d E =-.205321E-30
  in kB       3.01894   -24.90943     1.63168     1.76388     2.06285     0.37768
  largest force 305.8 meV/Å
point 19
DAV:  11    -0.295585955115E+03    0.32274E-07   -0.70909E-06  2768   0.220E-02
   1 F= -.29558596E+03 E0= -.29558596E+03  d E =-.436381E-32
  in kB      -4.74207   -21.64097    -2.69166     4.82641     1.82320    -0.90320
  largest force 246.0 meV/Å
```

The last point's cell, positions and forces are:

```
  volume of cell :      234.54
      direct lattice vectors                 reciprocal lattice vectors
     5.779597840  0.127122253  0.090086562     0.172458773  0.025954318 -0.000463146
    -1.008414790  6.704843119  0.236761274    -0.003375150  0.148385918  0.007147073
     0.059625975 -0.288725591  6.022613522    -0.002446963 -0.006221580  0.165766834

 POSITION                                       TOTAL-FORCE (eV/Angst)
 -----------------------------------------------------------------------------------
      3.67144      1.06215      2.17689        -0.045115      0.107125      0.178813
      1.15937      5.48109      4.17257         0.045115     -0.107125     -0.178813
      3.20800      4.79621      1.17682         0.024540     -0.020950      0.084081
      1.62281      1.74703      5.17264        -0.024540      0.020950     -0.084081
      4.90812      4.18096      1.72937        -0.103236      0.197552     -0.104110
     -0.53557      5.85934      4.94458        -0.028390      0.104176      0.101481
      2.96219      1.67535      3.82670         0.026901     -0.139666      0.007339
      2.48039      1.30271      0.71166        -0.016115     -0.124497     -0.057122
      2.35041      5.24053      5.63780         0.016115      0.124497      0.057122
      1.86862      4.86789      2.52276        -0.026901      0.139666     -0.007339
      5.36637      0.68390      1.40488         0.028390     -0.104176     -0.101481
     -0.07731      2.36228      4.62009         0.103236     -0.197552      0.104110
      0.92333      2.46431      2.36705         0.028080     -0.027007     -0.024652
      3.90748      4.07893      3.98241        -0.028080      0.027007      0.024652
      0.37739      5.80385      1.01963         0.085454     -0.053991      0.045714
      4.45342      0.73939      5.32983        -0.085454      0.053991     -0.045714
 -----------------------------------------------------------------------------------
    total drift:                               -0.000000     -0.000000     -0.000000
```

The levels, in eV, are:

```
on the mesh  k = -0.3333 0.3333 0.3333  highest filled 2.2766  lowest empty 7.1206
on the mesh  k = 0.0000 0.0000 0.0000  highest filled 2.1643  lowest empty 6.0936
```

The gap is 6.0936 − 2.2766 = 3.8170 eV.

The table follows the longest of each kind of bond that the unstrained crystal has, which are the contacts within 1.2 times an atom's nearest distance and under 1 Å longer than the sum of the covalent radii, or else under 1.1 times that sum, counting only a cation's distances to anions. Together, the steps are:

| strain (%) | stress (GPa) | energy (meV/atom) | volume (Å³/atom) | space group | gap on the mesh (eV) | longest Li–O (Å) | longest Sr–O (Å) | longest Th–O (Å) |
| --- | --- | --- | --- | --- | --- | --- | --- | --- |
| 0.00 | -0.037 | 0.00 | 12.869 | P-1 | 4.549 | 2.080 | 2.951 | 2.430 |
| 3.00 | 3.291 | 3.93 | 13.111 | P-1 | 4.432 | 2.094 | 3.123 | 2.445 |
| 6.10 | 6.752 | 16.22 | 13.348 | P-1 | 4.332 | 2.102 | 3.298 | 2.467 |
| 9.29 | 10.344 | 37.61 | 13.577 | P-1 | 4.224 | 2.133 | 3.433 | 2.510 |
| 12.58 | 13.639 | 68.19 | 13.811 | P-1 | 4.085 | 2.170 | 3.545 | 2.596 |
| 15.88 | 2.125 | 101.18 | 14.659 | P-1 | 3.817 | 3.008 | 4.079 | 4.009 |

At step 5 the atoms were still moving when the relaxation stopped, with a force of 246 meV/Å, so that row is no relaxed state. In the relaxed steps the other five stresses stay within 0.017 GPa of the unstrained cell's. The first step's rise in stress over its strain is 111.0 GPa, where the elastic tensor, calculated separately, gives 114.6 for a very small one. The work of a step is the mean of stress times volume at its two ends, times its logarithmic strain, summed over the components. Up to step 4 that comes to 68.0 meV per atom, against a rise in energy of 68.2.

The stress was at its highest in the last relaxed step, and the next step did not settle, so that stress, 13.64 GPa at a strain of 12.6%, is only a lower bound on this path's strength.

### The pull along [1 0 0]

In Cartesian axes the pull is along (1.00, 0.00, 0.00). Each step adds a strain of 3% to the last cell. At step 4 the stress fell when the relaxation started from the guess, so that run is set aside, and from that step on the listings are of runs without one.

Step 1:

```
point 1
DAV:  11    -0.297116282810E+03   -0.22766E-06   -0.37896E-06  2192   0.769E-03
   1 F= -.29711628E+03 E0= -.29711628E+03  d E =-.217448E-17
  in kB     -47.43577    -1.22910    -0.81278    -2.27928     0.22135     1.30513
  largest force 121.2 meV/Å
point 2
DAV:   9    -0.297118025344E+03    0.51426E-07   -0.67540E-07  1472   0.121E-02
   1 F= -.29711803E+03 E0= -.29711803E+03  d E =-.166780E-17
  in kB     -46.65935    -1.51783    -1.56623     0.17573    -0.02872    -0.24850
  largest force 43.1 meV/Å
point 3
DAV:   7    -0.297118191540E+03   -0.52719E-06   -0.48281E-06  2480   0.224E-02
   1 F= -.29711819E+03 E0= -.29711819E+03  d E =-.304672E-17
  in kB     -46.77422    -1.55215    -1.48588     0.03773     0.06939    -0.05852
  largest force 6.0 meV/Å
```

The last point's cell, positions and forces are:

```
  volume of cell :      208.27
      direct lattice vectors                 reciprocal lattice vectors
     5.982098811 -0.042493715 -0.010648432     0.167435177  0.037137038  0.003350907
    -1.257766299  5.670670419  0.000721632     0.001275527  0.176627415  0.011717412
    -0.032637710 -0.407707363  6.149304173     0.000289789  0.000043581  0.162624453

 POSITION                                       TOTAL-FORCE (eV/Angst)
 -----------------------------------------------------------------------------------
      3.58726      0.37698      2.24124        -0.000553     -0.004998      0.002230
      1.10444      4.84349      3.89814         0.000553      0.004998     -0.002230
      3.13622      3.90114      0.87865         0.001256      0.005831      0.000842
      1.55548      1.31933      5.26073        -0.001256     -0.005831     -0.000842
      4.84895      2.74688      1.29680         0.000107      0.000332      0.000401
      0.48264     -0.30910      4.73423        -0.000861     -0.000131      0.000442
      3.05673      1.12913      3.93969         0.000476      0.000657      0.000533
      2.39239      1.05534      0.74838        -0.000347      0.000309     -0.000397
      2.29930      4.16512      5.39100         0.000347     -0.000309      0.000397
      1.63497      4.09134      2.19969        -0.000476     -0.000657     -0.000533
      4.20906      5.52957      1.40515         0.000861      0.000131     -0.000442
     -0.15726      2.47359      4.84258        -0.000107     -0.000332     -0.000401
      0.80273      1.68157      2.63976        -0.000565     -0.000340     -0.000306
      3.88896      3.53889      3.49962         0.000565      0.000340      0.000306
      0.20044      4.52886      0.38943        -0.003314     -0.000500      0.000917
      4.49126      0.69161      5.74995         0.003314      0.000500     -0.000917
 -----------------------------------------------------------------------------------
    total drift:                                0.000000     -0.000000      0.000000
```

The levels, in eV, are:

```
on the mesh  k = 0.0000 0.0000 0.3333  highest filled 3.4710  lowest empty 8.3845
on the mesh  k = 0.0000 0.0000 0.0000  highest filled 3.4708  lowest empty 7.9660
```

The gap is 7.9660 − 3.4710 = 4.4950 eV.

Step 2:

```
point 1
DAV:  11    -0.296873479683E+03   -0.21333E-06   -0.32426E-06  2080   0.803E-03
   1 F= -.29687348E+03 E0= -.29687348E+03  d E =-.469297E-16
  in kB     -83.16467    -0.91189    -0.68109    -0.86424    -0.18378     0.36695
  largest force 30.2 meV/Å
point 2
DAV:   9    -0.296874727381E+03   -0.40441E-06   -0.64726E-07  1544   0.115E-02
   1 F= -.29687473E+03 E0= -.29687473E+03  d E =-.208257E-13
  in kB     -80.57737    -1.72900    -1.44917    -0.18648     0.07168    -0.10615
  largest force 23.5 meV/Å
point 3
DAV:  10    -0.296874832150E+03    0.12834E-06   -0.31097E-07  1280   0.426E-03
   1 F= -.29687483E+03 E0= -.29687483E+03  d E =-.597584E-12
  in kB     -81.07611    -1.45624    -1.46937     0.09108     0.17083    -0.07233
  largest force 9.9 meV/Å
```

The last point's cell, positions and forces are:

```
  volume of cell :      210.27
      direct lattice vectors                 reciprocal lattice vectors
     6.162126081 -0.110327461 -0.017870864     0.162998242  0.039457828  0.003493850
    -1.358328082  5.610059491  0.012687419     0.003238256  0.179009359  0.011465106
    -0.036386392 -0.390577519  6.108522431     0.000470136 -0.000256367  0.163692118

 POSITION                                       TOTAL-FORCE (eV/Angst)
 -----------------------------------------------------------------------------------
      3.65113      0.36067      2.22700         0.000291      0.001947     -0.001275
      1.11628      4.74849      3.87634        -0.000291     -0.001947      0.001275
      3.11912      3.77169      0.85133        -0.008554     -0.002373     -0.004463
      1.64829      1.33746      5.25201         0.008554      0.002373      0.004463
      5.00357      2.62026      1.30454        -0.001735      0.001134     -0.000429
      0.48641     -0.26280      4.71076         0.001098      0.000828     -0.000208
      3.14300      1.09027      3.93009        -0.001266      0.000639      0.000720
      2.48018      1.03837      0.75518        -0.001714      0.000943     -0.001830
      2.28723      4.07078      5.34816         0.001714     -0.000943      0.001830
      1.62441      4.01888      2.17325         0.001266     -0.000639     -0.000720
      4.28100      5.37195      1.39258        -0.001098     -0.000828      0.000208
     -0.23616      2.48889      4.79880         0.001735     -0.001134      0.000429
      0.79670      1.64397      2.65333         0.000618      0.000430     -0.000154
      3.97071      3.46518      3.45001        -0.000618     -0.000430      0.000154
      0.14023      4.48582      0.39617        -0.000537      0.001241      0.002100
      4.62718      0.62333      5.70717         0.000537     -0.001241     -0.002100
 -----------------------------------------------------------------------------------
    total drift:                                0.000000     -0.000000     -0.000000
```

The levels, in eV, are:

```
on the mesh  k = 0.0000 0.0000 0.3333  highest filled 3.3905  lowest empty 8.2545
on the mesh  k = 0.0000 0.0000 0.0000  highest filled 3.3805  lowest empty 7.8347
```

The gap is 7.8347 − 3.3905 = 4.4442 eV.

Step 3:

```
point 1
DAV:  10    -0.296548591751E+03    0.50044E-06   -0.43404E-07  1728   0.787E-03
   1 F= -.29654859E+03 E0= -.29654859E+03  d E =-.137829E-22
  in kB     -89.96584    -1.88978    -1.21930    -1.13295     0.24877     0.11109
  largest force 39.9 meV/Å
point 2
DAV:  12    -0.296551364307E+03    0.11524E-06   -0.19580E-06  1776   0.736E-03
   1 F= -.29655136E+03 E0= -.29655136E+03  d E =-.857197E-30
  in kB     -82.00998    -0.54128    -1.24049    -0.03003     0.26003    -0.08365
  largest force 39.9 meV/Å
point 3
DAV:   9    -0.296552369033E+03   -0.73747E-06   -0.13354E-06  1688   0.956E-03
   1 F= -.29655237E+03 E0= -.29655237E+03  d E =-.159248E-30
  in kB     -80.52123    -1.12332    -1.34729     0.19615     0.39888    -0.11366
  largest force 37.8 meV/Å
point 4
DAV:  10    -0.296552362937E+03    0.35623E-06   -0.12159E-06  1648   0.889E-03
   1 F= -.29655236E+03 E0= -.29655236E+03  d E =-.120095E-26
  in kB     -83.43043    -2.40289    -1.35299     0.24449     0.11712     0.06142
  largest force 28.1 meV/Å
point 5
DAV:  10    -0.296552763911E+03   -0.64944E-06   -0.26254E-06  1832   0.698E-03
   1 F= -.29655276E+03 E0= -.29655276E+03  d E =-.413980E-28
  in kB     -82.47087    -1.33089    -1.37163     0.03865     0.04074     0.05776
  largest force 9.1 meV/Å
```

The last point's cell, positions and forces are:

```
  volume of cell :      210.39
      direct lattice vectors                 reciprocal lattice vectors
     6.349709913 -0.240464868 -0.025461564     0.159167025  0.044004215  0.003258573
    -1.517279257  5.483429872  0.063462039     0.007014990  0.184194675  0.009850265
    -0.035083700 -0.325041917  6.103094752     0.000591086 -0.001731737  0.163762467

 POSITION                                       TOTAL-FORCE (eV/Angst)
 -----------------------------------------------------------------------------------
      3.66737      0.36311      2.22615         0.000470      0.001609      0.000183
      1.12998      4.55482      3.91494        -0.000470     -0.001609     -0.000183
      2.97443      3.43996      0.87698        -0.005891      0.005857     -0.003743
      1.82291      1.47796      5.26412         0.005891     -0.005857      0.003743
      5.20248      2.35196      1.35825        -0.000434     -0.000252      0.000042
      0.44317     -0.12744      4.72766         0.000243      0.000002      0.000925
      3.24467      1.00550      3.95434        -0.000766      0.000361     -0.000130
      2.57124      1.06521      0.76532         0.000822      0.000021      0.000161
      2.22610      3.85271      5.37577        -0.000822     -0.000021     -0.000161
      1.55268      3.91242      2.18676         0.000766     -0.000361      0.000130
      4.35418      5.04536      1.41344        -0.000243     -0.000002     -0.000925
     -0.40514      2.56597      4.78285         0.000434      0.000252     -0.000042
      0.74570      1.58502      2.71799        -0.000448      0.000024     -0.000023
      4.05165      3.33290      3.42310         0.000448     -0.000024      0.000023
      0.01212      4.40262      0.43309        -0.002530      0.000068      0.000634
      4.78523      0.51530      5.70800         0.002530     -0.000068     -0.000634
 -----------------------------------------------------------------------------------
    total drift:                                0.000000     -0.000000     -0.000000
```

The levels, in eV, are:

```
on the mesh  k = 0.0000 0.0000 0.3333  highest filled 3.2925  lowest empty 8.2190
on the mesh  k = 0.0000 0.0000 0.0000  highest filled 3.2641  lowest empty 7.8391
```

The gap is 7.8391 − 3.2925 = 4.5466 eV.

Step 4:

```
point 1
DAV:  10    -0.296121135915E+03   -0.29365E-06   -0.78715E-07  1696   0.769E-03
   1 F= -.29612114E+03 E0= -.29612114E+03  d E =-.767665E-19
  in kB    -137.78196   -23.31520   -21.64628    -8.47746    -0.07459    -5.39584
  largest force 238.3 meV/Å
point 2
DAV:  13    -0.296233490140E+03   -0.18061E-06   -0.37467E-07  1456   0.780E-03
   1 F= -.29623349E+03 E0= -.29623349E+03  d E =-.579789E-14
  in kB     -90.48283    -2.36788    -0.53094    -3.86634     1.19824     0.71671
  largest force 81.1 meV/Å
point 3
DAV:  12    -0.296225451280E+03   -0.46937E-06   -0.36999E-06  2072   0.958E-03
   1 F= -.29622545E+03 E0= -.29622545E+03  d E =-.368152E-15
  in kB     -71.76975     7.17152    -0.99862    -0.07644     1.68844    -0.82277
  largest force 145.9 meV/Å
point 4
DAV:  12    -0.296241187765E+03   -0.63682E-06   -0.46300E-07  1480   0.996E-03
   1 F= -.29624119E+03 E0= -.29624119E+03  d E =-.274749E-13
  in kB     -84.02337    -1.72418    -0.61718     0.69409     0.80287     0.57174
  largest force 75.3 meV/Å
point 5
DAV:  12    -0.296245671785E+03   -0.67404E-06   -0.59255E-07  1464   0.517E-03
   1 F= -.29624567E+03 E0= -.29624567E+03  d E =-.292331E-13
  in kB     -77.57635    -0.99590    -1.28190     0.44192     0.58313    -0.11494
  largest force 60.0 meV/Å
point 6
DAV:  12    -0.296246009395E+03    0.21592E-06   -0.53086E-07  1456   0.835E-03
   1 F= -.29624601E+03 E0= -.29624601E+03  d E =-.482461E-13
  in kB     -78.71862    -2.46460    -2.59175     0.98111     0.32391     0.15250
  largest force 40.3 meV/Å
point 7
DAV:  10    -0.296247088728E+03   -0.37661E-06   -0.25275E-07  1456   0.727E-03
   1 F= -.29624709E+03 E0= -.29624709E+03  d E =-.162331E-13
  in kB     -78.26584    -1.34505    -1.41842     0.57020     0.02178     0.19735
  largest force 25.9 meV/Å
point 8
DAV:   9    -0.296247204255E+03    0.35398E-06   -0.23751E-07  1384   0.488E-03
   1 F= -.29624720E+03 E0= -.29624720E+03  d E =-.185831E-13
  in kB     -78.64509    -1.18457    -1.14549     0.70834     0.11205    -0.04304
  largest force 14.9 meV/Å
point 9
DAV:   7    -0.296247292498E+03    0.23674E-07   -0.19223E-06  1720   0.197E-02
   1 F= -.29624729E+03 E0= -.29624729E+03  d E =-.211256E-13
  in kB     -78.60001    -1.43543    -1.40096     0.78976     0.16141     0.10408
  largest force 4.0 meV/Å
```

The last point's cell, positions and forces are:

```
  volume of cell :      212.43
      direct lattice vectors                 reciprocal lattice vectors
     6.545147907 -0.368617379 -0.047702058     0.155512415  0.047986724  0.003417414
    -1.673910995  5.417114911  0.106613947     0.010634643  0.187717329  0.008583318
    -0.048779114 -0.275836143  6.092978223     0.001031427 -0.002908958  0.163999916

 POSITION                                       TOTAL-FORCE (eV/Angst)
 -----------------------------------------------------------------------------------
      3.65629      0.36358      2.22282         0.002890     -0.002680     -0.000471
      1.16617      4.40909      3.92907        -0.002890      0.002680      0.000471
      2.84983      3.21228      0.90475        -0.002318      0.002116     -0.000961
      1.97263      1.56038      5.24714         0.002318     -0.002116      0.000961
      5.37058      2.15376      1.37490         0.001230     -0.000929      0.001782
      0.36031     -0.04778      4.73767         0.000402     -0.001715     -0.001473
      3.32868      0.91208      3.98333        -0.001559      0.001558      0.000830
      2.61886      1.07856      0.78645         0.000443      0.001801      0.001679
      2.20359      3.69410      5.36544        -0.000443     -0.001801     -0.001679
      1.49377      3.86059      2.16856         0.001559     -0.001558     -0.000830
      4.46215      4.82044      1.41422        -0.000402      0.001715      0.001473
     -0.54812      2.61890      4.77699        -0.001230      0.000929     -0.001782
      0.68654      1.56749      2.75585        -0.001285     -0.000408     -0.000144
      4.13592      3.20517      3.39604         0.001285      0.000408      0.000144
     -0.11087      4.37059      0.44784         0.000728     -0.001749      0.000346
      4.93333      0.40208      5.70405        -0.000728      0.001749     -0.000346
 -----------------------------------------------------------------------------------
    total drift:                               -0.000000      0.000000     -0.000000
```

The levels, in eV, are:

```
on the mesh  k = 0.0000 0.0000 0.3333  highest filled 3.2024  lowest empty 8.0880
on the mesh  k = 0.0000 0.0000 0.0000  highest filled 3.0951  lowest empty 7.6735
```

The gap is 7.6735 − 3.2024 = 4.4711 eV.

The table follows the longest of each kind of bond that the unstrained crystal has, which are the contacts within 1.2 times an atom's nearest distance and under 1 Å longer than the sum of the covalent radii, or else under 1.1 times that sum, counting only a cation's distances to anions. Together, the steps are:

| strain (%) | stress (GPa) | energy (meV/atom) | volume (Å³/atom) | space group | gap on the mesh (eV) | longest Li–O (Å) | longest Sr–O (Å) | longest Th–O (Å) |
| --- | --- | --- | --- | --- | --- | --- | --- | --- |
| 0.00 | -0.048 | 0.00 | 12.869 | P-1 | 4.549 | 2.080 | 2.951 | 2.430 |
| 3.00 | 4.496 | 5.42 | 13.017 | P-1 | 4.495 | 2.122 | 2.907 | 2.457 |
| 6.10 | 7.928 | 20.63 | 13.142 | P-1 | 4.444 | 2.254 | 2.822 | 2.471 |
| 9.33 | 8.067 | 40.76 | 13.149 | P-1 | 4.547 | 2.526 | 2.848 | 2.541 |
| 12.70 | 7.682 | 59.85 | 13.277 | P-1 | 4.471 | 2.812 | 2.986 | 2.670 |

In the relaxed steps the other five stresses stay within 0.085 GPa of the unstrained cell's. The first step's rise in stress over its strain is 151.4 GPa, where the elastic tensor, calculated separately, gives 161.4 for a very small one. The work of a step is the mean of stress times volume at its two ends, times its logarithmic strain, summed over the components. Up to step 3 that comes to 39.8 meV per atom, against a rise in energy of 40.8.

The highest stress is 8.07 GPa, at step 3, so the peak lies at a strain between 6.1 and 12.7%. If the curve bends downwards, no step rises by more than the one before it, so the peak is at most 2 × 7.928 − 4.496 = 11.36 GPa. The strength is then 8.07 to 11.36 GPa. At step 4 the bond that has stretched most in proportion, which need not be the longest, is Li–O, from 2.04 Å at rest to 2.81. By the last relaxed step a new bond has formed, Li–O, from 3.03 Å at rest to 2.15, so the structure is rearranging and not only stretching. A contact that was no bond at rest counts as a new one once it comes from beyond 1.25 to within 1.15 times its atom's nearest distance at rest, or from beyond 1.5 to within 1.2, if it is then under 1 Å longer than the sum of the covalent radii.

### The shear on (0 0 −1) along [1 0 0]

In Cartesian axes the plane's normal is (0.00, 0.00, -1.00), and the side that it faces slides along (1.00, 0.00, 0.00). Each step adds a strain of 4% to the last cell. Step 6, where the stress falls, started without a guess.

Step 1:

```
point 1
DAV:  11    -0.297141580337E+03   -0.36526E-06   -0.22465E-06  1896   0.664E-03
   1 F= -.29714158E+03 E0= -.29714158E+03  d E =-.253605E-37
  in kB      -2.84882    -1.80142    -0.04356    -2.94840     0.70386    24.63261
  largest force 92.1 meV/Å
point 2
DAV:   9    -0.297143202014E+03    0.99968E-07   -0.22691E-06  1792   0.140E-02
   1 F= -.29714320E+03 E0= -.29714320E+03  d E =-.245528E-33
  in kB      -1.15642    -1.38293    -1.45580     0.17498    -0.00680    23.85631
  largest force 17.6 meV/Å
point 3
DAV:   8    -0.297143293190E+03   -0.76386E-06   -0.88354E-07  1488   0.744E-03
   1 F= -.29714329E+03 E0= -.29714329E+03  d E =-.190534E-32
  in kB      -1.29739    -1.47394    -1.47109     0.08785     0.07675    24.08900
  largest force 11.8 meV/Å
point 4
DAV:   8    -0.297143306599E+03    0.14567E-06   -0.15686E-07  1160   0.387E-03
   1 F= -.29714331E+03 E0= -.29714331E+03  d E =-.329307E-32
  in kB      -1.37133    -1.49448    -1.39572    -0.07547     0.07693    23.99596
  largest force 2.4 meV/Å
```

The last point's cell, positions and forces are:

```
  volume of cell :      206.95
      direct lattice vectors                 reciprocal lattice vectors
     5.817944901  0.005584133 -0.000362505     0.171848769  0.035283258  0.010188962
    -1.178336694  5.751072290 -0.041305247    -0.000166147  0.173938977  0.012865424
    -0.272825500 -0.457894977  6.187161610     0.000008959  0.001163277  0.161711487

 POSITION                                       TOTAL-FORCE (eV/Angst)
 -----------------------------------------------------------------------------------
      3.42998      0.37132      2.26643        -0.000380      0.000599      0.000088
      0.93680      4.92744      3.87907         0.000380     -0.000599     -0.000088
      3.10260      4.04227      0.86824        -0.001655      0.000557     -0.000728
      1.26419      1.25649      5.27725         0.001655     -0.000557      0.000728
      4.68002      2.86717      1.27726         0.000066     -0.000056     -0.000005
     -0.91652      5.36949      4.72068         0.000111      0.000097     -0.000313
      2.78919      1.12611      3.95113        -0.000024     -0.000144     -0.000087
      2.29622      1.06547      0.75215        -0.000191      0.000050      0.000286
      2.07057      4.23329      5.39334         0.000191     -0.000050     -0.000286
      1.57759      4.17265      2.19437         0.000024      0.000144      0.000087
      5.28330     -0.07073      1.42482        -0.000111     -0.000097      0.000313
     -0.31324      2.43159      4.86823        -0.000066      0.000056      0.000005
      0.70240      1.72821      2.62397        -0.000042     -0.000990      0.001382
      3.66438      3.57055      3.52152         0.000042      0.000990     -0.001382
      0.23014      4.58963      0.34642         0.002048     -0.001137     -0.000658
      4.13664      0.70913      5.79907        -0.002048      0.001137      0.000658
 -----------------------------------------------------------------------------------
    total drift:                                0.000000      0.000000     -0.000000
```

The levels, in eV, are:

```
on the mesh  k = 0.0000 0.0000 0.3333  highest filled 3.5515  lowest empty 8.4521
on the mesh  k = 0.0000 0.0000 0.0000  highest filled 3.5471  lowest empty 8.0549
```

The gap is 8.0549 − 3.5515 = 4.5034 eV.

Step 2:

```
point 1
DAV:  11    -0.296962043092E+03   -0.33175E-06   -0.19156E-06  1816   0.712E-03
   1 F= -.29696204E+03 E0= -.29696204E+03  d E =-.171773E-23
  in kB      -1.77360    -1.06367    -0.47946    -0.90619     0.14161    46.18075
  largest force 31.7 meV/Å
point 2
DAV:   8    -0.296962492056E+03    0.57121E-06   -0.21415E-06  1872   0.758E-03
   1 F= -.29696249E+03 E0= -.29696249E+03  d E =-.220937E-22
  in kB      -1.18529    -1.41006    -1.47624    -0.00280     0.02669    45.97883
  largest force 10.6 meV/Å
point 3
DAV:   8    -0.296962533624E+03    0.13269E-06   -0.35604E-07  1456   0.493E-03
   1 F= -.29696253E+03 E0= -.29696253E+03  d E =-.236557E-22
  in kB      -1.33180    -1.49361    -1.47619    -0.01627     0.04537    45.71786
  largest force 3.1 meV/Å
```

The last point's cell, positions and forces are:

```
  volume of cell :      208.59
      direct lattice vectors                 reciprocal lattice vectors
     5.828082111  0.014257646 -0.000431846     0.171498751  0.034979137  0.017419336
    -1.170330760  5.787406765 -0.099213453    -0.000422027  0.172953980  0.014604343
    -0.521859315 -0.523962257  6.190016119     0.000005200  0.002774543  0.161785761

 POSITION                                       TOTAL-FORCE (eV/Angst)
 -----------------------------------------------------------------------------------
      3.35437      0.34392      2.27963        -0.000822     -0.001462      0.001139
      0.78152      4.93378      3.81074         0.000822      0.001462     -0.001139
      3.11715      4.10882      0.81561        -0.000048     -0.001605      0.002604
      1.01875      1.16889      5.27476         0.000048      0.001605     -0.002604
      4.65104      2.92355      1.23754         0.000245     -0.000018      0.000069
     -1.13122      5.31901      4.67376         0.000483     -0.000232     -0.000034
      2.59268      1.07934      3.95008         0.000566     -0.000560     -0.000406
      2.28835      1.05993      0.75838        -0.000244     -0.000239      0.000248
      1.84754      4.21778      5.33199         0.000244      0.000239     -0.000248
      1.54321      4.19836      2.14029        -0.000566      0.000560      0.000406
      5.26711     -0.04131      1.41661        -0.000483      0.000232      0.000034
     -0.51515      2.35415      4.85283        -0.000245      0.000018     -0.000069
      0.61576      1.76073      2.59755        -0.000942     -0.000598     -0.000028
      3.52013      3.51697      3.49282         0.000942      0.000598      0.000028
      0.23732      4.62139      0.28415        -0.001262     -0.001445      0.000458
      3.89857      0.65631      5.80622         0.001262      0.001445     -0.000458
 -----------------------------------------------------------------------------------
    total drift:                                0.000000      0.000000     -0.000000
```

The levels, in eV, are:

```
on the mesh  k = 0.0000 0.0000 0.3333  highest filled 3.5241  lowest empty 8.4102
on the mesh  k = 0.0000 0.0000 0.0000  highest filled 3.5132  lowest empty 7.9829
```

The gap is 7.9829 − 3.5241 = 4.4588 eV.

Step 3:

```
point 1
DAV:  11    -0.296676679450E+03   -0.24028E-06   -0.31318E-06  1944   0.741E-03
   1 F= -.29667668E+03 E0= -.29667668E+03  d E =-.493718E-17
  in kB      -1.27817    -0.43951    -1.15348    -0.59355    -0.03297    64.79518
  largest force 31.0 meV/Å
point 2
DAV:  10    -0.296678234608E+03    0.32816E-07   -0.61181E-07  1472   0.730E-03
   1 F= -.29667823E+03 E0= -.29667823E+03  d E =-.394593E-18
  in kB      -1.52418    -1.27750    -1.42804    -0.12893    -0.09452    63.32126
  largest force 10.0 meV/Å
point 3
DAV:   9    -0.296678361762E+03    0.76142E-06   -0.45945E-07  1552   0.110E-02
   1 F= -.29667836E+03 E0= -.29667836E+03  d E =-.133683E-19
  in kB      -1.05385    -1.75556    -1.66307    -0.23916     0.19069    62.22760
  largest force 18.3 meV/Å
point 4
DAV:   9    -0.296678497542E+03   -0.13102E-06   -0.21045E-07  1456   0.489E-03
   1 F= -.29667850E+03 E0= -.29667850E+03  d E =-.102112E-18
  in kB      -1.30148    -1.54343    -1.40914    -0.14632     0.12814    62.63026
  largest force 15.6 meV/Å
point 5
DAV:   8    -0.296678553597E+03    0.58785E-06   -0.33761E-07  1312   0.581E-03
   1 F= -.29667855E+03 E0= -.29667855E+03  d E =-.869961E-19
  in kB      -1.37119    -1.47048    -1.40464    -0.15944     0.12897    62.46688
  largest force 6.6 meV/Å
```

The last point's cell, positions and forces are:

```
  volume of cell :      210.46
      direct lattice vectors                 reciprocal lattice vectors
     5.839228937  0.029790983 -0.000696832     0.171081868  0.034612008  0.024855989
    -1.153413800  5.836722439 -0.188787317    -0.000874007  0.171715233  0.017279987
    -0.772396099 -0.626750109  6.189093841    -0.000007398  0.005241765  0.162104435

 POSITION                                       TOTAL-FORCE (eV/Angst)
 -----------------------------------------------------------------------------------
      3.29350      0.30166      2.30591         0.004584      0.004662      0.000311
      0.61992      4.93810      3.69370        -0.004584     -0.004662     -0.000311
      3.15168      4.20087      0.74631        -0.003054     -0.002535     -0.000837
      0.76174      1.03889      5.25330         0.003054      0.002535      0.000837
      4.63286      2.99655      1.18204        -0.000178      0.000154      0.000007
     -1.35152      5.23774      4.59400        -0.000010      0.000164      0.000773
      2.38762      1.00606      3.94702         0.000234     -0.000333      0.000122
      2.28817      1.05801      0.76617        -0.000234     -0.000671     -0.000165
      1.62525      4.18175      5.23344         0.000234      0.000671      0.000165
      1.52580      4.23371      2.05259        -0.000234      0.000333     -0.000122
      5.26493      0.00203      1.40561         0.000010     -0.000164     -0.000773
     -0.71944      2.24321      4.81757         0.000178     -0.000154     -0.000007
      0.54056      1.80940      2.55588        -0.000363     -0.001994     -0.000293
      3.37286      3.43037      3.44373         0.000363      0.001994      0.000293
      0.25822      4.66380      0.19172        -0.001018      0.000740      0.000178
      3.65520      0.57597      5.80789         0.001018     -0.000740     -0.000178
 -----------------------------------------------------------------------------------
    total drift:                                0.000000      0.000000      0.000000
```

The levels, in eV, are:

```
on the mesh  k = 0.0000 0.0000 0.3333  highest filled 3.4664  lowest empty 8.3709
on the mesh  k = 0.0000 0.0000 0.0000  highest filled 3.4518  lowest empty 7.9087
```

The gap is 7.9087 − 3.4664 = 4.4423 eV.

Step 4:

```
point 1
DAV:  11    -0.296310421085E+03   -0.92807E-07   -0.16630E-06  1912   0.586E-03
   1 F= -.29631042E+03 E0= -.29631042E+03  d E =-.112309E-21
  in kB      -1.73263    -0.37379    -1.45783    -0.65551     1.37858    74.99539
  largest force 38.4 meV/Å
point 2
DAV:   8    -0.296311686715E+03   -0.37561E-06   -0.28384E-06  2160   0.876E-03
   1 F= -.29631169E+03 E0= -.29631169E+03  d E =-.310307E-15
  in kB      -1.26419    -1.49364    -1.44578     0.15324     0.13677    75.13025
  largest force 6.6 meV/Å
```

The last point's cell, positions and forces are:

```
  volume of cell :      211.72
      direct lattice vectors                 reciprocal lattice vectors
     5.864188040  0.031494712 -0.001155393     0.170345613  0.034885150  0.032372232
    -1.149357875  5.872857934 -0.280717775    -0.000914727  0.171053670  0.020038807
    -1.024391768 -0.728994753  6.176025704    -0.000009709  0.007781398  0.162833301

 POSITION                                       TOTAL-FORCE (eV/Angst)
 -----------------------------------------------------------------------------------
      3.23650      0.25981      2.33847         0.003635     -0.003239      0.002271
      0.45394      4.91554      3.55568        -0.003635      0.003239     -0.002271
      3.17373      4.25357      0.65807         0.004950      0.001226      0.004148
      0.51671      0.92179      5.23608        -0.004950     -0.001226     -0.004148
      4.62450      3.03995      1.12686         0.001543      0.000511     -0.000263
     -1.59266      5.15632      4.49957         0.000836      0.000927      0.001631
      2.18747      0.92235      3.93821         0.000542      0.001226      0.001550
      2.29977      1.05547      0.78234        -0.000250     -0.000929     -0.001761
      1.39067      4.11989      5.11181         0.000250      0.000929      0.001761
      1.50297      4.25300      1.95594        -0.000542     -0.001226     -0.001550
      5.28310      0.01903      1.39459        -0.000836     -0.000927     -0.001631
     -0.93406      2.13541      4.76729        -0.001543     -0.000511      0.000263
      0.45456      1.84628      2.53490         0.000495     -0.001379     -0.003137
      3.23588      3.32908      3.35925        -0.000495      0.001379      0.003137
      0.26738      4.69837      0.09948        -0.001310      0.000009      0.002181
      3.42306      0.47699      5.79468         0.001310     -0.000009     -0.002181
 -----------------------------------------------------------------------------------
    total drift:                               -0.000000      0.000000      0.000000
```

The levels, in eV, are:

```
on the mesh  k = 0.0000 0.0000 0.3333  highest filled 3.4299  lowest empty 8.3567
on the mesh  k = 0.0000 0.0000 0.0000  highest filled 3.4152  lowest empty 7.8693
```

The gap is 7.8693 − 3.4299 = 4.4394 eV.

Step 5:

```
point 1
DAV:  11    -0.295887633660E+03    0.19602E-06   -0.38258E-06  2088   0.801E-03
   1 F= -.29588763E+03 E0= -.29588763E+03  d E =-.562193E-23
  in kB      -1.83606    -1.07890    -1.51079     0.14355    -1.44673    83.03367
  largest force 40.6 meV/Å
point 2
DAV:   9    -0.295888435590E+03    0.12031E-06   -0.37240E-07  1512   0.906E-03
   1 F= -.29588844E+03 E0= -.29588844E+03  d E =-.977789E-23
  in kB      -1.41200    -1.39119    -1.46489    -0.07880    -0.15834    82.54523
  largest force 7.8 meV/Å
```

The last point's cell, positions and forces are:

```
  volume of cell :      212.57
      direct lattice vectors                 reciprocal lattice vectors
     5.905561424  0.027022554 -0.001667205     0.169180353  0.035591118  0.040025366
    -1.150873346  5.896730206 -0.378911178    -0.000775564  0.170914770  0.023041978
    -1.279846707 -0.835248008  6.152406633    -0.000001920  0.010535853  0.163967965

 POSITION                                       TOTAL-FORCE (eV/Angst)
 -----------------------------------------------------------------------------------
      3.17853      0.21644      2.37379        -0.000817     -0.004182     -0.000061
      0.29631      4.87207      3.39804         0.000817      0.004182      0.000061
      3.20281      4.28683      0.56651         0.001228      0.002206      0.001901
      0.27204      0.80168      5.20532        -0.001228     -0.002206     -0.001901
      4.63348      3.06607      1.07326        -0.001590     -0.000435      0.000953
     -1.85095      5.06554      4.39126         0.000265      0.000131     -0.000786
      1.99154      0.82907      3.91957         0.001484     -0.000135      0.001269
      2.32663      1.05388      0.80079        -0.000049      0.000690      0.003606
      1.14822      4.03463      4.97103         0.000049     -0.000690     -0.003606
      1.48330      4.25943      1.85226        -0.001484      0.000135     -0.001269
      5.32579      0.02296      1.38057        -0.000265     -0.000131      0.000786
     -1.15864      2.02244      4.69857         0.001590      0.000435     -0.000953
      0.35531      1.87697      2.53629        -0.003463     -0.001187      0.003967
      3.11953      3.21154      3.23554         0.003463      0.001187     -0.003967
      0.27392      4.72565      0.00440        -0.002973     -0.001690     -0.007032
      3.20092      0.36285      5.76743         0.002973      0.001690      0.007032
 -----------------------------------------------------------------------------------
    total drift:                               -0.000000      0.000000      0.000000
```

The levels, in eV, are:

```
on the mesh  k = 0.0000 0.0000 0.3333  highest filled 3.3945  lowest empty 8.2869
on the mesh  k = 0.0000 0.0000 0.0000  highest filled 3.3857  lowest empty 7.8540
```

The gap is 7.8540 − 3.3945 = 4.4595 eV.

Step 6:

```
point 1
DAV:   9    -0.295378192366E+03   -0.13014E-06   -0.72620E-06  2568   0.181E-02
   1 F= -.29537819E+03 E0= -.29537819E+03  d E =-.177221E-22
  in kB       8.92144     5.23499    15.72691    -3.82272    -4.75863   110.13293
  largest force 247.3 meV/Å
point 2
DAV:  11    -0.295460492446E+03   -0.52866E-06   -0.60092E-06  2616   0.181E-02
   1 F= -.29546049E+03 E0= -.29546049E+03  d E =-.166255E-30
  in kB       0.56705    -1.05876    -1.18257    -0.57190    -2.76337    80.33713
  largest force 80.6 meV/Å
point 3
DAV:  11    -0.295481115503E+03    0.16120E-06   -0.31896E-06  2048   0.142E-02
   1 F= -.29548112E+03 E0= -.29548112E+03  d E =-.237090E-36
  in kB      -3.01999    -0.31397    -1.52939    -1.12058    -0.74587    71.04184
  largest force 93.9 meV/Å
point 4
DAV:  13    -0.295491594568E+03   -0.20973E-06   -0.44467E-07  1504   0.895E-03
   1 F= -.29549159E+03 E0= -.29549159E+03  d E =-.122303E-30
  in kB      -1.60637    -0.23008     0.58188    -1.97694     1.70046    63.27299
  largest force 105.9 meV/Å
point 5
DAV:  10    -0.295496715553E+03    0.52654E-06   -0.36515E-06  1944   0.842E-03
   1 F= -.29549672E+03 E0= -.29549672E+03  d E =-.120689E-30
  in kB      -0.74888    -2.44833    -3.03442    -1.96996    -0.10713    62.19427
  largest force 78.7 meV/Å
point 6
DAV:  11    -0.295500111833E+03   -0.49916E-06   -0.50754E-07  1456   0.102E-02
   1 F= -.29550011E+03 E0= -.29550011E+03  d E =-.377937E-29
  in kB      -0.51214    -2.10420    -2.14508    -1.70834     0.16102    60.44450
  largest force 45.2 meV/Å
point 7
DAV:  12    -0.295504633745E+03   -0.18553E-06   -0.24329E-06  1976   0.103E-02
   1 F= -.29550463E+03 E0= -.29550463E+03  d E =-.290878E-30
  in kB       4.43488    -0.33595     2.58634    -1.20758     2.82021    48.87457
  largest force 151.2 meV/Å
point 8
DAV:  11    -0.295518685275E+03   -0.33556E-06   -0.32058E-06  2056   0.129E-02
   1 F= -.29551869E+03 E0= -.29551869E+03  d E =-.152788E-31
  in kB       8.10203     1.39146     4.86602    -1.18028     2.63236    36.88690
  largest force 238.8 meV/Å
point 9
DAV:  12    -0.295522440484E+03    0.25006E-06   -0.23782E-06  1800   0.939E-03
   1 F= -.29552244E+03 E0= -.29552244E+03  d E =-.317951E-30
  in kB      -2.45533     2.86909     1.08274    -3.34234    -5.39851    25.95729
  largest force 265.6 meV/Å
point 10
DAV:  10    -0.295556149625E+03    0.23848E-06   -0.40410E-06  2256   0.146E-02
   1 F= -.29555615E+03 E0= -.29555615E+03  d E =-.581544E-24
  in kB      -5.37008     0.56801    -0.35294    -0.78303    -0.01413    24.15418
  largest force 119.0 meV/Å
point 11
DAV:  10    -0.295554312653E+03   -0.22569E-06   -0.11764E-06  1672   0.840E-03
   1 F= -.29555431E+03 E0= -.29555431E+03  d E =-.959069E-21
  in kB       0.68552    -6.62075    -5.76170    -1.01800     0.82510    29.05965
  largest force 192.5 meV/Å
point 12
DAV:  11    -0.295562162328E+03    0.12526E-07   -0.31252E-07  1456   0.728E-03
   1 F= -.29556216E+03 E0= -.29556216E+03  d E =-.420949E-24
  in kB      -2.21630     0.05592    -0.32482    -0.94131     0.28779    25.05944
  largest force 69.4 meV/Å
point 13
DAV:  10    -0.295564991278E+03    0.43286E-06   -0.16407E-06  1712   0.775E-03
   1 F= -.29556499E+03 E0= -.29556499E+03  d E =-.972260E-21
  in kB      -2.19716    -2.66089    -2.76083    -1.35127    -0.02774    27.23687
  largest force 61.7 meV/Å
point 14
DAV:  10    -0.295567037792E+03   -0.48300E-06   -0.62490E-07  1608   0.902E-03
   1 F= -.29556704E+03 E0= -.29556704E+03  d E =-.354792E-20
  in kB       0.07761    -2.90920    -2.66475    -1.17740     0.65615    24.14294
  largest force 60.7 meV/Å
point 15
DAV:  10    -0.295568921578E+03   -0.41849E-06   -0.65308E-06  2344   0.125E-02
   1 F= -.29556892E+03 E0= -.29556892E+03  d E =-.105185E-22
  in kB       0.94474    -1.04278    -1.11193    -0.89308     0.00620    24.21046
  largest force 57.6 meV/Å
point 16
DAV:  10    -0.295571700565E+03   -0.85729E-07   -0.57173E-07  1512   0.119E-02
   1 F= -.29557170E+03 E0= -.29557170E+03  d E =-.807715E-22
  in kB      -1.28835    -1.14340    -2.07867    -0.32877    -0.59760    21.94197
  largest force 45.5 meV/Å
point 17
DAV:   7    -0.295572207440E+03   -0.17381E-06   -0.63887E-06  2680   0.249E-02
   1 F= -.29557221E+03 E0= -.29557221E+03  d E =-.297112E-20
  in kB      -1.93968    -1.75328    -1.44172    -0.76172    -0.08261    21.19161
  largest force 19.4 meV/Å
```

The last point's cell, positions and forces are:

```
  volume of cell :      208.98
      direct lattice vectors                 reciprocal lattice vectors
     6.109843861 -0.153328118 -0.003129754     0.164799061  0.043929034  0.051432895
    -1.355290927  5.918580338 -0.712517690     0.004387857  0.174139997  0.034686493
    -1.553335978 -1.147454850  5.957177652     0.000611398  0.020851370  0.172040482

 POSITION                                       TOTAL-FORCE (eV/Angst)
 -----------------------------------------------------------------------------------
      3.80871     -0.23504      2.28689        -0.001649     -0.000482     -0.007586
     -0.60750      4.85284      2.95464         0.001649      0.000482      0.007586
      3.18240      4.05317      0.05594         0.002900     -0.000451      0.004950
      0.01881      0.56462      5.18559        -0.002900      0.000451     -0.004950
      4.77623      2.94034      0.91627         0.000384      0.003175     -0.001022
     -2.30279      4.78160      3.92822         0.007632     -0.004184     -0.005203
      1.57275      0.61633      3.96562         0.014961      0.000779      0.011396
      2.56780      0.90002      0.92011         0.007023      0.002247      0.017990
      0.63342      3.71778      4.32142        -0.007023     -0.002247     -0.017990
      1.62847      4.00146      1.27591        -0.014961     -0.000779     -0.011396
      5.50400     -0.16380      1.31331        -0.007632      0.004184      0.005203
     -1.57501      1.67745      4.32526        -0.000384     -0.003175      0.001022
      0.17119      1.96155      2.57407         0.005028      0.002360      0.001696
      3.03002      2.65624      2.66746        -0.005028     -0.002360     -0.001696
      0.13881      4.76436     -0.21198         0.014949      0.000367      0.002255
      3.06241     -0.14656      5.45351        -0.014949     -0.000367     -0.002255
 -----------------------------------------------------------------------------------
    total drift:                               -0.000000     -0.000000      0.000000
```

The levels, in eV, are:

```
on the mesh  k = 0.0000 0.0000 0.0000  highest filled 3.5416  lowest empty 7.9547
```

The gap is 7.9547 − 3.5416 = 4.4131 eV.

The table follows the longest of each kind of bond that the unstrained crystal has, which are the contacts within 1.2 times an atom's nearest distance and under 1 Å longer than the sum of the covalent radii, or else under 1.1 times that sum, counting only a cation's distances to anions. Together, the steps are:

| strain (%) | stress (GPa) | energy (meV/atom) | volume (Å³/atom) | space group | gap on the mesh (eV) | longest Li–O (Å) | longest Sr–O (Å) | longest Th–O (Å) |
| --- | --- | --- | --- | --- | --- | --- | --- | --- |
| 0.00 | 0.000 | 0.00 | 12.869 | P-1 | 4.549 | 2.080 | 2.951 | 2.430 |
| 4.01 | 2.400 | 3.85 | 12.934 | P-1 | 4.503 | 2.083 | 3.036 | 2.456 |
| 8.01 | 4.572 | 15.15 | 13.037 | P-1 | 4.459 | 2.133 | 3.168 | 2.485 |
| 12.03 | 6.247 | 32.90 | 13.154 | P-1 | 4.442 | 2.188 | 3.362 | 2.511 |
| 16.09 | 7.513 | 55.83 | 13.233 | P-1 | 4.439 | 2.267 | 3.524 | 2.524 |
| 20.20 | 8.255 | 82.28 | 13.286 | P-1 | 4.460 | 2.374 | 3.666 | 2.526 |
| 24.79 | 2.119 | 102.04 | 13.062 | P-1 | 4.413 | 2.923 | 3.889 | 2.527 |

In the relaxed steps the other five stresses stay within 0.072 GPa of the unstrained cell's. The first step's rise in stress over its strain is 59.9 GPa, where the elastic tensor, calculated separately, gives 61.8 for a very small one. The work of a step is the mean of stress times volume at its two ends, times its logarithmic strain, summed over the components. Up to step 5 that comes to 81.9 meV per atom, against a rise in energy of 82.3.

The highest stress is 8.25 GPa, at step 5, so the peak lies at a strain between 16.1 and 24.8%. If the curve bends downwards, no step rises by more than the one before it, so the peak is at most 2 × 8.255 − 7.513 = 9.00 GPa. The strength is then 8.25 to 9.00 GPa. At step 6 the bond that has stretched most in proportion, which need not be the longest, is Li–O, from 1.93 Å at rest to 2.92. By the last relaxed step a new bond has formed, Sr–O, from 4.07 Å at rest to 2.52, so the structure is rearranging and not only stretching. A contact that was no bond at rest counts as a new one once it comes from beyond 1.25 to within 1.15 times its atom's nearest distance at rest, or from beyond 1.5 to within 1.2, if it is then under 1 Å longer than the sum of the covalent radii.

### All the loads

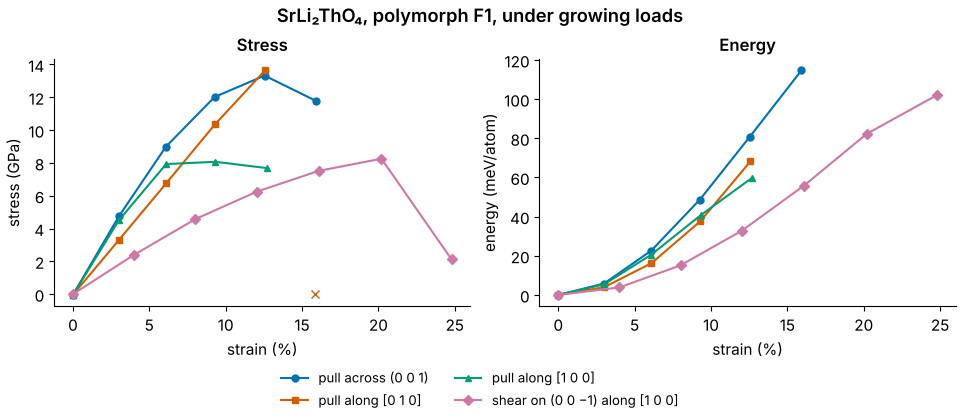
The stress (left) and the energy (right) of polymorph F1 along each load, with the other strains and the atoms relaxed at every step. A curve's peak, which lies near its highest point, is its ideal strength. A curve that ends without a peak gives only a lower bound on its strength. A cross at zero stress marks the strain of a further step, which isn't drawn since its atoms didn't settle.

In the pull along [0 1 0], the atoms were still moving when the last step stopped, with a force of 246 meV/Å. By then the volume had changed by +6.1% in that step, so the structure may have been changing into another. These strengths are for a perfect crystal at 0 K, with its symmetry kept, and along these loads alone. The weakest direction may be another, and vibrations and flaws would lower them all. Their ranges come from the steps' size alone, and leave out the k-mesh and the functional's error.

## The vibrations under pressure: polymorph F1 of SrLi2ThO4

The state of this polymorph that was run is F1-1.

The modes are from r²SCAN+rVV10, in our DFT code.

Pressure shortens bonds and usually raises their frequencies, and a mode that falls instead may point to a coming distortion. The elastic constants and the atoms' shifts under strain, from strained cells, gave the cell and the atoms for a small pressure of each sign. Each of those cells then had its force constants calculated as the relaxed one had, by displacements of 0.015 Å in r²SCAN+rVV10, in our DFT code.

### The squeezed cell

Its vectors, as rows in Å, are:

```
 5.7855  -0.0008   0.0041
-1.1779   5.6816   0.0145
-0.0193  -0.3912   6.1725
```

It returned this stress in GPa, positive in tension:

```
-1.1538   0.0067   0.0000
 0.0067  -1.1588   0.0024
 0.0000   0.0024  -1.1718
```

So its pressure is +1.1592 GPa from the relaxed cell's 0.0023, at a volume -1.20% from it. The largest force left on an atom is 5.0 meV/Å. Its displaced cells returned these forces in eV/Å, with the shifts in Å:

```
at rest
Li1 -0.00001 0.00045 0.00107
Li2 0.00001 -0.00045 -0.00107
Li3 -0.00090 -0.00198 0.00168
Li4 0.00090 0.00198 -0.00168
O1 -0.00065 -0.00121 -0.00183
O2 0.00012 -0.00378 0.00330
O3 -0.00012 0.00014 0.00196
O4 -0.00024 0.00079 0.00008
O5 0.00024 -0.00079 -0.00008
O6 0.00012 -0.00014 -0.00196
O7 -0.00012 0.00378 -0.00330
O8 0.00065 0.00121 0.00183
Sr1 0.00111 0.00185 -0.00362
Sr2 -0.00111 -0.00185 0.00362
Th1 0.00214 0.00134 -0.00071
Th2 -0.00214 -0.00134 0.00071

Li1 moved by 0.01500 0.00000 0.00001
Li1 -0.06989 0.00600 0.01808
Li2 0.00283 0.00639 -0.01107
Li3 -0.00396 -0.00671 -0.00020
Li4 0.00264 0.00183 -0.00168
O1 -0.00221 -0.00529 0.00211
O2 -0.00347 -0.00385 0.00262
O3 0.01512 -0.00068 0.00024
O4 0.00903 0.00022 -0.00537
O5 0.00240 -0.00075 0.00041
O6 0.00818 -0.00483 -0.00440
O7 0.00597 0.00140 0.00196
O8 -0.00077 0.00083 0.00202
Sr1 0.02900 -0.00092 -0.00505
Sr2 -0.00230 -0.00907 0.00806
Th1 0.02200 0.00990 0.00792
Th2 -0.01457 0.00553 -0.01566

Li1 moved by -0.01500 0.00000 -0.00001
Li1 0.06914 -0.00475 -0.01483
Li2 -0.00268 -0.00737 0.00904
Li3 0.00211 0.00278 0.00359
Li4 -0.00083 0.00214 -0.00167
O1 0.00098 0.00283 -0.00574
O2 0.00371 -0.00370 0.00389
O3 -0.01531 0.00102 0.00381
O4 -0.01002 0.00156 0.00507
O5 -0.00191 -0.00082 -0.00058
O6 -0.00814 0.00439 0.00046
O7 -0.00454 0.00570 -0.00926
O8 0.00206 0.00157 0.00160
Sr1 -0.02689 0.00500 -0.00209
Sr2 -0.00002 0.00527 -0.00081
Th1 -0.01766 -0.00740 -0.00954
Th2 0.01001 -0.00822 0.01707

Li1 moved by -0.00305 0.01469 0.00004
Li1 0.01974 -0.04704 -0.00589
Li2 0.00615 -0.00102 -0.00927
Li3 -0.00535 0.00783 0.00763
Li4 -0.00030 0.00275 -0.00143
O1 -0.00769 -0.01220 0.00306
O2 0.00060 -0.00126 0.00455
O3 -0.00720 0.01410 0.00871
O4 -0.00195 0.01282 0.00071
O5 0.00015 0.00078 -0.00101
O6 -0.00820 -0.00187 -0.00671
O7 0.00090 0.01448 -0.00711
O8 -0.00044 -0.00185 0.00185
Sr1 -0.00803 0.00555 -0.00205
Sr2 -0.00742 0.01750 0.00110
Th1 0.01053 0.00232 0.01078
Th2 0.00850 -0.01288 -0.00493

Li1 moved by 0.00305 -0.01469 -0.00004
Li1 -0.01907 0.04944 0.00764
Li2 -0.00616 0.00024 0.00711
Li3 0.00363 -0.01194 -0.00446
Li4 0.00210 0.00120 -0.00194
O1 0.00624 0.00973 -0.00658
O2 -0.00035 -0.00635 0.00203
O3 0.00681 -0.01364 -0.00422
O4 0.00117 -0.01110 -0.00086
O5 0.00034 -0.00237 0.00084
O6 0.00815 0.00025 0.00276
O7 -0.00087 -0.00711 0.00037
O8 0.00171 0.00430 0.00180
Sr1 0.01006 -0.00198 -0.00517
Sr2 0.00538 -0.02121 0.00641
Th1 -0.00625 0.00053 -0.01220
Th2 -0.01289 0.01002 0.00646

Li1 moved by -0.00005 -0.00095 0.01497
Li1 0.01693 -0.00050 -0.10392
Li2 -0.01060 -0.01108 0.00874
Li3 -0.00247 0.00266 0.00301
Li4 -0.00008 0.00214 0.00154
O1 0.00202 0.00157 -0.00070
O2 -0.00022 -0.00312 -0.00186
O3 -0.00934 0.00597 0.02271
O4 -0.00104 0.00137 0.00442
O5 0.00145 -0.00112 -0.00771
O6 0.00170 0.00037 0.01306
O7 0.00177 0.00347 0.00657
O8 -0.00031 0.00081 -0.00178
Sr1 -0.00032 0.00337 -0.01188
Sr2 0.00414 -0.00465 0.00315
Th1 0.00847 0.01148 0.00797
Th2 -0.01209 -0.01276 0.05670

Li1 moved by 0.00005 0.00095 -0.01497
Li1 -0.01583 -0.00013 0.10533
Li2 0.01037 0.00998 -0.01078
Li3 0.00070 -0.00667 0.00042
Li4 0.00186 0.00183 -0.00488
O1 -0.00332 -0.00400 -0.00306
O2 0.00041 -0.00443 0.00841
O3 0.00832 -0.00452 -0.01624
O4 -0.00015 0.00060 -0.00531
O5 -0.00094 -0.00036 0.00753
O6 -0.00148 -0.00062 -0.01697
O7 -0.00170 0.00400 -0.01341
O8 0.00157 0.00156 0.00543
Sr1 0.00261 0.00026 0.00455
Sr2 -0.00633 0.00087 0.00397
Th1 -0.00435 -0.00886 -0.00923
Th2 0.00824 0.01050 -0.05575

Li3 moved by 0.01500 0.00000 0.00001
Li1 -0.00303 -0.00477 -0.00086
Li2 0.00175 -0.00131 -0.00209
Li3 -0.09870 0.00838 -0.00611
Li4 0.00243 0.00384 -0.00001
O1 0.00490 -0.00252 -0.00014
O2 -0.00185 -0.00378 0.00388
O3 0.00168 0.00157 0.00290
O4 0.00089 -0.00184 -0.00124
O5 0.01469 -0.00016 0.00399
O6 0.00736 -0.00050 -0.00588
O7 0.00854 0.00557 -0.00127
O8 -0.00300 0.00065 0.00330
Sr1 0.00778 0.00581 -0.00422
Sr2 -0.00781 -0.00231 0.01309
Th1 0.07653 0.00283 0.00342
Th2 -0.01214 -0.01146 -0.00875

Li3 moved by -0.01500 0.00000 -0.00001
Li1 0.00304 0.00564 0.00299
Li2 -0.00172 0.00041 -0.00006
Li3 0.09708 -0.01267 0.00877
Li4 -0.00062 0.00011 -0.00336
O1 -0.00498 -0.00062 -0.00326
O2 0.00212 -0.00381 0.00279
O3 -0.00191 -0.00130 0.00101
O4 -0.00142 0.00335 0.00140
O5 -0.01442 -0.00123 -0.00452
O6 -0.00836 0.00042 0.00293
O7 -0.00835 0.00244 -0.00518
O8 0.00430 0.00181 0.00042
Sr1 -0.00555 -0.00215 -0.00299
Sr2 0.00543 -0.00137 -0.00595
Th1 -0.07239 0.00034 -0.00522
Th2 0.00775 0.00863 0.01023

Li3 moved by -0.00305 0.01469 0.00004
Li1 -0.00408 0.01050 0.00671
Li2 -0.00048 0.00046 -0.00066
Li3 0.02848 -0.06003 0.01195
Li4 0.00240 0.00337 0.00033
O1 -0.00040 0.00811 -0.00364
O2 -0.00033 -0.00470 0.00314
O3 0.00033 -0.00163 0.00172
O4 -0.00142 -0.01340 -0.00011
O5 -0.00342 0.00964 -0.00334
O6 -0.00031 0.01133 -0.00144
O7 -0.00424 0.01329 -0.00004
O8 0.00223 0.00203 0.00034
Sr1 0.00341 0.00514 -0.00601
Sr2 -0.00113 -0.00991 -0.00430
Th1 -0.01122 -0.01083 -0.00346
Th2 -0.00981 0.03663 -0.00120

Li3 moved by 0.00305 -0.01469 -0.00004
Li1 0.00400 -0.00946 -0.00434
Li2 0.00052 -0.00138 -0.00149
Li3 -0.03178 0.05504 -0.00850
Li4 -0.00064 0.00060 -0.00373
O1 0.00015 -0.01125 0.00019
O2 0.00057 -0.00281 0.00348
O3 -0.00055 0.00191 0.00220
O4 0.00112 0.01516 0.00031
O5 0.00376 -0.01099 0.00283
O6 0.00047 -0.01152 -0.00244
O7 0.00456 -0.00462 -0.00628
O8 -0.00095 0.00035 0.00334
Sr1 -0.00123 -0.00141 -0.00118
Sr2 -0.00117 0.00633 0.01141
Th1 0.01533 0.01321 0.00209
Th2 0.00584 -0.03915 0.00212

Li3 moved by -0.00005 -0.00095 0.01497
Li1 -0.00160 0.00567 0.00237
Li2 0.00000 -0.00024 0.00214
Li3 -0.00771 0.01018 -0.08835
Li4 0.00244 0.00427 -0.00095
O1 -0.00049 -0.00128 0.01156
O2 0.00090 -0.00360 0.00085
O3 -0.00012 0.00051 -0.00250
O4 -0.00188 0.00061 0.00513
O5 0.00385 -0.00334 0.02224
O6 -0.00015 -0.00123 0.01533
O7 0.00056 0.00393 0.01132
O8 0.00015 0.00098 0.00018
Sr1 -0.00019 -0.00079 -0.00079
Sr2 0.00765 -0.00567 0.04341
Th1 0.00612 0.00027 -0.01983
Th2 -0.00952 -0.01026 -0.00212

Li3 moved by 0.00005 0.00095 -0.01497
Li1 0.00156 -0.00474 -0.00029
Li2 0.00001 -0.00065 -0.00429
Li3 0.00776 -0.01518 0.09252
Li4 -0.00066 -0.00033 -0.00240
O1 -0.00066 -0.00124 -0.01521
O2 -0.00071 -0.00401 0.00571
O3 -0.00012 -0.00015 0.00641
O4 0.00140 0.00091 -0.00500
O5 -0.00453 0.00279 -0.02489
O6 -0.00058 0.00111 -0.01841
O7 -0.00079 0.00366 -0.01793
O8 0.00107 0.00147 0.00344
Sr1 0.00238 0.00448 -0.00651
Sr2 -0.00955 0.00189 -0.03569
Th1 -0.00182 0.00234 0.01872
Th2 0.00523 0.00765 0.00380

O1 moved by 0.01500 0.00000 0.00001
Li1 -0.00166 -0.00702 0.00327
Li2 -0.00140 -0.00184 -0.00212
Li3 0.00342 -0.00079 0.00171
Li4 -0.00275 0.00286 -0.00208
O1 -0.09876 -0.01237 0.01533
O2 -0.01139 0.00045 -0.00143
O3 0.00737 0.00229 0.00277
O4 0.02542 0.02319 0.00373
O5 0.01624 -0.00216 -0.00226
O6 0.02228 0.00264 0.00281
O7 -0.01066 -0.00724 -0.00367
O8 -0.00727 -0.00118 -0.01006
Sr1 0.00966 -0.00201 0.00337
Sr2 0.00659 -0.00160 0.00004
Th1 0.02382 0.00837 -0.00708
Th2 0.01912 -0.00356 -0.00431

O1 moved by -0.01500 0.00000 -0.00001
Li1 0.00153 0.00787 -0.00112
Li2 0.00143 0.00094 -0.00005
Li3 -0.00647 -0.00227 0.00140
Li4 0.00455 0.00112 -0.00125
O1 0.09722 0.00822 -0.01907
O2 0.01150 -0.00795 0.00799
O3 -0.00743 -0.00206 0.00128
O4 -0.02594 -0.02190 -0.00370
O5 -0.01570 0.00074 0.00201
O6 -0.02194 -0.00269 -0.00658
O7 0.01035 0.01475 -0.00292
O8 0.00834 0.00356 0.01370
Sr1 -0.00643 0.00520 -0.00992
Sr2 -0.00888 -0.00204 0.00739
Th1 -0.01860 -0.00434 0.00510
Th2 -0.02353 0.00085 0.00573

O1 moved by -0.00305 0.01469 0.00004
Li1 -0.00362 -0.00983 0.00258
Li2 -0.00006 -0.00330 -0.00143
Li3 -0.00334 0.00774 0.00213
Li4 0.00107 0.00251 -0.00180
O1 0.00904 -0.13469 -0.01662
O2 -0.01113 0.00955 -0.00082
O3 0.00516 -0.00264 0.00546
O4 0.01308 0.01643 0.00274
O5 0.01046 0.01355 -0.00636
O6 0.00345 -0.00082 0.00582
O7 -0.02082 0.07007 -0.00542
O8 -0.00016 -0.01654 0.00000
Sr1 -0.00296 0.01356 -0.00685
Sr2 -0.00519 0.00727 0.00964
Th1 0.00869 0.01775 -0.00291
Th2 -0.00365 0.00937 0.01385

O1 moved by 0.00305 -0.01469 -0.00004
Li1 0.00367 0.01070 -0.00048
Li2 0.00009 0.00243 -0.00070
Li3 0.00051 -0.01093 0.00097
Li4 0.00072 0.00142 -0.00157
O1 -0.01064 0.13173 0.01456
O2 0.01143 -0.01716 0.00736
O3 -0.00548 0.00301 -0.00170
O4 -0.01359 -0.01474 -0.00249
O5 -0.00987 -0.01518 0.00610
O6 -0.00324 0.00040 -0.00965
O7 0.02052 -0.06236 -0.00108
O8 0.00137 0.01902 0.00381
Sr1 0.00581 -0.01030 0.00008
Sr2 0.00282 -0.01089 -0.00192
Th1 -0.00324 -0.01359 0.00065
Th2 -0.00087 -0.01357 -0.01394

O1 moved by -0.00005 -0.00095 0.01497
Li1 0.00415 0.00695 0.00255
Li2 0.00025 -0.00017 -0.00463
Li3 0.00060 -0.00422 0.01493
Li4 0.00238 0.00071 -0.00341
O1 0.01731 -0.00412 -0.13282
O2 -0.00412 0.00022 0.01420
O3 0.00689 -0.00828 0.02254
O4 0.00409 -0.00406 -0.01051
O5 -0.00372 0.00695 0.01069
O6 -0.00041 0.00789 -0.01107
O7 0.00264 0.00251 -0.02256
O8 -0.01080 -0.00208 0.04060
Sr1 0.00198 0.00139 0.00091
Sr2 -0.00698 0.00168 0.00835
Th1 -0.00897 -0.01099 0.03717
Th2 -0.00528 0.00562 0.03306

O1 moved by 0.00005 0.00095 -0.01497
Li1 -0.00421 -0.00606 -0.00029
Li2 -0.00023 -0.00074 0.00249
Li3 -0.00257 0.00033 -0.01156
Li4 -0.00059 0.00327 -0.00003
O1 -0.01915 0.00233 0.12986
O2 0.00453 -0.00781 -0.00744
O3 -0.00718 0.00845 -0.01856
O4 -0.00453 0.00572 0.01076
O5 0.00392 -0.00857 -0.01062
O6 0.00060 -0.00816 0.00693
O7 -0.00285 0.00495 0.01592
O8 0.01263 0.00455 -0.03760
Sr1 0.00079 0.00203 -0.00763
Sr2 0.00408 -0.00475 0.00056
Th1 0.01411 0.01461 -0.03904
Th2 0.00065 -0.01014 -0.03375

O2 moved by 0.01500 0.00000 0.00001
Li1 -0.00361 0.00020 0.00074
Li2 0.00612 0.00131 0.00048
Li3 -0.00288 -0.00286 0.00241
Li4 0.00958 -0.00043 -0.00104
O1 -0.01202 -0.01501 -0.00701
O2 -0.12130 0.00013 0.00170
O3 0.02974 0.01146 0.00688
O4 0.02345 0.00968 0.00471
O5 0.02911 0.00594 -0.00265
O6 0.00990 -0.00281 -0.00010
O7 -0.00820 0.00951 -0.00760
O8 -0.00978 -0.02207 0.00299
Sr1 0.00873 0.00057 -0.00151
Sr2 0.01026 0.00516 0.00692
Th1 0.02057 0.00615 -0.00287
Th2 0.01036 -0.00693 -0.00402

O2 moved by -0.01500 0.00000 -0.00001
Li1 0.00358 0.00072 0.00143
Li2 -0.00440 -0.00264 -0.00328
Li3 0.00109 -0.00111 0.00093
Li4 -0.00731 0.00506 -0.00212
O1 0.01087 0.01276 0.00349
O2 0.12188 -0.00844 0.00396
O3 -0.02996 -0.01096 -0.00319
O4 -0.02417 -0.00808 -0.00434
O5 -0.02880 -0.00784 0.00266
O6 -0.00974 0.00250 -0.00396
O7 0.00813 -0.00201 0.00114
O8 0.01123 0.02453 0.00053
Sr1 -0.00643 0.00324 -0.00585
Sr2 -0.01291 -0.00947 -0.00003
Th1 -0.01595 -0.00369 0.00195
Th2 -0.01710 0.00545 0.00670

O2 moved by -0.00305 0.01469 0.00004
Li1 0.00064 0.00304 0.00192
Li2 -0.00292 0.00944 -0.00113
Li3 -0.00047 -0.00276 0.00167
Li4 0.00109 0.01240 -0.00083
O1 0.00576 0.01578 0.00413
O2 0.02901 -0.13425 -0.00391
O3 0.00213 0.00469 -0.00713
O4 -0.00718 -0.00934 0.00824
O5 -0.00555 -0.00766 -0.00036
O6 -0.00692 0.00199 -0.00777
O7 0.00718 -0.00826 -0.00242
O8 -0.00801 0.07001 0.00441
Sr1 -0.00053 -0.00475 0.00466
Sr2 0.00328 0.00849 0.00846
Th1 -0.00815 0.02183 -0.00807
Th2 -0.00936 0.01933 -0.00185

O2 moved by 0.00305 -0.01469 -0.00004
Li1 -0.00067 -0.00213 0.00020
Li2 0.00338 -0.01046 -0.00119
Li3 -0.00132 -0.00123 0.00170
Li4 0.00144 -0.00727 -0.00215
O1 -0.00709 -0.01822 -0.00776
O2 -0.02868 0.12610 0.00898
O3 -0.00253 -0.00452 0.01097
O4 0.00655 0.01089 -0.00819
O5 0.00621 0.00616 0.00013
O6 0.00719 -0.00225 0.00391
O7 -0.00740 0.01581 -0.00414
O8 0.00926 -0.06739 -0.00065
Sr1 0.00274 0.00878 -0.01206
Sr2 -0.00605 -0.01294 -0.00174
Th1 0.01306 -0.02011 0.00798
Th2 0.00391 -0.02122 0.00400

O2 moved by -0.00005 -0.00095 0.01497
Li1 -0.00061 0.00144 -0.00404
Li2 0.00591 -0.00386 0.00860
Li3 -0.00035 -0.00197 -0.00074
Li4 0.00277 0.00503 0.01313
O1 -0.00567 -0.00734 0.00831
O2 -0.00125 -0.00108 -0.10628
O3 -0.01291 -0.00250 -0.00817
O4 0.00785 0.00819 0.01310
O5 0.00589 -0.00159 -0.01041
O6 0.00660 -0.00182 0.02035
O7 -0.00500 0.00439 0.02674
O8 0.00102 -0.00517 -0.01781
Sr1 0.00322 0.01380 -0.01856
Sr2 -0.00133 -0.00172 0.01157
Th1 0.01104 -0.00946 0.02862
Th2 -0.01720 0.00367 0.03558

O2 moved by 0.00005 0.00095 -0.01497
Li1 0.00061 -0.00057 0.00618
Li2 -0.00553 0.00284 -0.01101
Li3 -0.00145 -0.00198 0.00415
Li4 -0.00086 -0.00088 -0.01648
O1 0.00420 0.00475 -0.01205
O2 0.00071 -0.00477 0.11037
O3 0.01261 0.00270 0.01229
O4 -0.00800 -0.00644 -0.01301
O5 -0.00522 0.00013 0.01006
O6 -0.00622 0.00157 -0.02415
O7 0.00445 0.00323 -0.03321
O8 0.00029 0.00743 0.02133
Sr1 -0.00098 -0.00996 0.01094
Sr2 -0.00120 -0.00232 -0.00470
Th1 -0.00548 0.01029 -0.02711
Th2 0.01206 -0.00600 -0.03359

O3 moved by 0.01500 0.00000 0.00001
Li1 0.01518 -0.00356 -0.00808
Li2 0.00807 -0.00729 0.00013
Li3 0.00091 -0.00116 0.00174
Li4 0.00812 0.00328 -0.00081
O1 0.00669 0.00580 0.00570
O2 0.02990 0.00469 -0.00876
O3 -0.11411 0.00124 -0.01993
O4 -0.01155 0.00396 0.00257
O5 -0.00485 -0.01079 -0.00049
O6 -0.00229 -0.00130 0.00261
O7 0.00968 -0.00145 0.00283
O8 0.02282 0.00933 0.00199
Sr1 -0.00532 0.00065 -0.00502
Sr2 0.00772 0.00492 0.00283
Th1 -0.00425 -0.00460 -0.00104
Th2 0.03326 -0.00373 0.02373

O3 moved by -0.01500 0.00000 -0.00001
Li1 -0.01525 0.00439 0.00998
Li2 -0.00825 0.00605 -0.00228
Li3 -0.00268 -0.00279 0.00163
Li4 -0.00758 0.00083 -0.00147
O1 -0.00809 -0.00810 -0.00936
O2 -0.02982 -0.01250 0.01554
O3 0.11533 -0.00097 0.02139
O4 0.01112 -0.00236 -0.00245
O5 0.00532 0.00921 0.00018
O6 0.00264 0.00118 -0.00641
O7 -0.00994 0.00893 -0.00945
O8 -0.02141 -0.00669 0.00186
Sr1 0.00629 0.00331 -0.00282
Sr2 -0.00978 -0.00835 0.00438
Th1 0.00835 0.00719 -0.00043
Th2 -0.03627 0.00068 -0.02028

O3 moved by -0.00305 0.01469 0.00004
Li1 -0.00386 0.01487 0.00865
Li2 -0.00635 -0.00177 -0.00095
Li3 0.00013 -0.00363 0.00190
Li4 -0.00122 0.01308 -0.00210
O1 0.00000 -0.00504 -0.01167
O2 0.00511 0.00144 0.00370
O3 0.02419 -0.08689 0.01047
O4 0.00468 -0.00374 -0.00299
O5 -0.00412 0.02525 -0.00615
O6 -0.00065 0.01643 0.00362
O7 -0.00474 0.00648 -0.00615
O8 -0.00127 -0.00057 0.00969
Sr1 0.00001 0.01085 -0.00092
Sr2 0.00078 -0.00492 0.00104
Th1 -0.00152 -0.00466 -0.00183
Th2 -0.01116 0.02280 -0.00631

O3 moved by 0.00305 -0.01469 -0.00004
Li1 0.00400 -0.01415 -0.00712
Li2 0.00599 -0.00046 -0.00122
Li3 -0.00195 -0.00033 0.00148
Li4 0.00287 -0.00909 -0.00118
O1 -0.00127 0.00248 0.00798
O2 -0.00476 -0.00880 0.00298
O3 -0.02437 0.08726 -0.00594
O4 -0.00509 0.00538 0.00315
O5 0.00457 -0.02693 0.00636
O6 0.00075 -0.01677 -0.00775
O7 0.00443 0.00124 -0.00063
O8 0.00248 0.00282 -0.00600
Sr1 0.00205 -0.00705 -0.00642
Sr2 -0.00270 0.00260 0.00599
Th1 0.00594 0.00726 0.00041
Th2 0.00705 -0.02545 0.00793

O3 moved by -0.00005 -0.00095 0.01497
Li1 -0.00142 0.00513 0.01926
Li2 -0.00220 -0.00575 0.01355
Li3 -0.00004 -0.00194 -0.00279
Li4 -0.00400 0.00085 0.01561
O1 -0.00004 0.00274 0.01952
O2 0.00449 -0.01242 -0.00741
O3 -0.02146 0.01121 -0.15155
O4 -0.00979 -0.00241 0.03669
O5 -0.00360 -0.01082 0.00158
O6 0.00473 0.00552 0.00797
O7 0.00195 -0.00198 0.01876
O8 0.00511 0.01012 -0.00722
Sr1 -0.00128 0.00205 -0.00130
Sr2 0.00368 0.00240 0.01814
Th1 0.00182 0.00384 -0.01660
Th2 0.02205 -0.00853 0.03579

O3 moved by 0.00005 0.00095 -0.01497
Li1 0.00219 -0.00549 -0.01974
Li2 0.00214 0.00468 -0.01573
Li3 -0.00174 -0.00206 0.00615
Li4 0.00480 0.00321 -0.01810
O1 -0.00118 -0.00501 -0.02310
O2 -0.00397 0.00484 0.01371
O3 0.01897 -0.00899 0.15448
O4 0.00910 0.00386 -0.03642
O5 0.00405 0.00910 -0.00194
O6 -0.00445 -0.00578 -0.01175
O7 -0.00215 0.00942 -0.02520
O8 -0.00379 -0.00761 0.01065
Sr1 0.00310 0.00175 -0.00630
Sr2 -0.00581 -0.00602 -0.01098
Th1 0.00245 -0.00109 0.01530
Th2 -0.02371 0.00520 -0.03102

O4 moved by 0.01500 0.00000 0.00001
Li1 0.00982 0.00068 0.00098
Li2 0.00216 -0.00011 0.00015
Li3 0.00031 -0.00296 -0.00002
Li4 0.01535 0.00143 0.00224
O1 0.02511 0.01793 0.00383
O2 0.02406 -0.00598 0.01109
O3 -0.01161 0.00282 -0.00746
O4 -0.13130 -0.00102 0.01918
O5 -0.00644 -0.01799 -0.00361
O6 -0.00496 -0.00557 -0.00620
O7 0.02877 0.00358 0.00249
O8 0.01669 0.01507 -0.00108
Sr1 0.01162 0.00145 -0.00652
Sr2 -0.00292 -0.00371 0.00477
Th1 0.01297 -0.00213 -0.00561
Th2 0.01040 -0.00349 -0.01422

O4 moved by -0.01500 0.00000 -0.00001
Li1 -0.00923 -0.00008 0.00177
Li2 -0.00216 -0.00081 -0.00229
Li3 -0.00200 -0.00085 0.00340
Li4 -0.01376 0.00276 -0.00616
O1 -0.02624 -0.01992 -0.00736
O2 -0.02355 -0.00180 -0.00469
O3 0.01104 -0.00252 0.01114
O4 0.12763 0.00286 -0.01772
O5 0.00670 0.01616 0.00346
O6 0.00521 0.00541 0.00218
O7 -0.02912 0.00361 -0.00881
O8 -0.01526 -0.01232 0.00472
Sr1 -0.01010 0.00246 0.00016
Sr2 0.00079 0.00007 0.00250
Th1 -0.00924 0.00406 0.00404
Th2 -0.01070 0.00091 0.01366

O4 moved by -0.00305 0.01469 0.00004
Li1 -0.00247 0.01210 0.00248
Li2 -0.00037 0.00102 -0.00162
Li3 -0.00373 -0.01664 0.00092
Li4 -0.00165 0.01263 -0.00506
O1 0.01616 0.01496 -0.00642
O2 0.00394 -0.01152 0.00844
O3 0.00529 -0.00437 0.00065
O4 0.02468 -0.09933 -0.01466
O5 -0.01496 0.01872 0.01257
O6 -0.00860 0.02502 -0.00918
O7 0.00072 -0.00160 -0.00566
O8 -0.00409 0.01232 0.01086
Sr1 -0.00114 0.00750 -0.00250
Sr2 -0.00116 -0.00675 0.00054
Th1 0.00110 0.01040 0.00178
Th2 -0.01372 0.02553 0.00685

O4 moved by 0.00305 -0.01469 -0.00004
Li1 0.00273 -0.01140 0.00003
Li2 0.00043 -0.00200 -0.00055
Li3 0.00183 0.01254 0.00240
Li4 0.00319 -0.00848 0.00119
O1 -0.01759 -0.01771 0.00282
O2 -0.00379 0.00425 -0.00178
O3 -0.00551 0.00455 0.00331
O4 -0.02413 0.10436 0.01540
O5 0.01584 -0.02038 -0.01322
O6 0.00890 -0.02535 0.00566
O7 -0.00101 0.00941 -0.00097
O8 0.00526 -0.01019 -0.00737
Sr1 0.00321 -0.00372 -0.00452
Sr2 -0.00113 0.00307 0.00669
Th1 0.00216 -0.01089 -0.00358
Th2 0.00963 -0.02807 -0.00552

O4 moved by -0.00005 -0.00095 0.01497
Li1 -0.00486 -0.00080 0.00633
Li2 0.00050 -0.00133 -0.00874
Li3 -0.00205 -0.00150 0.00680
Li4 0.00450 -0.00056 0.02069
O1 0.00153 0.00093 -0.01211
O2 0.00390 0.00597 0.01650
O3 0.00232 -0.00230 0.03857
O4 0.01899 -0.00424 -0.13006
O5 -0.00220 0.01057 0.00085
O6 0.00044 -0.00818 -0.00014
O7 -0.00325 0.00334 -0.01359
O8 -0.00146 -0.00650 0.01163
Sr1 -0.00677 0.00508 0.00515
Sr2 -0.00294 -0.00491 -0.00512
Th1 0.00277 0.00382 0.03494
Th2 -0.01142 0.00060 0.02831

O4 moved by 0.00005 0.00095 -0.01497
Li1 0.00552 0.00132 -0.00319
Li2 -0.00047 0.00052 0.00657
Li3 0.00028 -0.00242 -0.00342
Li4 -0.00382 0.00546 -0.02645
O1 -0.00288 -0.00326 0.00829
O2 -0.00385 -0.01365 -0.00990
O3 -0.00232 0.00263 -0.03470
O4 -0.01900 0.00481 0.13107
O5 0.00266 -0.01228 -0.00087
O6 -0.00019 0.00780 -0.00393
O7 0.00309 0.00417 0.00687
O8 0.00274 0.00904 -0.00773
Sr1 0.00806 -0.00101 -0.01127
Sr2 0.00068 0.00112 0.01235
Th1 0.00146 -0.00107 -0.03630
Th2 0.00804 -0.00318 -0.02738

Sr1 moved by 0.01500 0.00000 0.00001
Li1 0.02801 -0.00321 -0.00061
Li2 -0.00118 -0.00730 0.00373
Li3 0.00577 0.00181 0.00063
Li4 -0.00584 0.00062 0.00679
O1 0.00682 -0.00378 -0.00173
O2 0.00766 -0.00394 0.00548
O3 -0.00522 -0.00226 -0.00014
O4 0.01091 0.00071 -0.00772
O5 -0.00159 -0.00118 -0.00197
O6 0.00893 0.00357 0.00304
O7 0.01124 0.01068 -0.00305
O8 0.00830 -0.00122 -0.00360
Sr1 -0.11260 0.01788 -0.01032
Sr2 0.03137 -0.00103 -0.00052
Th1 -0.02407 -0.01892 -0.00428
Th2 0.03147 0.00758 0.01429

Sr1 moved by -0.01500 0.00000 -0.00001
Li1 -0.02789 0.00367 0.00260
Li2 0.00110 0.00627 -0.00589
Li3 -0.00756 -0.00569 0.00268
Li4 0.00740 0.00338 -0.01027
O1 -0.00928 0.00186 -0.00263
O2 -0.00749 -0.00374 0.00126
O3 0.00639 0.00223 0.00455
O4 -0.01082 0.00062 0.00705
O5 0.00212 -0.00039 0.00173
O6 -0.00856 -0.00358 -0.00699
O7 -0.01193 -0.00365 -0.00391
O8 -0.00717 0.00373 0.00773
Sr1 0.11434 -0.01371 0.00399
Sr2 -0.03350 -0.00219 0.00801
Th1 0.02831 0.02154 0.00295
Th2 -0.03545 -0.01034 -0.01285

Sr1 moved by -0.00305 0.01469 0.00004
Li1 -0.00850 0.00438 0.00309
Li2 -0.00666 0.01886 -0.00350
Li3 0.00167 0.00134 -0.00044
Li4 0.00178 -0.00591 -0.00763
O1 -0.00607 0.01076 -0.00172
O2 -0.00269 -0.01101 0.01411
O3 -0.00007 0.00921 0.00325
O4 -0.00285 0.00626 0.00478
O5 -0.00127 -0.00603 -0.00305
O6 0.00499 -0.00251 0.00103
O7 0.00440 0.01411 -0.00256
O8 -0.00077 0.01090 0.00689
Sr1 0.03978 -0.10331 -0.01834
Sr2 -0.00727 0.01467 0.01177
Th1 -0.01216 0.05640 -0.00607
Th2 -0.00430 -0.01811 -0.00160

Sr1 moved by 0.00305 -0.01469 -0.00004
Li1 0.00866 -0.00334 -0.00096
Li2 0.00689 -0.01970 0.00164
Li3 -0.00342 -0.00531 0.00376
Li4 -0.00004 0.00997 0.00408
O1 0.00422 -0.01276 -0.00233
O2 0.00300 0.00303 -0.00737
O3 0.00017 -0.00908 0.00089
O4 0.00257 -0.00473 -0.00491
O5 0.00167 0.00440 0.00284
O6 -0.00446 0.00379 -0.00500
O7 -0.00525 -0.00740 -0.00462
O8 0.00197 -0.00836 -0.00288
Sr1 -0.03714 0.10611 0.01250
Sr2 0.00479 -0.01857 -0.00438
Th1 0.01635 -0.05362 0.00376
Th2 0.00002 0.01556 0.00300

Sr1 moved by -0.00005 -0.00095 0.01497
Li1 -0.00141 0.00159 -0.00714
Li2 0.00492 -0.00338 -0.00156
Li3 -0.00177 -0.00483 0.00455
Li4 0.01061 -0.00372 0.03801
O1 0.00583 -0.00393 0.00205
O2 0.00236 0.00566 -0.01143
O3 -0.00092 0.00210 0.00478
O4 -0.00305 0.00053 0.00736
O5 0.00148 -0.00335 -0.00880
O6 -0.00108 -0.00257 0.01211
O7 0.00269 0.00865 0.00496
O8 -0.00341 0.00607 0.00670
Sr1 -0.00639 -0.00838 -0.14489
Sr2 -0.00551 0.00440 -0.00790
Th1 0.00340 0.00636 0.04369
Th2 -0.00774 -0.00521 0.05752

Sr1 moved by 0.00005 0.00095 -0.01497
Li1 0.00133 -0.00064 0.00934
Li2 -0.00485 0.00246 -0.00073
Li3 0.00000 0.00091 -0.00113
Li4 -0.00844 0.00751 -0.04085
O1 -0.00782 0.00184 -0.00620
O2 -0.00212 -0.01326 0.01837
O3 0.00109 -0.00192 -0.00047
O4 0.00364 0.00061 -0.00870
O5 -0.00105 0.00171 0.00859
O6 0.00138 0.00258 -0.01611
O7 -0.00324 -0.00152 -0.01194
O8 0.00403 -0.00303 -0.00127
Sr1 0.00894 0.01226 0.13693
Sr2 0.00327 -0.00820 0.01484
Th1 0.00088 -0.00362 -0.04469
Th2 0.00296 0.00230 -0.05598

Th1 moved by 0.01500 0.00000 0.00001
Li1 0.01980 0.01323 0.00848
Li2 -0.01245 0.00794 -0.01070
Li3 0.07366 -0.00039 0.00625
Li4 -0.00914 -0.00816 -0.00972
O1 0.01996 0.00857 -0.01222
O2 0.01818 -0.01057 0.01077
O3 -0.00639 -0.00501 0.00133
O4 0.01108 0.00283 0.00090
O5 0.01308 -0.01048 -0.01148
O6 0.03561 -0.00254 0.02208
O7 0.01220 0.00047 -0.01736
O8 0.02191 0.00410 -0.00094
Sr1 -0.02508 -0.01812 -0.00371
Sr2 0.03250 0.00283 -0.00133
Th1 -0.30041 -0.01375 -0.01250
Th2 0.09549 0.02905 0.03016

Th1 moved by -0.01500 0.00000 -0.00001
Li1 -0.01986 -0.01210 -0.00610
Li2 0.01213 -0.00886 0.00859
Li3 -0.07526 -0.00412 -0.00238
Li4 0.01076 0.01192 0.00639
O1 -0.02246 -0.01246 0.00939
O2 -0.01831 0.00358 -0.00502
O3 0.00621 0.00522 0.00267
O4 -0.01112 -0.00067 -0.00075
O5 -0.00803 0.00895 0.00920
O6 -0.03392 0.00179 -0.02373
O7 -0.01528 0.00829 0.01235
O8 -0.02073 -0.00194 0.00444
Sr1 0.02731 0.02187 -0.00360
Sr2 -0.03445 -0.00667 0.00849
Th1 0.30234 0.01531 0.00952
Th2 -0.09933 -0.03012 -0.02945

Th1 moved by -0.00305 0.01469 0.00004
Li1 0.00447 0.00043 0.00984
Li2 0.00922 -0.01232 -0.01093
Li3 -0.01474 -0.01401 -0.00103
Li4 -0.00683 0.04000 -0.00689
O1 0.00057 0.01273 -0.01064
O2 0.00093 0.02019 -0.00727
O3 -0.00466 -0.00598 0.00406
O4 -0.00511 0.01218 0.00321
O5 -0.00389 0.02770 0.00551
O6 -0.00880 0.02399 -0.01140
O7 -0.00974 0.02401 0.00617
O8 -0.00602 0.01071 0.01006
Sr1 -0.01339 0.05682 0.00494
Sr2 0.00087 -0.01773 0.00019
Th1 0.05038 -0.27064 0.01958
Th2 0.00674 0.09191 -0.01541

Th1 moved by 0.00305 -0.01469 -0.00004
Li1 -0.00445 0.00026 -0.00759
Li2 -0.00916 0.01119 0.00890
Li3 0.01302 0.01028 0.00434
Li4 0.00883 -0.03580 0.00294
O1 -0.00326 -0.01697 0.00771
O2 -0.00130 -0.02662 0.01234
O3 0.00433 0.00628 -0.00003
O4 0.00545 -0.00715 -0.00271
O5 0.00476 -0.02895 -0.00585
O6 0.00949 -0.02425 0.00819
O7 0.00797 -0.01556 -0.01190
O8 0.00698 -0.01015 -0.00806
Sr1 0.01560 -0.05303 -0.01142
Sr2 -0.00316 0.01420 0.00711
Th1 -0.04329 0.27144 -0.02011
Th2 -0.01184 -0.09517 0.01614

Th1 moved by -0.00005 -0.00095 0.01497
Li1 0.00818 0.01383 0.00982
Li2 -0.01648 -0.00900 0.05508
Li3 0.00315 -0.00309 -0.01772
Li4 -0.00788 -0.00387 -0.00434
O1 -0.00752 -0.00593 0.03699
O2 -0.00331 -0.01300 0.02952
O3 -0.00010 -0.00059 -0.01423
O4 -0.00483 0.00188 0.03557
O5 -0.01289 0.00090 0.02746
O6 0.02356 -0.00485 0.03357
O7 -0.00562 -0.00138 0.03086
O8 -0.00446 0.01259 0.03448
Sr1 -0.00117 -0.00738 0.03957
Sr2 0.01145 -0.00067 0.06071
Th1 -0.00745 0.03822 -0.29321
Th2 0.02535 -0.01764 -0.06412

Th1 moved by 0.00005 0.00095 -0.01497
Li1 -0.00802 -0.01274 -0.00778
Li2 0.01707 0.00845 -0.05768
Li3 -0.00488 -0.00084 0.02084
Li4 0.00974 0.00800 0.00120
O1 0.00562 0.00268 -0.04034
O2 0.00225 0.00733 -0.02612
O3 -0.00030 0.00078 0.01807
O4 0.00453 -0.00008 -0.03545
O5 0.01472 -0.00246 -0.02819
O6 -0.02041 0.00380 -0.03356
O7 0.00443 0.00942 -0.03707
O8 0.00545 -0.01204 -0.03288
Sr1 0.00339 0.01081 -0.04700
Sr2 -0.01422 -0.00321 -0.05354
Th1 0.01053 -0.03478 0.29306
Th2 -0.02988 0.01488 0.06644
```

### The stretched cell

Its vectors, as rows in Å, are:

```
 5.8194   0.0039  -0.0064
-1.1803   5.7565  -0.0203
-0.0310  -0.4367   6.2055
```

It returned this stress in GPa, positive in tension:

```
 1.1045   0.0069  -0.0004
 0.0069   1.1016  -0.0001
-0.0004  -0.0001   1.0885
```

So its pressure is -1.1005 GPa from the relaxed cell's 0.0023, at a volume +1.20% from it. The largest force left on an atom is 4.4 meV/Å. Its displaced cells returned these forces in eV/Å, with the shifts in Å:

```
at rest
Li1 -0.00007 0.00046 0.00110
Li2 0.00007 -0.00046 -0.00110
Li3 -0.00086 -0.00194 0.00162
Li4 0.00086 0.00194 -0.00162
O1 -0.00063 -0.00144 -0.00187
O2 0.00010 -0.00333 0.00281
O3 -0.00007 0.00013 0.00192
O4 -0.00020 0.00093 0.00009
O5 0.00020 -0.00093 -0.00009
O6 0.00007 -0.00013 -0.00192
O7 -0.00010 0.00333 -0.00281
O8 0.00063 0.00144 0.00187
Sr1 0.00086 0.00106 -0.00313
Sr2 -0.00086 -0.00106 0.00313
Th1 0.00206 0.00122 -0.00071
Th2 -0.00206 -0.00122 0.00071

Li1 moved by 0.01500 0.00001 -0.00002
Li1 -0.06617 0.00356 0.01687
Li2 0.00305 0.00641 -0.01119
Li3 -0.00383 -0.00703 -0.00063
Li4 0.00268 0.00186 -0.00161
O1 -0.00198 -0.00484 0.00160
O2 -0.00346 -0.00334 0.00217
O3 0.01504 -0.00016 0.00125
O4 0.00884 0.00067 -0.00570
O5 0.00235 -0.00098 0.00046
O6 0.00849 -0.00459 -0.00429
O7 0.00399 0.00154 0.00344
O8 -0.00071 0.00102 0.00193
Sr1 0.02707 -0.00171 -0.00443
Sr2 -0.00232 -0.00775 0.00718
Th1 0.02158 0.00938 0.00805
Th2 -0.01464 0.00595 -0.01508

Li1 moved by -0.01500 -0.00001 0.00002
Li1 0.06540 -0.00238 -0.01363
Li2 -0.00279 -0.00740 0.00910
Li3 0.00203 0.00317 0.00388
Li4 -0.00094 0.00204 -0.00162
O1 0.00077 0.00194 -0.00532
O2 0.00364 -0.00331 0.00336
O3 -0.01517 0.00049 0.00276
O4 -0.00972 0.00139 0.00544
O5 -0.00194 -0.00088 -0.00063
O6 -0.00855 0.00416 0.00042
O7 -0.00262 0.00474 -0.00970
O8 0.00196 0.00184 0.00178
Sr1 -0.02545 0.00421 -0.00176
Sr2 0.00051 0.00553 -0.00090
Th1 -0.01742 -0.00712 -0.00966
Th2 0.01025 -0.00839 0.01649

Li1 moved by -0.00301 0.01469 -0.00005
Li1 0.01638 -0.04816 -0.00345
Li2 0.00626 -0.00116 -0.00929
Li3 -0.00565 0.00796 0.00830
Li4 -0.00036 0.00264 -0.00139
O1 -0.00683 -0.01181 0.00239
O2 0.00061 -0.00084 0.00401
O3 -0.00648 0.01354 0.00650
O4 -0.00137 0.01287 0.00121
O5 0.00005 0.00073 -0.00091
O6 -0.00821 -0.00124 -0.00660
O7 0.00150 0.01433 -0.00689
O8 -0.00043 -0.00153 0.00175
Sr1 -0.00798 0.00533 -0.00176
Sr2 -0.00670 0.01767 0.00098
Th1 0.01037 0.00156 0.01056
Th2 0.00882 -0.01190 -0.00542

Li1 moved by 0.00301 -0.01469 0.00005
Li1 -0.01578 0.05055 0.00536
Li2 -0.00615 0.00036 0.00706
Li3 0.00400 -0.01200 -0.00527
Li4 0.00210 0.00124 -0.00185
O1 0.00542 0.00886 -0.00601
O2 -0.00041 -0.00586 0.00159
O3 0.00619 -0.01309 -0.00213
O4 0.00067 -0.01084 -0.00135
O5 0.00035 -0.00262 0.00072
O6 0.00804 -0.00040 0.00272
O7 -0.00147 -0.00786 0.00116
O8 0.00166 0.00444 0.00199
Sr1 0.00953 -0.00332 -0.00448
Sr2 0.00514 -0.01979 0.00553
Th1 -0.00625 0.00104 -0.01198
Th2 -0.01303 0.00928 0.00693

Li1 moved by -0.00007 -0.00105 0.01496
Li1 0.01568 0.00150 -0.09688
Li2 -0.01066 -0.01099 0.00876
Li3 -0.00267 0.00337 0.00315
Li4 -0.00011 0.00203 0.00161
O1 0.00175 0.00097 -0.00103
O2 -0.00042 -0.00262 -0.00234
O3 -0.00795 0.00398 0.01892
O4 -0.00158 0.00173 0.00368
O5 0.00139 -0.00130 -0.00780
O6 0.00158 0.00031 0.01313
O7 0.00288 0.00267 0.00627
O8 -0.00036 0.00091 -0.00165
Sr1 -0.00049 0.00227 -0.01125
Sr2 0.00396 -0.00360 0.00272
Th1 0.00839 0.01154 0.00795
Th2 -0.01136 -0.01276 0.05475

Li1 moved by 0.00007 0.00105 -0.01496
Li1 -0.01477 -0.00197 0.09850
Li2 0.01054 0.00989 -0.01087
Li3 0.00097 -0.00731 0.00016
Li4 0.00184 0.00187 -0.00483
O1 -0.00302 -0.00385 -0.00280
O2 0.00057 -0.00403 0.00790
O3 0.00710 -0.00268 -0.01277
O4 0.00052 0.00052 -0.00454
O5 -0.00096 -0.00048 0.00761
O6 -0.00146 -0.00055 -0.01697
O7 -0.00277 0.00392 -0.01214
O8 0.00158 0.00192 0.00540
Sr1 0.00228 -0.00022 0.00490
Sr2 -0.00566 0.00139 0.00343
Th1 -0.00443 -0.00916 -0.00921
Th2 0.00766 0.01073 -0.05378

Li3 moved by 0.01500 0.00001 -0.00002
Li1 -0.00298 -0.00509 -0.00112
Li2 0.00188 -0.00134 -0.00214
Li3 -0.09536 0.00535 -0.00307
Li4 0.00235 0.00363 -0.00017
O1 0.00367 -0.00145 -0.00065
O2 -0.00188 -0.00333 0.00348
O3 0.00163 0.00157 0.00291
O4 0.00058 -0.00091 -0.00110
O5 0.01388 0.00051 0.00241
O6 0.00711 -0.00049 -0.00557
O7 0.00912 0.00535 -0.00063
O8 -0.00291 0.00090 0.00336
Sr1 0.00730 0.00489 -0.00353
Sr2 -0.00771 -0.00163 0.01132
Th1 0.07561 0.00285 0.00293
Th2 -0.01229 -0.01081 -0.00842

Li3 moved by -0.01500 -0.00001 0.00002
Li1 0.00288 0.00597 0.00332
Li2 -0.00174 0.00043 -0.00007
Li3 0.09389 -0.00958 0.00563
Li4 -0.00060 0.00025 -0.00308
O1 -0.00382 -0.00208 -0.00286
O2 0.00210 -0.00336 0.00219
O3 -0.00176 -0.00132 0.00094
O4 -0.00102 0.00271 0.00128
O5 -0.01373 -0.00220 -0.00292
O6 -0.00821 0.00039 0.00267
O7 -0.00888 0.00179 -0.00483
O8 0.00417 0.00201 0.00045
Sr1 -0.00557 -0.00280 -0.00271
Sr2 0.00584 -0.00047 -0.00516
Th1 -0.07162 0.00004 -0.00473
Th2 0.00808 0.00823 0.00990

Li3 moved by -0.00301 0.01469 -0.00005
Li1 -0.00451 0.01059 0.00751
Li2 -0.00038 0.00040 -0.00079
Li3 0.02476 -0.06049 0.01012
Li4 0.00221 0.00343 0.00009
O1 0.00128 0.00685 -0.00344
O2 -0.00043 -0.00406 0.00284
O3 0.00038 -0.00168 0.00154
O4 -0.00088 -0.01193 0.00022
O5 -0.00259 0.00925 -0.00176
O6 -0.00036 0.01169 -0.00161
O7 -0.00386 0.01335 0.00060
O8 0.00219 0.00198 0.00040
Sr1 0.00290 0.00446 -0.00526
Sr2 -0.00101 -0.00825 -0.00543
Th1 -0.01067 -0.01197 -0.00273
Th2 -0.00903 0.03636 -0.00232

Li3 moved by 0.00301 -0.01469 0.00005
Li1 0.00430 -0.00953 -0.00507
Li2 0.00053 -0.00133 -0.00143
Li3 -0.02797 0.05553 -0.00685
Li4 -0.00051 0.00046 -0.00337
O1 -0.00156 -0.01045 -0.00011
O2 0.00062 -0.00256 0.00279
O3 -0.00051 0.00194 0.00232
O4 0.00064 0.01396 -0.00001
O5 0.00285 -0.01089 0.00126
O6 0.00044 -0.01188 -0.00223
O7 0.00425 -0.00555 -0.00594
O8 -0.00094 0.00086 0.00337
Sr1 -0.00122 -0.00231 -0.00095
Sr2 -0.00078 0.00626 0.01159
Th1 0.01464 0.01412 0.00136
Th2 0.00522 -0.03863 0.00326

Li3 moved by -0.00007 -0.00105 0.01496
Li1 -0.00196 0.00632 0.00260
Li2 0.00007 -0.00025 0.00213
Li3 -0.00449 0.00909 -0.08237
Li4 0.00218 0.00386 -0.00117
O1 -0.00099 -0.00111 0.01143
O2 0.00090 -0.00297 0.00054
O3 0.00000 0.00032 -0.00230
O4 -0.00174 0.00120 0.00481
O5 0.00197 -0.00203 0.01836
O6 0.00031 -0.00129 0.01497
O7 0.00063 0.00342 0.01181
O8 0.00022 0.00112 0.00049
Sr1 -0.00024 -0.00145 -0.00038
Sr2 0.00662 -0.00568 0.04122
Th1 0.00547 0.00057 -0.01978
Th2 -0.00895 -0.01110 -0.00238

Li3 moved by 0.00007 0.00105 -0.01496
Li1 0.00180 -0.00536 -0.00046
Li2 0.00006 -0.00066 -0.00434
Li3 0.00452 -0.01382 0.08623
Li4 -0.00046 0.00001 -0.00206
O1 -0.00013 -0.00187 -0.01516
O2 -0.00076 -0.00373 0.00504
O3 -0.00014 0.00002 0.00615
O4 0.00134 0.00062 -0.00466
O5 -0.00263 0.00106 -0.02078
O6 -0.00112 0.00114 -0.01799
O7 -0.00084 0.00326 -0.01745
O8 0.00097 0.00179 0.00322
Sr1 0.00194 0.00356 -0.00594
Sr2 -0.00805 0.00344 -0.03451
Th1 -0.00133 0.00180 0.01867
Th2 0.00482 0.00875 0.00404

O1 moved by 0.01500 0.00001 -0.00002
Li1 -0.00149 -0.00611 0.00303
Li2 -0.00126 -0.00181 -0.00219
Li3 0.00230 0.00069 0.00124
Li4 -0.00268 0.00282 -0.00194
O1 -0.09339 -0.01261 0.01656
O2 -0.01110 0.00113 -0.00230
O3 0.00705 0.00205 0.00331
O4 0.02364 0.02225 0.00304
O5 0.01593 -0.00229 -0.00229
O6 0.02281 0.00242 0.00265
O7 -0.01029 -0.00682 -0.00330
O8 -0.00726 -0.00087 -0.01040
Sr1 0.00742 -0.00162 0.00246
Sr2 0.00663 -0.00035 0.00044
Th1 0.02237 0.00545 -0.00560
Th2 0.01932 -0.00435 -0.00472

O1 moved by -0.01500 -0.00001 0.00002
Li1 0.00126 0.00697 -0.00082
Li2 0.00141 0.00089 -0.00004
Li3 -0.00518 -0.00375 0.00177
Li4 0.00441 0.00108 -0.00127
O1 0.09184 0.00810 -0.02036
O2 0.01116 -0.00773 0.00786
O3 -0.00702 -0.00184 0.00067
O4 -0.02406 -0.02064 -0.00298
O5 -0.01547 0.00056 0.00203
O6 -0.02258 -0.00246 -0.00636
O7 0.01003 0.01343 -0.00230
O8 0.00830 0.00370 0.01413
Sr1 -0.00475 0.00327 -0.00811
Sr2 -0.00845 -0.00171 0.00602
Th1 -0.01732 -0.00172 0.00364
Th2 -0.02358 0.00185 0.00611

O1 moved by -0.00301 0.01469 -0.00005
Li1 -0.00309 -0.00926 0.00227
Li2 -0.00006 -0.00324 -0.00158
Li3 -0.00181 0.00672 0.00249
Li4 0.00102 0.00221 -0.00185
O1 0.00768 -0.12486 -0.01401
O2 -0.01095 0.00970 -0.00132
O3 0.00487 -0.00234 0.00526
O4 0.01276 0.01661 0.00276
O5 0.01056 0.01348 -0.00662
O6 0.00307 -0.00098 0.00564
O7 -0.01968 0.06647 -0.00561
O8 -0.00004 -0.01610 0.00052
Sr1 -0.00167 0.01197 -0.00531
Sr2 -0.00442 0.00751 0.00794
Th1 0.00614 0.01527 -0.00115
Th2 -0.00439 0.00683 0.01057

O1 moved by 0.00301 -0.01469 0.00005
Li1 0.00301 0.01017 -0.00010
Li2 0.00020 0.00235 -0.00061
Li3 -0.00090 -0.00984 0.00050
Li4 0.00070 0.00165 -0.00140
O1 -0.00923 0.12152 0.01183
O2 0.01120 -0.01640 0.00687
O3 -0.00510 0.00269 -0.00156
O4 -0.01320 -0.01465 -0.00251
O5 -0.01005 -0.01541 0.00634
O6 -0.00295 0.00058 -0.00941
O7 0.01943 -0.05968 0.00008
O8 0.00120 0.01905 0.00339
Sr1 0.00399 -0.01029 -0.00052
Sr2 0.00256 -0.00957 -0.00128
Th1 -0.00093 -0.01141 -0.00107
Th2 0.00006 -0.01080 -0.01057

O1 moved by -0.00007 -0.00105 0.01496
Li1 0.00361 0.00626 0.00229
Li2 0.00018 -0.00036 -0.00458
Li3 0.00012 -0.00396 0.01475
Li4 0.00238 0.00070 -0.00308
O1 0.01857 -0.00203 -0.12536
O2 -0.00332 0.00060 0.01312
O3 0.00661 -0.00772 0.02076
O4 0.00334 -0.00426 -0.01029
O5 -0.00421 0.00647 0.01068
O6 -0.00061 0.00794 -0.01108
O7 0.00254 0.00142 -0.02130
O8 -0.01110 -0.00107 0.04123
Sr1 0.00027 0.00162 0.00088
Sr2 -0.00564 0.00081 0.00607
Th1 -0.00717 -0.00880 0.03553
Th2 -0.00555 0.00237 0.03040

O1 moved by 0.00007 0.00105 -0.01496
Li1 -0.00377 -0.00535 0.00003
Li2 -0.00004 -0.00057 0.00237
Li3 -0.00203 0.00015 -0.01151
Li4 -0.00065 0.00321 -0.00023
O1 -0.02039 -0.00035 0.12220
O2 0.00367 -0.00728 -0.00735
O3 -0.00678 0.00787 -0.01684
O4 -0.00369 0.00621 0.01052
O5 0.00434 -0.00836 -0.01063
O6 0.00070 -0.00820 0.00701
O7 -0.00271 0.00514 0.01567
O8 0.01288 0.00396 -0.03814
Sr1 0.00195 0.00026 -0.00664
Sr2 0.00327 -0.00241 0.00182
Th1 0.01214 0.01220 -0.03742
Th2 0.00112 -0.00647 -0.03086

O2 moved by 0.01500 0.00001 -0.00002
Li1 -0.00362 0.00026 0.00059
Li2 0.00416 0.00157 0.00157
Li3 -0.00286 -0.00289 0.00237
Li4 0.01010 -0.00001 -0.00092
O1 -0.01168 -0.01494 -0.00634
O2 -0.11467 -0.00139 -0.00165
O3 0.02763 0.01097 0.00663
O4 0.02286 0.01009 0.00480
O5 0.03040 0.00554 -0.00274
O6 0.00983 -0.00271 0.00023
O7 -0.00784 0.00893 -0.00816
O8 -0.00945 -0.02054 0.00286
Sr1 0.00762 -0.00016 -0.00098
Sr2 0.00987 0.00458 0.00562
Th1 0.02131 0.00540 -0.00266
Th2 0.00633 -0.00471 -0.00122

O2 moved by -0.01500 -0.00001 0.00002
Li1 0.00348 0.00067 0.00164
Li2 -0.00243 -0.00284 -0.00439
Li3 0.00112 -0.00101 0.00084
Li4 -0.00790 0.00458 -0.00213
O1 0.01056 0.01223 0.00271
O2 0.11509 -0.00602 0.00636
O3 -0.02777 -0.01051 -0.00299
O4 -0.02348 -0.00821 -0.00443
O5 -0.03017 -0.00773 0.00275
O6 -0.00977 0.00243 -0.00423
O7 0.00782 -0.00233 0.00268
O8 0.01085 0.02345 0.00076
Sr1 -0.00582 0.00240 -0.00540
Sr2 -0.01201 -0.00729 0.00031
Th1 -0.01684 -0.00322 0.00178
Th2 -0.01273 0.00340 0.00374

O2 moved by -0.00301 0.01469 -0.00005
Li1 0.00063 0.00301 0.00209
Li2 -0.00199 0.00983 -0.00168
Li3 -0.00045 -0.00251 0.00180
Li4 0.00117 0.01280 -0.00083
O1 0.00594 0.01526 0.00389
O2 0.02551 -0.12722 -0.00115
O3 0.00237 0.00486 -0.00704
O4 -0.00707 -0.00950 0.00850
O5 -0.00637 -0.00826 -0.00028
O6 -0.00716 0.00155 -0.00809
O7 0.00704 -0.00895 -0.00199
O8 -0.00731 0.06702 0.00419
Sr1 -0.00089 -0.00782 0.00593
Sr2 0.00280 0.00861 0.00732
Th1 -0.00864 0.02310 -0.00852
Th2 -0.00558 0.01821 -0.00414

O2 moved by 0.00301 -0.01469 0.00005
Li1 -0.00077 -0.00209 0.00010
Li2 0.00251 -0.01086 -0.00069
Li3 -0.00128 -0.00140 0.00144
Li4 0.00132 -0.00771 -0.00204
O1 -0.00723 -0.01815 -0.00760
O2 -0.02533 0.11999 0.00511
O3 -0.00267 -0.00470 0.01082
O4 0.00651 0.01133 -0.00843
O5 0.00695 0.00648 0.00003
O6 0.00733 -0.00179 0.00430
O7 -0.00720 0.01558 -0.00361
O8 0.00853 -0.06394 -0.00036
Sr1 0.00259 0.01020 -0.01226
Sr2 -0.00504 -0.01147 -0.00155
Th1 0.01343 -0.02167 0.00852
Th2 0.00036 -0.01982 0.00622

O2 moved by -0.00007 -0.00105 0.01496
Li1 -0.00063 0.00135 -0.00400
Li2 0.00692 -0.00401 0.00777
Li3 -0.00021 -0.00173 -0.00062
Li4 0.00285 0.00514 0.01323
O1 -0.00601 -0.00763 0.00761
O2 -0.00408 0.00201 -0.10566
O3 -0.01228 -0.00264 -0.00721
O4 0.00836 0.00840 0.01174
O5 0.00609 -0.00137 -0.01075
O6 0.00660 -0.00151 0.01998
O7 -0.00599 0.00397 0.02801
O8 0.00088 -0.00597 -0.01707
Sr1 0.00311 0.01353 -0.01940
Sr2 -0.00187 -0.00187 0.01030
Th1 0.01082 -0.00996 0.03081
Th2 -0.01457 0.00228 0.03529

O2 moved by 0.00007 0.00105 -0.01496
Li1 0.00053 -0.00047 0.00621
Li2 -0.00642 0.00299 -0.01027
Li3 -0.00151 -0.00215 0.00390
Li4 -0.00102 -0.00109 -0.01647
O1 0.00460 0.00458 -0.01143
O2 0.00339 -0.00683 0.10859
O3 0.01210 0.00284 0.01127
O4 -0.00845 -0.00636 -0.01165
O5 -0.00550 -0.00038 0.01039
O6 -0.00632 0.00127 -0.02372
O7 0.00547 0.00276 -0.03343
O8 0.00038 0.00869 0.02070
Sr1 -0.00139 -0.01137 0.01288
Sr2 -0.00014 -0.00057 -0.00439
Th1 -0.00536 0.01047 -0.02927
Th2 0.00965 -0.00437 -0.03332

O3 moved by 0.01500 0.00001 -0.00002
Li1 0.01502 -0.00298 -0.00674
Li2 0.00850 -0.00717 -0.00002
Li3 0.00085 -0.00114 0.00176
Li4 0.00790 0.00317 -0.00027
O1 0.00636 0.00517 0.00531
O2 0.02772 0.00478 -0.00861
O3 -0.10915 0.00090 -0.01681
O4 -0.01150 0.00397 0.00259
O5 -0.00493 -0.01051 -0.00031
O6 -0.00268 -0.00129 0.00226
O7 0.00970 -0.00206 0.00331
O8 0.02337 0.00926 0.00198
Sr1 -0.00655 0.00036 -0.00572
Sr2 0.00783 0.00462 0.00225
Th1 -0.00387 -0.00451 -0.00089
Th2 0.03143 -0.00258 0.01991

O3 moved by -0.01500 -0.00001 0.00002
Li1 -0.01518 0.00381 0.00869
Li2 -0.00856 0.00592 -0.00220
Li3 -0.00255 -0.00274 0.00148
Li4 -0.00743 0.00083 -0.00190
O1 -0.00772 -0.00793 -0.00905
O2 -0.02765 -0.01167 0.01438
O3 0.11031 -0.00062 0.01830
O4 0.01116 -0.00208 -0.00246
O5 0.00531 0.00865 0.00000
O6 0.00292 0.00117 -0.00600
O7 -0.00991 0.00864 -0.00894
O8 -0.02200 -0.00617 0.00195
Sr1 0.00715 0.00202 -0.00109
Sr2 -0.00939 -0.00647 0.00398
Th1 0.00781 0.00687 -0.00057
Th2 -0.03429 -0.00022 -0.01657

O3 moved by -0.00301 0.01469 -0.00005
Li1 -0.00334 0.01430 0.00651
Li2 -0.00611 -0.00110 -0.00108
Li3 0.00020 -0.00363 0.00166
Li4 -0.00115 0.01342 -0.00219
O1 -0.00013 -0.00499 -0.01120
O2 0.00508 0.00208 0.00303
O3 0.02285 -0.08469 0.01109
O4 0.00466 -0.00364 -0.00335
O5 -0.00402 0.02463 -0.00644
O6 -0.00065 0.01599 0.00371
O7 -0.00463 0.00565 -0.00549
O8 -0.00158 -0.00048 0.00983
Sr1 0.00027 0.00985 0.00014
Sr2 0.00018 -0.00558 0.00073
Th1 -0.00163 -0.00494 -0.00206
Th2 -0.01000 0.02312 -0.00488

O3 moved by 0.00301 -0.01469 0.00005
Li1 0.00336 -0.01357 -0.00486
Li2 0.00585 -0.00118 -0.00115
Li3 -0.00195 -0.00027 0.00159
Li4 0.00277 -0.00950 -0.00099
O1 -0.00110 0.00199 0.00742
O2 -0.00479 -0.00854 0.00265
O3 -0.02293 0.08517 -0.00667
O4 -0.00500 0.00557 0.00352
O5 0.00439 -0.02660 0.00662
O6 0.00066 -0.01632 -0.00777
O7 0.00437 0.00116 -0.00028
O8 0.00276 0.00319 -0.00606
Sr1 0.00127 -0.00760 -0.00652
Sr2 -0.00163 0.00474 0.00532
Th1 0.00588 0.00730 0.00064
Th2 0.00609 -0.02555 0.00653

O3 moved by -0.00007 -0.00105 0.01496
Li1 -0.00051 0.00327 0.01581
Li2 -0.00204 -0.00559 0.01352
Li3 0.00001 -0.00206 -0.00262
Li4 -0.00372 0.00067 0.01527
O1 0.00056 0.00257 0.01775
O2 0.00413 -0.01202 -0.00692
O3 -0.01826 0.01199 -0.14189
O4 -0.00947 -0.00258 0.03680
O5 -0.00335 -0.01108 0.00142
O6 0.00431 0.00547 0.00774
O7 0.00231 -0.00256 0.01878
O8 0.00484 0.01001 -0.00723
Sr1 -0.00272 0.00156 -0.00135
Sr2 0.00373 0.00367 0.01750
Th1 0.00165 0.00344 -0.01594
Th2 0.01853 -0.00676 0.03136

O3 moved by 0.00007 0.00105 -0.01496
Li1 0.00110 -0.00349 -0.01596
Li2 0.00209 0.00451 -0.01577
Li3 -0.00172 -0.00185 0.00586
Li4 0.00446 0.00328 -0.01763
O1 -0.00176 -0.00530 -0.02143
O2 -0.00368 0.00534 0.01224
O3 0.01611 -0.00995 0.14472
O4 0.00886 0.00431 -0.03652
O5 0.00372 0.00906 -0.00178
O6 -0.00413 -0.00571 -0.01147
O7 -0.00246 0.00910 -0.02425
O8 -0.00355 -0.00705 0.01075
Sr1 0.00404 0.00066 -0.00529
Sr2 -0.00535 -0.00571 -0.01132
Th1 0.00246 -0.00093 0.01464
Th2 -0.02019 0.00371 -0.02680

O4 moved by 0.01500 0.00001 -0.00002
Li1 0.00951 0.00118 0.00044
Li2 0.00220 -0.00017 0.00011
Li3 -0.00001 -0.00250 0.00004
Li4 0.01455 0.00212 0.00044
O1 0.02329 0.01693 0.00311
O2 0.02341 -0.00560 0.01109
O3 -0.01158 0.00272 -0.00729
O4 -0.12715 0.00038 0.02045
O5 -0.00614 -0.01865 -0.00443
O6 -0.00506 -0.00540 -0.00594
O7 0.03016 0.00258 0.00326
O8 0.01638 0.01534 -0.00138
Sr1 0.01110 0.00063 -0.00531
Sr2 -0.00271 -0.00287 0.00412
Th1 0.01315 -0.00385 -0.00571
Th2 0.00888 -0.00283 -0.01301

O4 moved by -0.01500 -0.00001 0.00002
Li1 -0.00906 -0.00055 0.00235
Li2 -0.00209 -0.00077 -0.00232
Li3 -0.00162 -0.00125 0.00321
Li4 -0.01306 0.00198 -0.00423
O1 -0.02441 -0.01940 -0.00674
O2 -0.02296 -0.00127 -0.00567
O3 0.01111 -0.00243 0.01092
O4 0.12374 0.00170 -0.01899
O5 0.00630 0.01656 0.00427
O6 0.00520 0.00526 0.00198
O7 -0.03044 0.00372 -0.00860
O8 -0.01500 -0.01214 0.00511
Sr1 -0.01007 0.00173 -0.00009
Sr2 0.00107 0.00080 0.00217
Th1 -0.00961 0.00553 0.00415
Th2 -0.00912 0.00055 0.01249

O4 moved by -0.00301 0.01469 -0.00005
Li1 -0.00213 0.01197 0.00289
Li2 -0.00040 0.00111 -0.00162
Li3 -0.00284 -0.01520 0.00124
Li4 -0.00072 0.01237 -0.00317
O1 0.01551 0.01467 -0.00644
O2 0.00436 -0.01134 0.00779
O3 0.00517 -0.00444 -0.00001
O4 0.02480 -0.09749 -0.01618
O5 -0.01558 0.01804 0.01425
O6 -0.00828 0.02459 -0.00923
O7 0.00031 -0.00247 -0.00485
O8 -0.00397 0.01275 0.01069
Sr1 -0.00146 0.00690 -0.00226
Sr2 -0.00071 -0.00622 -0.00028
Th1 -0.00097 0.00831 0.00112
Th2 -0.01310 0.02641 0.00605

O4 moved by 0.00301 -0.01469 0.00005
Li1 0.00227 -0.01127 -0.00031
Li2 0.00057 -0.00210 -0.00062
Li3 0.00101 0.01118 0.00196
Li4 0.00220 -0.00829 -0.00054
O1 -0.01688 -0.01786 0.00274
O2 -0.00425 0.00497 -0.00213
O3 -0.00530 0.00460 0.00390
O4 -0.02422 0.10262 0.01687
O5 0.01637 -0.02001 -0.01492
O6 0.00848 -0.02492 0.00575
O7 -0.00055 0.00938 -0.00079
O8 0.00510 -0.01016 -0.00709
Sr1 0.00300 -0.00469 -0.00375
Sr2 -0.00108 0.00412 0.00654
Th1 0.00408 -0.00890 -0.00288
Th2 0.00919 -0.02870 -0.00471

O4 moved by -0.00007 -0.00105 0.01496
Li1 -0.00531 -0.00041 0.00559
Li2 0.00060 -0.00128 -0.00885
Li3 -0.00191 -0.00108 0.00640
Li4 0.00289 0.00068 0.01686
O1 0.00071 0.00035 -0.01187
O2 0.00386 0.00684 0.01468
O3 0.00245 -0.00242 0.03868
O4 0.02014 -0.00556 -0.12355
O5 -0.00289 0.01194 0.00124
O6 0.00062 -0.00853 -0.00026
O7 -0.00342 0.00298 -0.01347
O8 -0.00150 -0.00659 0.01156
Sr1 -0.00597 0.00392 0.00506
Sr2 -0.00274 -0.00438 -0.00557
Th1 0.00261 0.00356 0.03505
Th2 -0.01014 -0.00004 0.02845

O4 moved by 0.00007 0.00105 -0.01496
Li1 0.00583 0.00094 -0.00241
Li2 -0.00046 0.00046 0.00662
Li3 0.00020 -0.00278 -0.00315
Li4 -0.00217 0.00402 -0.02227
O1 -0.00202 -0.00313 0.00798
O2 -0.00384 -0.01362 -0.00907
O3 -0.00236 0.00273 -0.03487
O4 -0.02021 0.00657 0.12442
O5 0.00327 -0.01394 -0.00125
O6 -0.00048 0.00816 -0.00375
O7 0.00331 0.00363 0.00774
O8 0.00274 0.00958 -0.00759
Sr1 0.00681 -0.00142 -0.01028
Sr2 0.00099 0.00218 0.01182
Th1 0.00143 -0.00109 -0.03641
Th2 0.00695 -0.00228 -0.02754

Sr1 moved by 0.01500 0.00001 -0.00002
Li1 0.02626 -0.00331 -0.00047
Li2 -0.00139 -0.00682 0.00326
Li3 0.00557 0.00151 0.00077
Li4 -0.00601 0.00049 0.00549
O1 0.00491 -0.00285 -0.00311
O2 0.00678 -0.00379 0.00515
O3 -0.00628 -0.00195 -0.00140
O4 0.01068 0.00067 -0.00669
O5 -0.00167 -0.00114 -0.00201
O6 0.00876 0.00271 0.00283
O7 0.01062 0.00932 -0.00335
O8 0.00808 -0.00055 -0.00247
Sr1 -0.10638 0.01704 -0.00863
Sr2 0.03226 -0.00020 -0.00061
Th1 -0.02371 -0.01871 -0.00418
Th2 0.03153 0.00759 0.01542

Sr1 moved by -0.01500 -0.00001 0.00002
Li1 -0.02626 0.00380 0.00254
Li2 0.00144 0.00578 -0.00549
Li3 -0.00730 -0.00533 0.00242
Li4 0.00753 0.00344 -0.00885
O1 -0.00725 0.00042 -0.00126
O2 -0.00666 -0.00297 0.00057
O3 0.00742 0.00191 0.00570
O4 -0.01049 0.00093 0.00604
O5 0.00211 -0.00073 0.00176
O6 -0.00849 -0.00270 -0.00671
O7 -0.01125 -0.00317 -0.00260
O8 -0.00701 0.00351 0.00667
Sr1 0.10768 -0.01443 0.00323
Sr2 -0.03391 -0.00146 0.00713
Th1 0.02779 0.02109 0.00285
Th2 -0.03536 -0.01010 -0.01401

Sr1 moved by -0.00301 0.01469 -0.00005
Li1 -0.00815 0.00497 0.00290
Li2 -0.00608 0.01823 -0.00311
Li3 0.00163 0.00152 -0.00040
Li4 0.00160 -0.00507 -0.00827
O1 -0.00453 0.00975 -0.00047
O2 -0.00245 -0.01267 0.01399
O3 0.00068 0.00899 0.00379
O4 -0.00275 0.00663 0.00420
O5 -0.00126 -0.00646 -0.00332
O6 0.00392 -0.00396 0.00138
O7 0.00322 0.01287 -0.00286
O8 -0.00026 0.01057 0.00511
Sr1 0.03798 -0.09604 -0.01751
Sr2 -0.00700 0.01321 0.01178
Th1 -0.01190 0.05501 -0.00609
Th2 -0.00464 -0.01756 -0.00111

Sr1 moved by 0.00301 -0.01469 0.00005
Li1 0.00819 -0.00392 -0.00070
Li2 0.00641 -0.01908 0.00117
Li3 -0.00332 -0.00542 0.00359
Li4 0.00008 0.00907 0.00488
O1 0.00275 -0.01221 -0.00363
O2 0.00273 0.00569 -0.00835
O3 -0.00047 -0.00889 0.00029
O4 0.00255 -0.00481 -0.00433
O5 0.00158 0.00454 0.00310
O6 -0.00351 0.00516 -0.00529
O7 -0.00398 -0.00705 -0.00331
O8 0.00143 -0.00758 -0.00108
Sr1 -0.03595 0.09728 0.01272
Sr2 0.00504 -0.01554 -0.00538
Th1 0.01593 -0.05250 0.00382
Th2 0.00053 0.01526 0.00252

Sr1 moved by -0.00007 -0.00105 0.01496
Li1 -0.00136 0.00131 -0.00697
Li2 0.00459 -0.00317 -0.00154
Li3 -0.00156 -0.00451 0.00443
Li4 0.00938 -0.00446 0.03637
O1 0.00447 -0.00338 0.00148
O2 0.00234 0.00703 -0.01339
O3 -0.00209 0.00240 0.00423
O4 -0.00230 0.00056 0.00687
O5 0.00127 -0.00387 -0.00876
O6 -0.00118 -0.00217 0.01193
O7 0.00195 0.00738 0.00471
O8 -0.00256 0.00523 0.00499
Sr1 -0.00561 -0.00934 -0.13333
Sr2 -0.00496 0.00576 -0.00768
Th1 0.00361 0.00613 0.04140
Th2 -0.00599 -0.00491 0.05527

Sr1 moved by 0.00007 0.00105 -0.01496
Li1 0.00117 -0.00035 0.00923
Li2 -0.00441 0.00224 -0.00080
Li3 -0.00015 0.00065 -0.00113
Li4 -0.00730 0.00815 -0.03913
O1 -0.00637 0.00082 -0.00571
O2 -0.00213 -0.01361 0.01920
O3 0.00235 -0.00224 0.00002
O4 0.00293 0.00085 -0.00812
O5 -0.00093 0.00194 0.00854
O6 0.00138 0.00219 -0.01586
O7 -0.00242 -0.00112 -0.01069
O8 0.00319 -0.00182 0.00046
Sr1 0.00759 0.01161 0.12647
Sr2 0.00321 -0.00797 0.01364
Th1 0.00049 -0.00360 -0.04241
Th2 0.00141 0.00225 -0.05371

Th1 moved by 0.01500 0.00001 -0.00002
Li1 0.01941 0.01306 0.00862
Li2 -0.01253 0.00811 -0.01016
Li3 0.07284 -0.00002 0.00582
Li4 -0.00940 -0.00750 -0.00922
O1 0.01861 0.00552 -0.01056
O2 0.01899 -0.01034 0.01003
O3 -0.00589 -0.00493 0.00119
O4 0.01142 0.00096 0.00067
O5 0.01144 -0.01042 -0.01036
O6 0.03365 -0.00175 0.01858
O7 0.00811 0.00277 -0.01433
O8 0.02201 0.00341 -0.00133
Sr1 -0.02488 -0.01835 -0.00314
Sr2 0.03270 0.00306 -0.00023
Th1 -0.28816 -0.01176 -0.01465
Th2 0.09168 0.02818 0.02907

Th1 moved by -0.01500 -0.00001 0.00002
Li1 -0.01958 -0.01192 -0.00618
Li2 0.01235 -0.00903 0.00796
Li3 -0.07439 -0.00438 -0.00208
Li4 0.01096 0.01121 0.00601
O1 -0.02106 -0.00979 0.00762
O2 -0.01919 0.00427 -0.00526
O3 0.00579 0.00513 0.00273
O4 -0.01135 0.00145 -0.00052
O5 -0.00659 0.00868 0.00814
O6 -0.03207 0.00103 -0.02029
O7 -0.01094 0.00500 0.01011
O8 -0.02089 -0.00081 0.00491
Sr1 0.02661 0.02052 -0.00319
Sr2 -0.03416 -0.00533 0.00639
Th1 0.28989 0.01302 0.01195
Th2 -0.09540 -0.02908 -0.02832

Th1 moved by -0.00301 0.01469 -0.00005
Li1 0.00410 -0.00025 0.00998
Li2 0.00966 -0.01145 -0.01158
Li3 -0.01425 -0.01504 -0.00063
Li4 -0.00632 0.03952 -0.00766
O1 -0.00173 0.01019 -0.00915
O2 0.00012 0.02197 -0.00799
O3 -0.00451 -0.00610 0.00380
O4 -0.00666 0.01031 0.00280
O5 -0.00304 0.02837 0.00459
O6 -0.00754 0.02423 -0.00902
O7 -0.00670 0.02226 0.00445
O8 -0.00684 0.00827 0.00654
Sr1 -0.01348 0.05482 0.00526
Sr2 0.00100 -0.01647 -0.00087
Th1 0.04954 -0.25982 0.02573
Th2 0.00664 0.08918 -0.01624

Th1 moved by 0.00301 -0.01469 0.00005
Li1 -0.00420 0.00096 -0.00766
Li2 -0.00948 0.01031 0.00946
Li3 0.01258 0.01136 0.00380
Li4 0.00824 -0.03538 0.00385
O1 -0.00079 -0.01480 0.00609
O2 -0.00061 -0.02746 0.01203
O3 0.00427 0.00638 0.00016
O4 0.00703 -0.00514 -0.00231
O5 0.00381 -0.02990 -0.00492
O6 0.00814 -0.02451 0.00589
O7 0.00505 -0.01467 -0.00928
O8 0.00779 -0.00724 -0.00430
Sr1 0.01520 -0.05259 -0.01079
Sr2 -0.00280 0.01452 0.00721
Th1 -0.04271 0.26029 -0.02624
Th2 -0.01153 -0.09214 0.01701

Th1 moved by -0.00007 -0.00105 0.01496
Li1 0.00818 0.01367 0.00983
Li2 -0.01578 -0.00898 0.05313
Li3 0.00251 -0.00240 -0.01772
Li4 -0.00752 -0.00519 -0.00454
O1 -0.00584 -0.00373 0.03542
O2 -0.00314 -0.01301 0.03114
O3 0.00011 -0.00084 -0.01362
O4 -0.00472 0.00165 0.03565
O5 -0.01173 0.00017 0.02759
O6 0.01959 -0.00419 0.02910
O7 -0.00270 -0.00340 0.03101
O8 -0.00477 0.00977 0.03192
Sr1 -0.00107 -0.00816 0.03768
Sr2 0.01283 0.00124 0.05810
Th1 -0.00985 0.04299 -0.28147
Th2 0.02391 -0.01960 -0.06322

Th1 moved by 0.00007 0.00105 -0.01496
Li1 -0.00814 -0.01257 -0.00773
Li2 0.01646 0.00842 -0.05576
Li3 -0.00417 -0.00146 0.02071
Li4 0.00931 0.00926 0.00151
O1 0.00399 0.00005 -0.03880
O2 0.00197 0.00831 -0.02877
O3 -0.00040 0.00100 0.01739
O4 0.00450 0.00043 -0.03551
O5 0.01347 -0.00198 -0.02835
O6 -0.01675 0.00320 -0.02927
O7 0.00167 0.01050 -0.03626
O8 0.00575 -0.00858 -0.03000
Sr1 0.00280 0.01000 -0.04412
Sr2 -0.01507 -0.00355 -0.05190
Th1 0.01288 -0.04014 0.28141
Th2 -0.02826 0.01710 0.06545
```

### The modes' shifts

Each relaxed mode's eigenvector was applied to the two cells' dynamical matrices, which gives its frequency in each to first order and keeps the modes paired. The bulk modulus from the two cells is 2.2597/0.02400 = 94.2 GPa. For the highest mode the slope is (595.22 − 582.40)/2.2597 = 5.67 cm⁻¹ per GPa, and its Grüneisen parameter, the modulus times the slope over the frequency, is 94.2 × 5.67/588.8 = 0.91. An error bar is half the difference between the slopes from squeezing and from stretching, so it holds both the noise and the curvature.

| cm⁻¹ | Symmetry | Squeezed | Stretched | Slope (cm⁻¹ per GPa) | Grüneisen parameter | Kinetic energy and motion |
| --- | --- | --- | --- | --- | --- | --- |
| 108.97 | Au | 111.45 | 106.76 | 2.08 ± 0.07 | 1.79 | Sr 72%, Th 26% |
| 109.20 | Ag | 113.70 | 105.46 | 3.64 ± 0.24 | 3.14 | Sr 77%, Th 20% |
| 111.11 | Ag | 112.78 | 109.64 | 1.39 ± 0.06 | 1.18 | Th 85% |
| 130.59 | Ag | 131.63 | 129.63 | 0.88 ± 0.01 | 0.64 | Th 74%, Sr 19% |
| 133.54 | Au | 135.26 | 132.04 | 1.43 ± 0.06 | 1.01 | Sr 69%, Th 27% |
| 142.65 | Ag | 144.48 | 140.80 | 1.63 ± 0.05 | 1.08 | Th 51%, Sr 47% |
| 157.00 | Ag | 158.94 | 155.08 | 1.71 ± 0.04 | 1.02 | Sr 74%, Th 18% |
| 173.83 | Au | 177.93 | 170.11 | 3.46 ± 0.08 | 1.88 | Sr 68%, Th 22% |
| 181.86 | Ag | 183.77 | 179.94 | 1.70 ± 0.06 | 0.88 | Sr 53%, Th 35% |
| 215.75 | Au | 218.30 | 213.28 | 2.22 ± 0.03 | 0.97 | O 68%, Li 16% |
| 229.00 | Ag | 233.27 | 224.85 | 3.73 ± 0.04 | 1.53 | O 83% |
| 246.00 | Au | 249.73 | 242.33 | 3.27 ± 0.06 | 1.25 | O 76% |
| 254.71 | Au | 257.36 | 252.05 | 2.35 ± 0.07 | 0.87 | O 78% |
| 259.26 | Au | 261.29 | 257.63 | 1.62 ± 0.14 | 0.59 | O 81% |
| 263.77 | Ag | 267.69 | 259.99 | 3.40 ± 0.03 | 1.22 | O 92% |
| 275.84 | Ag | 279.57 | 272.17 | 3.28 ± 0.06 | 1.12 | O 88% |
| 285.71 | Au | 285.60 | 285.86 | -0.11 ± 0.03 | -0.04 | O 76%, Li 21% |
| 294.52 | Au | 298.21 | 290.85 | 3.26 ± 0.07 | 1.04 | O 84% |
| 299.19 | Ag | 299.98 | 298.32 | 0.73 ± 0.05 | 0.23 | O 84% |
| 308.43 | Au | 311.31 | 305.48 | 2.58 ± 0.10 | 0.79 | O 79%, Li 18% |
| 312.06 | Ag | 311.67 | 312.49 | -0.36 ± 0.03 | -0.11 | Li 65%, O 34%; stretches Li–O |
| 330.40 | Au | 334.72 | 326.05 | 3.83 ± 0.12 | 1.09 | O 85% |
| 331.96 | Ag | 335.59 | 328.40 | 3.18 ± 0.05 | 0.90 | O 84%, Li 15% |
| 343.10 | Ag | 345.76 | 340.55 | 2.30 ± 0.01 | 0.63 | O 63%, Li 36% |
| 345.03 | Ag | 348.47 | 341.54 | 3.07 ± 0.11 | 0.84 | O 86% |
| 345.43 | Au | 350.06 | 340.78 | 4.11 ± 0.12 | 1.12 | O 85% |
| 360.18 | Au | 364.06 | 356.20 | 3.48 ± 0.14 | 0.91 | O 73%, Li 26% |
| 363.91 | Ag | 367.15 | 360.73 | 2.84 ± 0.05 | 0.74 | O 86% |
| 384.69 | Au | 386.34 | 382.91 | 1.51 ± 0.10 | 0.37 | Li 72%, O 28%; stretches Li–O |
| 398.35 | Ag | 402.20 | 394.54 | 3.39 ± 0.08 | 0.80 | O 81%, Li 19% |
| 401.52 | Ag | 405.92 | 397.06 | 3.92 ± 0.14 | 0.92 | O 72%, Li 27% |
| 405.83 | Au | 409.41 | 402.21 | 3.19 ± 0.11 | 0.74 | O 59%, Li 40%; stretches Li–O |
| 426.33 | Ag | 431.65 | 421.02 | 4.70 ± 0.12 | 1.04 | O 57%, Li 41% |
| 439.16 | Au | 443.20 | 435.17 | 3.55 ± 0.07 | 0.76 | O 66%, Li 34%; stretches Li–O |
| 441.85 | Ag | 448.84 | 434.98 | 6.13 ± 0.12 | 1.31 | O 90% |
| 462.61 | Ag | 466.17 | 459.07 | 3.14 ± 0.08 | 0.64 | Li 56%, O 42%; stretches Li–O |
| 482.43 | Au | 487.72 | 477.25 | 4.63 ± 0.08 | 0.90 | O 63%, Li 36% |
| 491.39 | Au | 495.44 | 487.28 | 3.61 ± 0.13 | 0.69 | Li 80%, O 19%; stretches Li–O |
| 495.44 | Ag | 497.47 | 493.41 | 1.80 ± 0.05 | 0.34 | Li 50%, O 49% |
| 529.66 | Au | 540.09 | 519.28 | 9.21 ± 0.22 | 1.64 | Li 90%; stretches Li–O |
| 531.11 | Ag | 537.61 | 524.67 | 5.73 ± 0.13 | 1.02 | Li 71%, O 27%; stretches Li–O |
| 543.42 | Au | 552.60 | 534.41 | 8.05 ± 0.14 | 1.39 | Li 73%, O 25%; stretches Li–O |
| 551.68 | Ag | 560.19 | 543.21 | 7.51 ± 0.18 | 1.28 | Li 63%, O 36%; stretches Li–O |
| 581.65 | Au | 587.19 | 576.14 | 4.89 ± 0.11 | 0.79 | O 88% |
| 588.82 | Ag | 595.22 | 582.40 | 5.67 ± 0.16 | 0.91 | Li 74%, O 24%; stretches Li–O |

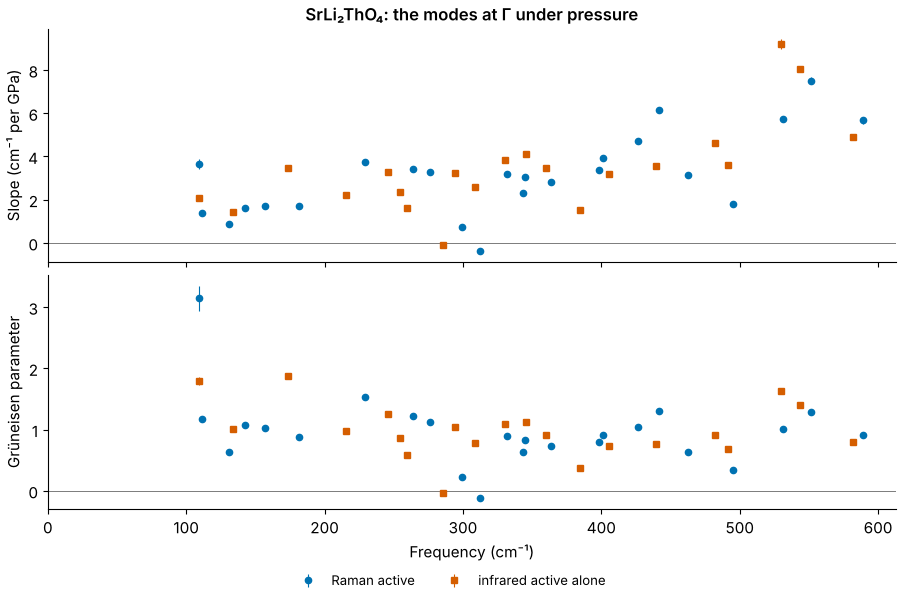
The slope with pressure (top) and the Grüneisen parameter (bottom) of each mode at Γ of polymorph F1 of SrLi2ThO4. An error bar is half the difference between the slopes from squeezing and from stretching.

The error bars are numerical, and rounded up. They leave out the functional's own error, which is usually the larger, and all effects of temperature.


```
Our DFT code, r²SCAN+rVV10, the forces in the squeezed cell: 16 atoms (P-1 at rest), 4×4×4 k-points, 500 eV, 2 s (median of 49 runs) on one NVIDIA GB200 GPU
Our DFT code, r²SCAN+rVV10, the forces in the stretched cell: 16 atoms (P-1 at rest), 4×4×4 k-points, 500 eV, 2 s (median of 49 runs) on one NVIDIA GB200 GPU
```

## Optical properties of SrLi2ThO4 in polymorph F1

Values are for ordering F1-1 (P-1) alone. It stands for 100% of this polymorph's weight at 300 K, which includes any orderings that have no DFT of their own.

#### Set-up

The cell has 16 atoms, and these vectors in Å, which fix the axes x, y and z and all fractional coordinates: a₁ = (5.8087, 0.0006, 0.0159); a₂ = (-1.1827, 5.7181, 0.0617); a₃ = (-0.0407, -0.4808, 6.1897). The ground state is that of r²SCAN+rVV10 in VASP, at 600 eV on a 4×4×4 mesh, with 104 valence electrons.

```
       N       E                     dE             d eps       ncg     rms          rms(c)
DAV:   1    -0.297436874610E+03   -0.29744E+03   -0.55796E+00  7780   0.140E+01    0.180E+01
DAV:   2    -0.297207699361E+03    0.22918E+00   -0.12138E+00  8072   0.781E+00    0.915E+00
DAV:   3    -0.297202270489E+03    0.54289E-02   -0.13843E-01  7400   0.194E+00    0.240E+00
DAV:   4    -0.297202865004E+03   -0.59451E-03   -0.25215E-02  8484   0.101E+00    0.136E+00
DAV:   5    -0.297203212241E+03   -0.34724E-03   -0.25146E-03  8464   0.323E-01    0.201E-01
DAV:   6    -0.297203153312E+03    0.58929E-04   -0.66498E-04  7800   0.175E-01    0.800E-02
DAV:   7    -0.297203151932E+03    0.13799E-05   -0.12010E-04  8088   0.689E-02    0.290E-02
DAV:   8    -0.297203147751E+03    0.41816E-05   -0.89411E-06  4752   0.378E-02
   1 F= -.29720315E+03 E0= -.29720315E+03  d E =-.361349E-28
```

Its density was then held while many empty bands were found on other meshes. ε₂ is the sum of the squared dipoles of all the vertical transitions at each energy, integrated by tetrahedra, and ε₁ follows from it by the Kramers–Kronig relation. This treats electrons and holes as independent, so it has no excitons, no local fields and no transitions that need a phonon. These are the optical run's main settings.

```
ENCUT = 600
NBANDS = 126
ISMEAR = -5
SIGMA = 0.03
METAGGA = R2SCAN
LUSE_VDW = True
BPARAM = 11.95
CPARAM = 0.0093
ICHARG = 11
LOPTICS = True
OMEGAMAX = 120
NEDOS = 12001
CSHIFT = 1e-06
```

#### Convergence

On the 4×4×4 mesh VASP's real part begins with the static tensor:

```
  frequency dependent      REAL DIELECTRIC FUNCTION (independent particle, no local field effects) density-density
     E(ev)        X           Y           Z          XY          YZ          ZX
    0.000000    3.767871    3.746919    3.701629    0.015267   -0.039129    0.030497
```

On the 5×5×5 mesh VASP's real part begins with the static tensor:

```
  frequency dependent      REAL DIELECTRIC FUNCTION (independent particle, no local field effects) density-density
     E(ev)        X           Y           Z          XY          YZ          ZX
    0.000000    3.768156    3.747648    3.701876    0.015382   -0.038762    0.030546
```

| Mesh | Distinct points | Bands | Complete to (eV) | Least direct gap (eV) | ε₁(0) along x | Along y | Along z | Mean |
| --- | --- | --- | --- | --- | --- | --- | --- | --- |
| 4×4×4 | 36 | 128 | 23.55 | 4.551 | 3.768 | 3.747 | 3.702 | 3.739 |
| 5×5×5 | 63 | 128 | 23.52 | 4.551 | 3.768 | 3.748 | 3.702 | 3.739 |

A run is complete up to its top band's lowest level, measured from the valence top. VASP rounds the number of bands up to suit its processors, so two meshes can have unlike numbers. The finer mesh is the one used from here on. As a check, the static limit was also summed directly from the dipoles at the mesh's points, as ε = 1 + (8π e²/V) Σ w r²/ΔE, where r² is the squared dipole as a mean over x, y and z, with e² = 14.400 eV Å, V = 205.77 Å³ and w each point's weight with its spins. That gives 3.740, against 3.739 from VASP. Up to 21 eV, where both runs are complete, this sum is 3.446 on the coarser mesh and 3.445 on the finer. The table shows how this sum and the oscillator strengths build up with the transitions' energy.

| Up to (eV) | ε₁(0) so far | Electrons' worth of strength |
| --- | --- | --- |
| 5 | 1.007 | 0.02 |
| 6 | 1.117 | 0.55 |
| 7 | 1.514 | 3.10 |
| 8 | 1.959 | 6.82 |
| 9 | 2.266 | 10.12 |
| 10 | 2.530 | 13.68 |
| 11 | 2.773 | 17.66 |
| 12 | 2.929 | 20.73 |
| 14 | 3.118 | 25.42 |
| 16 | 3.220 | 28.85 |
| 18 | 3.300 | 32.26 |
| 20 | 3.390 | 37.16 |
| 22 | 3.491 | 43.80 |
| 24 | 3.584 | 51.14 |
| 26 | 3.670 | 59.05 |
| 28 | 3.702 | 62.49 |
| 30 | 3.716 | 64.27 |
| all | 3.740 | 69.74 |

A complete set of bands would give about the cell's 104 electrons, so 34 are missing, all in transitions above 23.52 eV. One electron's strength at the energy ΔE adds (4π e² ħ²/mV)/ΔE² = 6.70 eV²/ΔE² to the static permittivity. So the permittivity here is too low, by at most 34 × 6.70/23.52² = 0.42, and by less as far as those transitions lie higher.

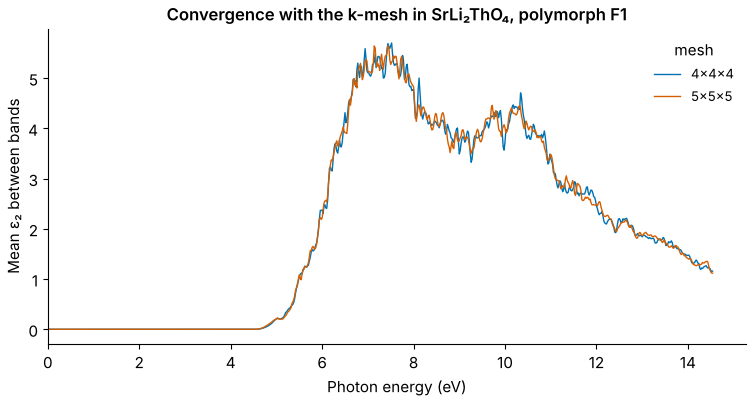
The mean ε₂ of transitions between bands on each k-mesh, as calculated, with no shift and no further smoothing.

#### The gap

The band edges were sought on the finer mesh and in a further run at the held density, at Γ and at the band edges' own points. These are VASP's levels in eV round the gap, where the edges and the least direct gap lie.

```
 k-point     1 :       0.0000    0.0000    0.0000
  band No.  band energies     occupation
     51       3.0673      2.00000
     52       3.5580      2.00000
     53       8.1094      0.00000
     54       9.0587      0.00000
```

So r²SCAN+rVV10 has the valence top at Γ and the conduction bottom at Γ, and its gap is 8.1094 − 3.5580 = 4.551 eV. The least direct gap is 4.551 eV, at Γ.

A semilocal functional tends to make gaps too narrow, so the levels were calculated again in the hybrid HSE06. A gap needs fewer k-points than a spectrum does. It was run at 500 eV on a 3×3×2 mesh, with the band edges' own points added at no weight where the mesh lacks them. r²SCAN was run first with the same settings and no rVV10, to give the starting orbitals and a gap to compare with.

```
 k-point     1 :       0.0000    0.0000    0.0000
  band No.  band energies     occupation
     51       3.0882      2.00000
     52       3.5768      2.00000
     53       8.1873      0.00000
     54       9.1056      0.00000
```

Its gap is 8.1873 − 3.5768 = 4.611 eV, and its least direct gap among these few points 4.611 eV. The hybrid then took these settings and cycles.

```
ENCUT = 500
NBANDS = 72
GGA = PE
LHFCALC = True
HFSCREEN = 0.20787
PRECFOCK = Fast
```

```
       N       E                     dE             d eps       ncg     rms          rms(c)
DAV:   1    -0.149453670495E+03   -0.14945E+03   -0.27415E+00  1688   0.953E+00    0.760E+00
DAV:   2    -0.149496076193E+03   -0.42406E-01   -0.26105E-01  2272   0.292E+00    0.108E+01
DAV:   3    -0.149490328437E+03    0.57478E-02   -0.14687E-02  2512   0.598E-01    0.877E+00
DAV:   4    -0.149485334272E+03    0.49942E-02   -0.22197E-03  2128   0.254E-01    0.669E+00
DAV:   5    -0.149482891194E+03    0.24431E-02   -0.19712E-03  2152   0.169E-01    0.505E+00
DAV:   6    -0.149481831555E+03    0.10596E-02   -0.10449E-03  1840   0.116E-01    0.381E+00
DAV:   7    -0.149481395401E+03    0.43615E-03   -0.80194E-04  1656   0.106E-01    0.286E+00
DAV:   8    -0.149481224262E+03    0.17114E-03   -0.32359E-04  1448   0.855E-02    0.215E+00
DAV:   9    -0.149481153787E+03    0.70475E-04   -0.19227E-04  1224   0.873E-02
   1 F= -.14948115E+03 E0= -.14948115E+03  d E =-.169741E-12
```

These are its levels at every point that was run.

```
 k-point     1 :       0.0000    0.0000    0.0000
  band No.  band energies     occupation
     51       2.3103      2.00000
     52       2.8414      2.00000
     53       8.4404      0.00000
     54       9.5130      0.00000
 k-point     2 :       0.3333    0.0000    0.0000
  band No.  band energies     occupation
     51       2.4553      2.00000
     52       2.6084      2.00000
     53       8.8978      0.00000
     54       9.1483      0.00000
 k-point     3 :       0.0000    0.3333    0.0000
  band No.  band energies     occupation
     51       2.3752      2.00000
     52       2.5352      2.00000
     53       9.0706      0.00000
     54       9.5191      0.00000
 k-point     4 :       0.3333    0.3333    0.0000
  band No.  band energies     occupation
     51       2.4316      2.00000
     52       2.5029      2.00000
     53       9.1827      0.00000
     54       9.3315      0.00000
 k-point     5 :      -0.3333    0.3333    0.0000
  band No.  band energies     occupation
     51       2.5225      2.00000
     52       2.6587      2.00000
     53       8.9780      0.00000
     54       9.2775      0.00000
 k-point     6 :       0.0000    0.0000    0.5000
  band No.  band energies     occupation
     51       2.4627      2.00000
     52       2.8313      2.00000
     53       8.9523      0.00000
     54       9.0119      0.00000
 k-point     7 :       0.3333    0.0000    0.5000
  band No.  band energies     occupation
     51       2.3912      2.00000
     52       2.5149      2.00000
     53       8.8438      0.00000
     54       8.9273      0.00000
 k-point     8 :       0.0000    0.3333    0.5000
  band No.  band energies     occupation
     51       2.4056      2.00000
     52       2.5429      2.00000
     53       9.0012      0.00000
     54       9.1028      0.00000
 k-point     9 :       0.3333    0.3333    0.5000
  band No.  band energies     occupation
     51       2.4086      2.00000
     52       2.5541      2.00000
     53       8.7934      0.00000
     54       9.0769      0.00000
 k-point    10 :      -0.3333    0.3333    0.5000
  band No.  band energies     occupation
     51       2.4522      2.00000
     52       2.7103      2.00000
     53       8.7518      0.00000
     54       9.1176      0.00000
```

The valence top lies at Γ and the conduction bottom at Γ, so the gap is 8.4404 − 2.8414 = 5.599 eV. Among these points the least direct gap is 5.599 eV, at Γ. At the same settings the hybrid thus changes the gap by +0.989 eV. Those settings, with no rVV10, a lower cutoff and fewer points, take the gap from r²SCAN+rVV10's 4.551 to 4.611 eV, which no error bar here covers. Against the gap of the spectrum's own bands, HSE06's lies 5.5990 − 4.5514 = 1.0476 eV higher. Moving all their empty levels up by that puts their least direct gap at 4.551 + 1.048 = 5.60 eV.

For an error bar both were run again on a 2×2×2 mesh. First r²SCAN, then HSE06:

```
 k-point     1 :       0.0000    0.0000    0.0000
  band No.  band energies     occupation
     51       3.0902      2.00000
     52       3.5792      2.00000
     53       8.1877      0.00000
     54       9.1062      0.00000
```

```
 k-point     1 :       0.0000    0.0000    0.0000
  band No.  band energies     occupation
     51       2.3110      2.00000
     52       2.8403      2.00000
     53       8.4440      0.00000
     54       9.5141      0.00000
```

Here the gaps are 8.1877 − 3.5792 = 4.608 eV and 8.4440 − 2.8403 = 5.604 eV, so the hybrid's change is +0.995 eV. HSE06's gaps on the two meshes differ by |5.5990 − 5.6037| = 0.0047 eV.

Heavy atoms' orbitals make up part of the band edges, so r²SCAN was also run with spinors and spin–orbit coupling, self-consistently on a 2×2×2 mesh with the band edges' own points added. Without the coupling it gave edges that are already printed above. These are the edges with it, where each level holds one electron.

```
 k-point     1 :       0.0000    0.0000    0.0000
  band No.  band energies     occupation
    101       3.2862      1.00000
    102       3.2862      1.00000
    103       3.6259      1.00000
    104       3.6259      1.00000
    105       8.1753      0.00000
    106       8.1753      0.00000
    107       9.0483      0.00000
    108       9.0483      0.00000
```

The gap goes from 8.1877 − 3.5792 = 4.608 eV to 8.1753 − 3.6259 = 4.549 eV, a change of -0.059 eV. Added to HSE06's gap, that gives 5.54 eV. The spectrum below leaves the coupling out.

#### Which transitions are allowed

A transition's oscillator strength along an axis is f = ΔE |r|² / (ħ²/2m), with r the dipole between its two states, read from VASP's file WAVEDER. It is added up over degenerate levels, for one spin. ħ²/2m is 3.810 eV Å². Here and below, physical constants are CODATA's. V1 is the highest filled band and C1 the lowest empty one. Here a transition counts as allowed if f reaches 0.05 along some axis, as forbidden if it stays under 0.001, and as weak in between. These are the lowest at the points of the further run, among those from at most the 11 highest filled bands to at most the 7 lowest empty ones, with r²SCAN+rVV10's own energies.

At Γ:

| ΔE (eV) | From | To | r² along x, y, z (Å²) | f along x | f along y | f along z | Kind |
| --- | --- | --- | --- | --- | --- | --- | --- |
| 4.551 | V1 (O p 88%) | C1 (Th f 39%, O s 15%, Sr s 13% and Th s 10%) | 0.0861, 0.4347, 0.0070 | 0.1029 | 0.5193 | 0.0083 | allowed |
| 5.042 | V2 (O p 84%) | C1 (Th f 39%, O s 15%, Sr s 13% and Th s 10%) | 0.0000, 0.0000, 0.0000 | 0.0000 | 0.0000 | 0.0000 | forbidden |
| 5.115 | V3 (O p 89%) | C1 (Th f 39%, O s 15%, Sr s 13% and Th s 10%) | 0.2206, 0.0256, 0.2371 | 0.2961 | 0.0343 | 0.3183 | allowed |
| 5.149 | V4 (O p 89%) | C1 (Th f 39%, O s 15%, Sr s 13% and Th s 10%) | 0.0000, 0.0000, 0.0000 | 0.0000 | 0.0000 | 0.0000 | forbidden |
| 5.301 | V5 (O p 86%) | C1 (Th f 39%, O s 15%, Sr s 13% and Th s 10%) | 0.2076, 0.0760, 0.2068 | 0.2888 | 0.1058 | 0.2878 | allowed |
| 5.385 | V6 (O p 83%) | C1 (Th f 39%, O s 15%, Sr s 13% and Th s 10%) | 0.0000, 0.0000, 0.0000 | 0.0000 | 0.0000 | 0.0000 | forbidden |
| 5.416 | V7 (O p 89%) | C1 (Th f 39%, O s 15%, Sr s 13% and Th s 10%) | 0.0120, 0.2309, 0.0428 | 0.0170 | 0.3283 | 0.0608 | allowed |
| 5.501 | V1 (O p 88%) | C2 (Th f 45%, O p 18%, Th d 17% and Sr d 16%) | 0.0000, 0.0000, 0.0000 | 0.0000 | 0.0000 | 0.0000 | forbidden |
| 5.631 | V8 (O p 89%) | C1 (Th f 39%, O s 15%, Sr s 13% and Th s 10%) | 0.0180, 0.0748, 0.0000 | 0.0266 | 0.1106 | 0.0000 | allowed |
| 5.632 | V1 (O p 88%) | C3 (Th f 56%, Sr d 16% and O p 12%) | 0.0050, 0.0248, 0.0002 | 0.0073 | 0.0367 | 0.0003 | weak |
| 5.684 | V1 (O p 88%) | C4 (Th f 54%, Th d 14%, Sr d 13% and O p 11%) | 0.0000, 0.0000, 0.0000 | 0.0000 | 0.0000 | 0.0000 | forbidden |
| 5.718 | V9 (O p 84%) | C1 (Th f 39%, O s 15%, Sr s 13% and Th s 10%) | 0.0000, 0.0000, 0.0000 | 0.0000 | 0.0000 | 0.0000 | forbidden |

The lowest transition, at Γ, goes from O p 88% to Th f 39%, O s 15%, Sr s 13% and Th s 10%. It is allowed, with f = 0.519 along y.

#### The spectrum

These are rows of VASP's imaginary part, every 0.1 eV and then every 0.5, on the 5×5×5 mesh, from just under the gap, before any shift.

```
  frequency dependent IMAGINARY DIELECTRIC FUNCTION (independent particle, no local field effects) density-density
     E(ev)      X         Y         Z        XY        YZ        ZX
    4.300000    0.000000    0.000000    0.000000    0.000000    0.000000    0.000000
    4.400000    0.000000    0.000000    0.000000    0.000000    0.000000    0.000000
    4.500000    0.000000    0.000000    0.000000    0.000000    0.000000    0.000000
    4.600000    0.001715    0.007755    0.000219    0.003085   -0.001092   -0.000504
    4.700000    0.016055    0.072592    0.002051    0.028880   -0.010219   -0.004718
    4.800000    0.043023    0.194399    0.005838    0.076129   -0.027258   -0.012889
    4.900000    0.079232    0.341429    0.014372    0.125875   -0.049954   -0.024565
    5.000000    0.145131    0.442728    0.034362    0.155954   -0.078047   -0.044248
    5.100000    0.143433    0.401431    0.065175    0.102532   -0.063101   -0.041118
    5.200000    0.195794    0.401578    0.201908    0.043832   -0.062468   -0.079307
    5.300000    0.334792    0.504355    0.349272   -0.007758   -0.032580   -0.154769
    5.400000    0.659385    0.741555    0.557628   -0.107214   -0.032213   -0.222777
    5.500000    1.364193    1.115205    0.825783   -0.218196    0.007145   -0.122732
    5.600000    1.247277    1.400315    0.894303   -0.250795    0.102577   -0.065380
    5.700000    1.335068    1.657755    0.972812   -0.163517    0.164899    0.214390
    5.800000    1.728915    2.072305    1.169006   -0.045231   -0.054798    0.141592
    5.900000    1.963541    2.126856    1.394873    0.293672   -0.063117   -0.079536
    6.000000    2.332537    2.575058    1.698057    0.342375   -0.032068    0.171053
    6.100000    2.747278    3.077731    1.767951    0.303386   -0.067084    0.229595
    6.200000    3.332234    4.692851    2.144168    0.228511   -0.320645    0.210675
    6.300000    3.540083    5.223778    2.346292    0.256647   -0.121747   -0.070638
    6.400000    3.590825    5.147545    2.748254   -0.120643   -0.132170   -0.062376
    6.500000    3.655095    4.723961    3.379834   -0.241842    0.250527   -0.137359
    6.600000    4.535845    5.354816    3.871282   -0.534970   -0.182525   -0.253213
    6.700000    5.856528    5.473642    3.738424   -0.640659   -0.324128   -0.328543
    6.800000    6.313968    5.287254    4.005149   -0.167744    0.098541   -0.160998
    6.900000    5.855381    4.807652    4.541202    0.440916   -0.133727    0.143119
    7.000000    6.091166    4.558424    4.643260   -0.079255   -0.178983    0.015036
    7.100000    5.777029    4.586575    5.048767   -0.250916   -0.401119    0.225160
    7.200000    5.783410    4.383065    5.422245   -0.085970   -0.367961    0.312189
    7.300000    6.106441    4.386255    5.941762   -0.386376   -0.352187    0.343665
    7.400000    5.616926    4.260340    6.469137   -0.405012   -0.560434    0.434951
    7.500000    5.626464    4.323470    5.883158   -0.332614   -0.520572    0.385730
    7.600000    5.797459    4.269649    6.231979   -0.239289   -0.422307    0.419515
    7.700000    5.212028    4.280568    5.981725   -0.155114   -0.714730    0.513770
    7.800000    4.729893    4.524487    5.901960    0.005500   -0.262710    0.318144
    7.900000    4.579199    4.474135    6.217840   -0.204918   -0.118482    0.447132
    8.000000    4.665302    4.506300    5.443101    0.010465    0.044427    0.720061
    8.100000    4.267178    4.130216    4.974383   -0.035664    0.009492    0.507412
    8.200000    4.190634    4.019938    5.030637    0.019907   -0.266797    0.562677
    8.300000    3.993859    3.972034    4.495031   -0.196441   -0.272263    0.156940
    8.400000    3.928014    3.932431    4.025044   -0.034954   -0.261273    0.310125
    8.500000    4.214333    4.151698    4.515995    0.269059   -0.149749    0.184699
    8.600000    4.025884    4.232814    4.350174    0.436993   -0.521227    0.237073
    8.700000    3.884533    4.101099    3.992149    0.358697   -0.563691    0.102195
    8.800000    3.606849    3.495962    3.385737    0.405195   -0.271284    0.091248
    8.900000    3.947280    3.857852    3.578572    0.434698   -0.310821    0.054460
    9.000000    3.748222    3.825553    3.690230    0.159509   -0.534787    0.105455
    9.100000    3.917479    3.931397    3.860662    0.000250   -0.466730    0.325573
    9.200000    3.866951    3.508921    3.946261    0.012316   -0.165963    0.281354
    9.300000    3.485859    3.654009    3.696666   -0.158588   -0.135262    0.348128
    9.400000    3.759787    4.099055    4.064859   -0.212033   -0.079263    0.287059
    9.500000    3.658492    3.697515    4.004140    0.059927   -0.149653    0.069737
    9.600000    3.967167    4.097688    4.479072    0.135135   -0.256718   -0.085586
    9.700000    4.055016    4.681670    4.519271   -0.022108   -0.065840    0.078996
    9.800000    3.926981    4.490814    4.629925    0.017391    0.017038    0.109873
    9.900000    3.698891    4.090859    4.136871   -0.386653    0.078352    0.020851
   10.000000    3.740165    4.122674    4.189361   -0.098706    0.083406    0.012471
   10.100000    4.207386    4.357453    4.372925    0.232305    0.307808   -0.201943
   10.200000    4.116085    4.461503    4.341592    0.298460    0.413789   -0.317412
   10.300000    3.908637    4.617748    4.799488    0.256121    0.443333   -0.323189
   10.400000    3.794742    4.182994    4.113084    0.509210    0.172026   -0.210225
   10.500000    3.961780    4.118449    4.019970    0.605792    0.205638   -0.092673
   10.600000    4.016209    3.892963    3.849434    0.666977    0.234504   -0.156734
   10.700000    3.916079    3.747260    3.707994    0.527283    0.262926   -0.291243
   10.800000    4.014095    3.390326    3.838469    0.389597    0.420431   -0.222951
   10.900000    3.776000    3.005561    3.739953    0.154101    0.337193   -0.232498
   11.000000    3.723661    2.993326    3.753852    0.098066    0.244504   -0.372855
   11.100000    3.233580    2.576204    3.174132    0.115589    0.280695   -0.169780
   11.200000    2.909187    2.690460    3.074057    0.024723    0.245899    0.114608
   11.300000    2.750852    2.711472    2.981543    0.144362    0.259938    0.159714
   11.400000    2.822553    2.933643    2.923085    0.192523    0.337750    0.074153
   11.500000    2.967337    2.897453    2.881606    0.331786    0.414308   -0.249646
   11.600000    2.918473    2.879914    2.866176    0.359051    0.395897   -0.125280
   11.700000    2.531471    2.496732    2.721256    0.175317    0.376253   -0.112162
   11.800000    2.523484    2.636681    2.731440    0.245064    0.476688   -0.147156
   11.900000    2.333983    2.486720    2.618811    0.093360    0.365146   -0.223570
   12.000000    2.401401    2.503185    2.585023    0.064422    0.280809   -0.194630
   12.100000    2.457522    2.398671    2.421961    0.097824    0.210549   -0.180704
   12.200000    2.283468    2.237454    2.180616    0.159852    0.295651   -0.235939
   12.300000    2.087187    2.290360    2.223710    0.141763    0.293936   -0.101526
   12.400000    1.886034    1.961719    2.151008    0.127083    0.199039   -0.084789
   12.500000    2.019693    1.836509    2.298432    0.048811    0.179130    0.006017
   12.600000    2.121983    1.847895    2.400707    0.074177    0.132877    0.011473
   12.700000    2.115077    1.877656    2.199161    0.050590    0.006423    0.017949
   12.800000    1.980796    1.906991    1.941666   -0.010002    0.093223   -0.038190
   12.900000    1.788587    1.706792    1.951999   -0.026396   -0.003744   -0.037922
   13.000000    1.909996    1.666438    2.011535   -0.095945   -0.008002    0.006049
   13.100000    1.902528    1.633307    2.170835   -0.003117   -0.043517    0.021228
   13.200000    1.901339    1.645284    2.095398    0.014216   -0.044313    0.123496
   13.300000    1.864148    1.650102    2.022245    0.093552   -0.180143    0.119923
   13.400000    1.679033    1.589197    2.159329   -0.009711   -0.298379    0.110035
   13.500000    1.587045    1.709387    1.961723    0.000440   -0.269840   -0.028198
   13.600000    1.458981    1.682243    1.783199   -0.038159   -0.246927    0.017402
   13.700000    1.449599    1.629430    1.782745    0.025706   -0.172410    0.038821
   13.800000    1.427281    1.757910    1.608772   -0.077464   -0.173537    0.028619
   13.900000    1.384696    1.646963    1.527333   -0.063576   -0.158092    0.026501
   14.000000    1.260781    1.449510    1.503151    0.016477   -0.173905   -0.087901
   14.100000    1.159912    1.454411    1.349169    0.042206   -0.046920   -0.040390
   14.200000    1.127196    1.412836    1.264939    0.003935   -0.010902   -0.041520
   14.300000    1.221365    1.432014    1.223804    0.054145    0.010204   -0.041447
   14.400000    1.256502    1.389010    1.380238    0.031034    0.013004   -0.136741
   14.500000    1.045646    1.210829    1.160846    0.053601   -0.018075   -0.109485
   15.000000    1.039469    1.285582    1.220470    0.019009   -0.009746   -0.025605
   15.500000    1.187605    1.121027    1.228824    0.026392    0.017885    0.057042
   16.000000    1.187010    1.130534    1.059000   -0.042011    0.055837    0.075774
   16.500000    0.988047    1.202685    1.024109   -0.010117    0.036203    0.095729
   17.000000    1.209886    1.114865    0.969530    0.003729   -0.056367    0.078280
   17.500000    1.198134    0.895051    0.899364    0.060895   -0.058293    0.004185
   18.000000    1.308744    0.923519    1.122532   -0.003446    0.011702    0.012579
   18.500000    1.471479    1.007858    1.179131   -0.176709    0.032807   -0.123698
   19.000000    1.254447    1.295696    1.031490   -0.155367    0.058892   -0.063896
   19.500000    1.425933    1.474519    1.415711   -0.266746    0.087091   -0.026513
   20.000000    2.042540    1.872946    1.917911   -0.035271    0.040616   -0.005657
   20.500000    1.629164    1.659333    1.633564    0.157594   -0.044209    0.025759
   21.000000    1.855310    1.816876    1.491724   -0.061479   -0.071594    0.080648
   21.500000    1.685381    1.357017    1.378654   -0.132486   -0.060095    0.032902
   22.000000    1.700623    1.386898    1.269089   -0.147500    0.055960   -0.154812
   22.500000    1.891726    1.784282    1.465135   -0.077421    0.169719   -0.026125
   23.000000    1.524466    1.809757    1.435052   -0.223437    0.038731   -0.075300
   23.500000    1.407155    1.988846    1.873381   -0.028861   -0.002798   -0.110510
```

Every transition under 30 eV was moved up by the 1.048 eV that brings the gap to HSE06's, with its dipole kept, and ε₁ was found again. That takes the mean static permittivity from 3.74 to 3.47, with principal values from 3.41 to 3.51.

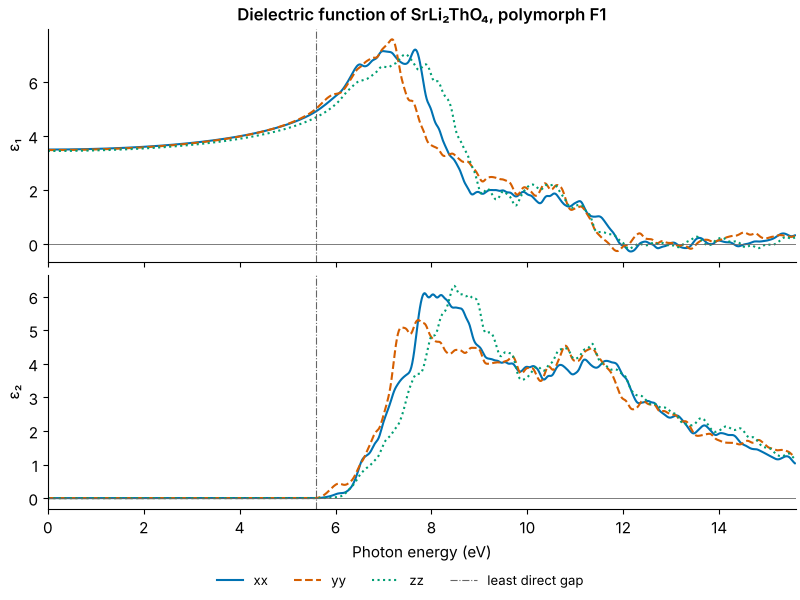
The real (top) and imaginary (bottom) diagonal parts of the dielectric tensor from independent transitions in r²SCAN+rVV10, moved up by 1.05 eV to HSE06's gap, smoothed by 0.05 eV.

The table gives the tensor that results, in the axes above, each value as a mean over 0.02 eV. The complex index is n + ik = √ε, the absorption coefficient is α = 4πk/λ, and the reflectance face on is |(√ε − 1)/(√ε + 1)|². In the table n, k and α are those of the mean of the tensor's diagonal, and R is the mean over its three principal polarisations.

| Energy (eV) | ε₁ xx | ε₁ yy | ε₁ zz | ε₁ xy | ε₁ xz | ε₁ yz | ε₂ xx | ε₂ yy | ε₂ zz | ε₂ xy | ε₂ xz | ε₂ yz | n | k | α (1/µm) | R (%) |
| --- | --- | --- | --- | --- | --- | --- | --- | --- | --- | --- | --- | --- | --- | --- | --- | --- |
| 0.0 | 3.50 | 3.48 | 3.44 | 0.01 | 0.03 | -0.03 | 0.00 | 0.00 | 0.00 | 0.00 | 0.00 | 0.00 | 1.863 | 0.000 | 0.00 | 9.1 |
| 0.5 | 3.50 | 3.48 | 3.45 | 0.01 | 0.03 | -0.03 | 0.00 | 0.00 | 0.00 | 0.00 | 0.00 | 0.00 | 1.865 | 0.000 | 0.00 | 9.1 |
| 1.0 | 3.52 | 3.50 | 3.47 | 0.01 | 0.03 | -0.03 | 0.00 | 0.00 | 0.00 | 0.00 | 0.00 | 0.00 | 1.870 | 0.000 | 0.00 | 9.2 |
| 1.5 | 3.55 | 3.53 | 3.49 | 0.01 | 0.03 | -0.03 | 0.00 | 0.00 | 0.00 | 0.00 | 0.00 | 0.00 | 1.878 | 0.000 | 0.00 | 9.3 |
| 2.0 | 3.60 | 3.58 | 3.54 | 0.01 | 0.03 | -0.04 | 0.00 | 0.00 | 0.00 | 0.00 | 0.00 | 0.00 | 1.890 | 0.000 | 0.00 | 9.5 |
| 2.5 | 3.66 | 3.64 | 3.59 | 0.01 | 0.03 | -0.04 | 0.00 | 0.00 | 0.00 | 0.00 | 0.00 | 0.00 | 1.906 | 0.000 | 0.00 | 9.7 |
| 3.0 | 3.74 | 3.73 | 3.67 | 0.02 | 0.03 | -0.04 | 0.00 | 0.00 | 0.00 | 0.00 | 0.00 | 0.00 | 1.927 | 0.000 | 0.00 | 10.0 |
| 3.5 | 3.85 | 3.83 | 3.77 | 0.02 | 0.03 | -0.04 | 0.00 | 0.00 | 0.00 | 0.00 | 0.00 | 0.00 | 1.954 | 0.000 | 0.00 | 10.4 |
| 4.0 | 3.99 | 3.98 | 3.89 | 0.02 | 0.03 | -0.05 | 0.00 | 0.00 | 0.00 | 0.00 | 0.00 | 0.00 | 1.988 | 0.000 | 0.00 | 10.9 |
| 4.5 | 4.17 | 4.17 | 4.06 | 0.02 | 0.04 | -0.05 | 0.00 | 0.00 | 0.00 | 0.00 | 0.00 | 0.00 | 2.033 | 0.000 | 0.00 | 11.6 |
| 4.6 | 4.22 | 4.22 | 4.10 | 0.02 | 0.04 | -0.05 | 0.00 | 0.00 | 0.00 | 0.00 | 0.00 | 0.00 | 2.044 | 0.000 | 0.00 | 11.8 |
| 4.7 | 4.27 | 4.27 | 4.14 | 0.02 | 0.04 | -0.06 | 0.00 | 0.00 | 0.00 | 0.00 | 0.00 | 0.00 | 2.055 | 0.000 | 0.00 | 11.9 |
| 4.8 | 4.32 | 4.32 | 4.19 | 0.02 | 0.04 | -0.06 | 0.00 | 0.00 | 0.00 | 0.00 | 0.00 | 0.00 | 2.067 | 0.000 | 0.00 | 12.1 |
| 4.9 | 4.37 | 4.38 | 4.23 | 0.02 | 0.04 | -0.06 | 0.00 | 0.00 | 0.00 | 0.00 | 0.00 | 0.00 | 2.080 | 0.000 | 0.00 | 12.3 |
| 5.0 | 4.43 | 4.44 | 4.28 | 0.02 | 0.04 | -0.06 | 0.00 | 0.00 | 0.00 | 0.00 | 0.00 | 0.00 | 2.094 | 0.000 | 0.00 | 12.5 |
| 5.1 | 4.49 | 4.51 | 4.34 | 0.02 | 0.04 | -0.06 | 0.00 | 0.00 | 0.00 | 0.00 | 0.00 | 0.00 | 2.109 | 0.000 | 0.00 | 12.7 |
| 5.2 | 4.56 | 4.59 | 4.40 | 0.03 | 0.04 | -0.07 | 0.00 | 0.00 | 0.00 | 0.00 | 0.00 | 0.00 | 2.125 | 0.000 | 0.00 | 13.0 |
| 5.3 | 4.64 | 4.67 | 4.46 | 0.03 | 0.04 | -0.07 | 0.00 | 0.00 | 0.00 | 0.00 | 0.00 | 0.00 | 2.142 | 0.000 | 0.00 | 13.2 |
| 5.4 | 4.72 | 4.77 | 4.53 | 0.03 | 0.04 | -0.07 | 0.00 | 0.00 | 0.00 | 0.00 | 0.00 | 0.00 | 2.162 | 0.000 | 0.00 | 13.5 |
| 5.5 | 4.81 | 4.88 | 4.61 | 0.04 | 0.04 | -0.08 | 0.00 | 0.00 | 0.00 | 0.00 | 0.00 | 0.00 | 2.183 | 0.000 | 0.00 | 13.8 |
| 5.6 | 4.92 | 5.01 | 4.69 | 0.05 | 0.03 | -0.09 | 0.00 | 0.00 | 0.00 | 0.00 | 0.00 | 0.00 | 2.208 | 0.000 | 0.00 | 14.2 |
| 5.7 | 5.04 | 5.19 | 4.79 | 0.07 | 0.03 | -0.10 | 0.01 | 0.03 | 0.00 | 0.01 | 0.00 | 0.00 | 2.237 | 0.003 | 0.18 | 14.6 |
| 5.8 | 5.18 | 5.37 | 4.90 | 0.08 | 0.02 | -0.11 | 0.03 | 0.13 | 0.00 | 0.05 | -0.01 | -0.02 | 2.269 | 0.012 | 0.71 | 15.1 |
| 5.9 | 5.32 | 5.50 | 5.02 | 0.07 | 0.02 | -0.11 | 0.06 | 0.27 | 0.01 | 0.10 | -0.02 | -0.04 | 2.298 | 0.025 | 1.47 | 15.5 |
| 6.0 | 5.48 | 5.56 | 5.17 | 0.01 | 0.02 | -0.10 | 0.12 | 0.41 | 0.03 | 0.15 | -0.04 | -0.07 | 2.324 | 0.040 | 2.41 | 15.9 |
| 6.1 | 5.61 | 5.56 | 5.34 | -0.09 | 0.03 | -0.06 | 0.15 | 0.43 | 0.04 | 0.14 | -0.05 | -0.07 | 2.346 | 0.044 | 2.71 | 16.2 |
| 6.2 | 5.85 | 5.77 | 5.58 | -0.12 | 0.01 | -0.06 | 0.16 | 0.37 | 0.12 | 0.06 | -0.05 | -0.06 | 2.395 | 0.045 | 2.85 | 16.9 |
| 6.3 | 6.14 | 6.03 | 5.75 | -0.14 | 0.01 | -0.03 | 0.27 | 0.48 | 0.28 | 0.04 | -0.13 | -0.05 | 2.445 | 0.070 | 4.50 | 17.6 |
| 6.4 | 6.48 | 6.33 | 5.93 | -0.18 | 0.09 | -0.04 | 0.51 | 0.67 | 0.43 | -0.04 | -0.19 | -0.01 | 2.502 | 0.107 | 6.92 | 18.5 |
| 6.5 | 6.71 | 6.54 | 6.05 | -0.12 | 0.21 | -0.03 | 0.89 | 1.00 | 0.67 | -0.19 | -0.12 | 0.05 | 2.541 | 0.168 | 11.06 | 19.1 |
| 6.6 | 6.54 | 6.75 | 6.14 | 0.04 | 0.24 | -0.02 | 1.17 | 1.16 | 0.83 | -0.25 | -0.05 | 0.03 | 2.553 | 0.206 | 13.79 | 19.4 |
| 6.7 | 6.59 | 6.78 | 6.16 | 0.16 | 0.40 | -0.07 | 1.29 | 1.50 | 0.94 | -0.20 | 0.04 | 0.15 | 2.563 | 0.242 | 16.45 | 19.6 |
| 6.8 | 6.84 | 6.92 | 6.27 | 0.31 | 0.13 | -0.29 | 1.64 | 1.92 | 1.13 | -0.08 | 0.27 | 0.06 | 2.601 | 0.300 | 20.70 | 20.3 |
| 6.9 | 6.98 | 6.92 | 6.47 | 0.40 | 0.03 | -0.19 | 1.66 | 1.97 | 1.21 | 0.12 | 0.04 | -0.08 | 2.624 | 0.307 | 21.48 | 20.6 |
| 7.0 | 7.11 | 7.23 | 6.57 | 0.13 | 0.22 | -0.18 | 2.39 | 2.55 | 1.69 | 0.41 | 0.13 | 0.02 | 2.672 | 0.414 | 29.34 | 21.7 |
| 7.1 | 7.10 | 7.40 | 6.50 | -0.07 | 0.12 | -0.23 | 2.71 | 3.04 | 1.85 | 0.46 | 0.29 | -0.06 | 2.688 | 0.472 | 33.94 | 22.2 |
| 7.2 | 7.10 | 7.77 | 6.76 | -0.24 | -0.02 | -0.27 | 3.19 | 3.90 | 1.99 | 0.13 | 0.32 | -0.30 | 2.741 | 0.552 | 40.30 | 23.3 |
| 7.3 | 6.82 | 6.93 | 6.77 | -0.28 | -0.21 | -0.01 | 3.39 | 5.00 | 2.06 | 0.44 | -0.04 | -0.17 | 2.694 | 0.646 | 47.82 | 23.6 |
| 7.4 | 6.69 | 5.88 | 6.96 | -0.55 | -0.08 | -0.06 | 3.53 | 4.96 | 2.45 | -0.08 | -0.03 | -0.03 | 2.643 | 0.690 | 51.74 | 23.4 |
| 7.5 | 6.66 | 5.32 | 7.02 | -0.41 | -0.05 | 0.00 | 3.76 | 5.12 | 3.11 | -0.05 | -0.24 | 0.13 | 2.629 | 0.760 | 57.78 | 23.9 |
| 7.6 | 7.15 | 5.55 | 6.79 | -0.39 | -0.04 | -0.42 | 3.83 | 4.81 | 3.40 | -0.58 | -0.14 | 0.10 | 2.658 | 0.755 | 58.17 | 23.9 |
| 7.7 | 7.36 | 4.94 | 6.41 | -0.07 | 0.16 | -0.28 | 5.01 | 5.30 | 3.68 | -0.65 | -0.52 | -0.24 | 2.648 | 0.880 | 68.70 | 25.0 |
| 7.8 | 6.44 | 4.27 | 6.54 | 0.31 | 0.44 | 0.01 | 5.93 | 5.03 | 3.58 | -0.24 | -0.30 | -0.10 | 2.576 | 0.941 | 74.41 | 25.0 |
| 7.9 | 5.15 | 3.63 | 6.64 | 0.39 | 0.59 | -0.34 | 6.03 | 5.23 | 4.34 | 0.19 | -0.07 | 0.01 | 2.496 | 1.041 | 83.39 | 25.5 |
| 8.0 | 5.12 | 3.66 | 6.14 | -0.34 | 0.41 | -0.33 | 6.13 | 4.85 | 5.08 | 0.15 | 0.13 | -0.28 | 2.478 | 1.080 | 87.59 | 25.4 |
| 8.1 | 4.32 | 3.56 | 6.06 | -0.18 | 0.51 | -0.40 | 5.89 | 4.68 | 4.79 | -0.18 | 0.11 | -0.33 | 2.404 | 1.065 | 87.41 | 24.6 |
| 8.2 | 4.00 | 3.29 | 5.78 | -0.01 | 0.51 | -0.11 | 6.40 | 4.80 | 5.64 | -0.12 | 0.09 | -0.42 | 2.394 | 1.172 | 97.44 | 25.9 |
| 8.3 | 3.65 | 3.28 | 5.45 | -0.24 | 0.33 | -0.14 | 5.86 | 4.26 | 5.43 | -0.21 | 0.36 | -0.27 | 2.319 | 1.118 | 94.05 | 24.4 |
| 8.4 | 3.21 | 3.36 | 5.32 | -0.01 | 0.38 | -0.25 | 5.59 | 4.24 | 6.01 | -0.41 | 0.40 | -0.53 | 2.298 | 1.149 | 97.84 | 24.6 |
| 8.5 | 3.06 | 3.21 | 4.08 | 0.23 | 0.18 | -0.01 | 5.77 | 4.54 | 6.55 | -0.44 | 0.54 | -0.68 | 2.242 | 1.253 | 107.95 | 25.6 |
| 8.6 | 2.76 | 3.17 | 3.93 | 0.33 | 0.20 | 0.08 | 5.62 | 4.54 | 6.06 | -0.24 | 0.48 | -0.33 | 2.192 | 1.233 | 107.45 | 25.1 |
| 8.7 | 2.03 | 3.00 | 3.34 | 0.28 | 0.13 | 0.02 | 5.38 | 4.29 | 5.89 | -0.09 | 0.52 | -0.63 | 2.083 | 1.245 | 109.82 | 24.6 |
| 8.8 | 1.83 | 2.98 | 2.97 | 0.32 | -0.02 | 0.48 | 5.34 | 4.51 | 6.19 | -0.02 | 0.43 | -0.58 | 2.065 | 1.294 | 115.40 | 25.5 |
| 8.9 | 1.97 | 2.80 | 2.84 | 0.16 | 0.15 | 0.38 | 4.61 | 4.44 | 5.89 | -0.13 | 0.28 | -0.04 | 2.015 | 1.236 | 111.45 | 24.1 |
| 9.0 | 1.98 | 2.52 | 1.90 | 0.30 | 0.11 | 0.25 | 4.49 | 4.47 | 5.73 | -0.19 | 0.61 | -0.05 | 1.934 | 1.267 | 115.56 | 24.2 |
| 9.1 | 1.81 | 2.33 | 1.90 | 0.25 | -0.16 | 0.04 | 4.06 | 3.81 | 4.67 | -0.02 | 0.51 | 0.01 | 1.825 | 1.146 | 105.74 | 21.5 |
| 9.2 | 1.99 | 2.45 | 1.99 | 0.26 | -0.22 | -0.13 | 4.06 | 3.92 | 4.91 | 0.03 | 0.49 | -0.01 | 1.863 | 1.153 | 107.47 | 21.8 |
| 9.3 | 1.94 | 2.45 | 1.65 | 0.15 | -0.42 | -0.06 | 4.09 | 4.04 | 4.87 | -0.13 | 0.33 | -0.38 | 1.842 | 1.175 | 110.78 | 22.2 |
| 9.4 | 1.91 | 2.38 | 1.58 | 0.43 | -0.22 | 0.05 | 4.19 | 4.12 | 4.29 | -0.12 | 0.23 | -0.31 | 1.816 | 1.157 | 110.20 | 21.8 |
| 9.5 | 2.12 | 2.46 | 2.15 | 0.56 | -0.32 | 0.11 | 4.06 | 4.07 | 4.34 | 0.06 | 0.28 | -0.25 | 1.866 | 1.114 | 107.24 | 21.2 |
| 9.6 | 1.88 | 2.33 | 1.78 | 0.45 | -0.23 | -0.17 | 3.90 | 4.03 | 4.21 | 0.36 | 0.20 | -0.27 | 1.804 | 1.122 | 109.17 | 21.0 |
| 9.7 | 1.80 | 2.03 | 1.50 | 0.22 | -0.31 | 0.11 | 4.08 | 4.34 | 4.43 | 0.39 | 0.16 | -0.67 | 1.790 | 1.196 | 117.60 | 22.2 |
| 9.8 | 1.73 | 1.68 | 1.45 | 0.22 | -0.25 | 0.34 | 3.77 | 3.83 | 3.57 | 0.41 | 0.13 | -0.32 | 1.685 | 1.105 | 109.75 | 20.2 |
| 9.9 | 1.91 | 2.04 | 1.85 | 0.01 | -0.19 | 0.22 | 3.80 | 3.70 | 3.50 | 0.40 | -0.03 | -0.31 | 1.744 | 1.051 | 105.49 | 19.2 |
| 10.0 | 1.73 | 1.93 | 2.08 | -0.26 | -0.07 | 0.13 | 3.98 | 3.91 | 3.53 | 0.33 | -0.04 | -0.33 | 1.758 | 1.084 | 109.85 | 20.0 |
| 10.1 | 1.87 | 1.96 | 2.23 | -0.21 | 0.06 | 0.30 | 4.05 | 3.94 | 3.76 | 0.20 | 0.22 | -0.44 | 1.793 | 1.092 | 111.83 | 20.3 |
| 10.2 | 1.62 | 1.79 | 2.13 | -0.11 | -0.16 | 0.58 | 3.88 | 3.58 | 3.98 | -0.09 | 0.41 | -0.41 | 1.745 | 1.094 | 113.12 | 20.3 |
| 10.3 | 1.45 | 2.14 | 1.97 | -0.12 | -0.21 | 0.46 | 3.48 | 3.34 | 3.76 | -0.10 | 0.35 | -0.11 | 1.708 | 1.032 | 107.71 | 18.9 |
| 10.4 | 1.93 | 2.31 | 2.25 | 0.01 | -0.36 | 0.44 | 3.61 | 3.94 | 3.87 | -0.23 | 0.38 | -0.20 | 1.808 | 1.052 | 110.89 | 19.7 |
| 10.5 | 1.75 | 1.87 | 2.10 | 0.25 | -0.50 | 0.37 | 3.51 | 3.79 | 3.96 | -0.07 | 0.18 | -0.13 | 1.749 | 1.073 | 114.19 | 19.9 |
| 10.6 | 1.88 | 2.28 | 2.24 | 0.13 | -0.43 | 0.35 | 3.92 | 3.94 | 4.33 | 0.15 | 0.00 | -0.25 | 1.834 | 1.107 | 118.98 | 20.9 |
| 10.7 | 1.58 | 2.10 | 1.85 | 0.01 | -0.24 | 0.59 | 3.98 | 4.18 | 4.43 | -0.13 | -0.03 | -0.17 | 1.793 | 1.171 | 126.95 | 22.0 |
| 10.8 | 1.41 | 1.54 | 1.57 | 0.12 | -0.29 | 0.51 | 3.78 | 4.55 | 4.39 | 0.03 | 0.09 | 0.05 | 1.732 | 1.223 | 133.87 | 22.8 |
| 10.9 | 1.34 | 1.14 | 1.19 | -0.01 | -0.39 | 0.54 | 3.65 | 4.23 | 4.27 | -0.18 | 0.12 | 0.02 | 1.651 | 1.227 | 135.53 | 22.8 |
| 11.0 | 1.57 | 1.38 | 1.50 | 0.39 | -0.44 | 0.54 | 3.77 | 4.10 | 4.16 | -0.24 | 0.01 | 0.03 | 1.697 | 1.182 | 131.78 | 22.1 |
| 11.1 | 1.71 | 1.48 | 1.52 | 0.60 | -0.54 | 0.61 | 3.82 | 4.01 | 4.15 | -0.01 | -0.15 | 0.18 | 1.712 | 1.167 | 131.24 | 22.2 |
| 11.2 | 1.21 | 1.24 | 1.21 | 0.45 | -0.39 | 0.52 | 4.17 | 4.37 | 4.55 | 0.20 | -0.26 | 0.30 | 1.696 | 1.287 | 146.09 | 24.4 |
| 11.3 | 1.02 | 0.98 | 1.21 | 0.37 | -0.28 | 0.36 | 3.99 | 4.38 | 4.46 | 0.24 | -0.26 | 0.42 | 1.655 | 1.292 | 148.01 | 24.3 |
| 11.4 | 1.00 | 0.45 | 0.39 | 0.45 | -0.15 | 0.14 | 3.88 | 4.45 | 4.58 | 0.44 | -0.24 | 0.31 | 1.574 | 1.367 | 157.91 | 26.0 |
| 11.5 | 1.08 | 0.39 | 0.53 | 0.27 | -0.13 | 0.23 | 3.96 | 4.22 | 4.13 | 0.50 | -0.15 | 0.22 | 1.552 | 1.321 | 153.93 | 24.9 |
| 11.6 | 0.86 | 0.19 | 0.51 | 0.14 | -0.24 | 0.29 | 4.15 | 3.95 | 4.00 | 0.64 | -0.24 | 0.18 | 1.514 | 1.332 | 156.59 | 25.4 |
| 11.7 | 0.65 | 0.03 | 0.35 | -0.16 | -0.24 | 0.28 | 4.14 | 3.82 | 3.89 | 0.65 | -0.25 | 0.29 | 1.468 | 1.346 | 159.65 | 25.8 |
| 11.8 | 0.47 | -0.23 | 0.40 | -0.26 | -0.09 | 0.29 | 4.05 | 3.61 | 3.82 | 0.39 | -0.29 | 0.45 | 1.423 | 1.345 | 160.90 | 26.1 |
| 11.9 | 0.06 | -0.31 | 0.14 | -0.37 | -0.07 | 0.12 | 3.98 | 3.20 | 3.83 | 0.33 | -0.23 | 0.28 | 1.348 | 1.361 | 164.19 | 26.8 |
| 12.0 | -0.01 | 0.00 | 0.11 | -0.24 | -0.06 | 0.09 | 3.56 | 2.90 | 3.67 | 0.06 | -0.36 | 0.29 | 1.306 | 1.294 | 157.35 | 25.3 |
| 12.1 | -0.32 | -0.14 | -0.30 | -0.12 | 0.18 | 0.11 | 3.48 | 2.83 | 3.45 | 0.02 | -0.29 | 0.36 | 1.226 | 1.325 | 162.54 | 26.8 |
| 12.2 | -0.26 | 0.24 | -0.09 | -0.09 | 0.27 | 0.09 | 3.12 | 2.63 | 3.15 | 0.09 | -0.04 | 0.22 | 1.210 | 1.225 | 151.50 | 24.2 |
| 12.3 | -0.05 | 0.38 | 0.00 | 0.03 | 0.04 | 0.15 | 2.80 | 2.69 | 3.06 | 0.11 | 0.18 | 0.26 | 1.217 | 1.170 | 145.91 | 22.6 |
| 12.4 | 0.03 | 0.30 | -0.06 | 0.03 | -0.16 | 0.17 | 2.88 | 3.03 | 3.10 | 0.23 | 0.15 | 0.45 | 1.244 | 1.207 | 151.71 | 23.4 |
| 12.5 | 0.17 | 0.23 | 0.01 | 0.06 | -0.31 | 0.09 | 2.95 | 2.77 | 2.88 | 0.29 | -0.20 | 0.34 | 1.226 | 1.169 | 148.05 | 22.7 |
| 12.6 | 0.08 | 0.26 | 0.12 | -0.06 | -0.03 | 0.05 | 2.78 | 2.73 | 2.66 | 0.36 | -0.14 | 0.38 | 1.201 | 1.134 | 144.86 | 21.6 |
| 12.7 | -0.24 | -0.11 | -0.05 | -0.23 | -0.05 | -0.05 | 2.82 | 2.73 | 2.84 | 0.27 | -0.12 | 0.31 | 1.154 | 1.210 | 155.71 | 24.3 |
| 12.8 | -0.09 | 0.17 | 0.05 | -0.17 | -0.10 | 0.04 | 2.57 | 2.62 | 2.67 | 0.25 | -0.07 | 0.37 | 1.154 | 1.134 | 147.16 | 22.0 |
| 12.9 | -0.08 | 0.04 | -0.03 | -0.27 | -0.10 | -0.12 | 2.46 | 2.58 | 2.72 | 0.17 | -0.26 | 0.46 | 1.132 | 1.143 | 149.39 | 22.5 |
| 13.0 | 0.06 | 0.05 | -0.06 | -0.21 | 0.01 | -0.16 | 2.41 | 2.49 | 2.53 | 0.07 | -0.27 | 0.36 | 1.117 | 1.109 | 146.17 | 21.6 |
| 13.1 | 0.06 | 0.02 | -0.07 | -0.15 | 0.05 | -0.21 | 2.51 | 2.54 | 2.54 | 0.07 | -0.18 | 0.27 | 1.125 | 1.124 | 149.19 | 22.0 |
| 13.2 | -0.15 | -0.06 | -0.12 | -0.10 | 0.05 | -0.12 | 2.37 | 2.21 | 2.23 | 0.10 | -0.20 | 0.27 | 1.040 | 1.092 | 146.03 | 22.2 |
| 13.3 | -0.17 | -0.05 | 0.07 | -0.15 | 0.17 | -0.21 | 2.22 | 2.35 | 2.21 | 0.16 | -0.18 | 0.38 | 1.052 | 1.075 | 144.85 | 21.4 |
| 13.4 | -0.12 | -0.22 | 0.11 | -0.16 | 0.15 | -0.30 | 1.97 | 2.13 | 2.16 | 0.13 | -0.09 | 0.22 | 1.003 | 1.040 | 141.26 | 21.2 |
| 13.5 | 0.21 | -0.04 | 0.30 | -0.23 | 0.17 | -0.28 | 1.92 | 1.83 | 2.19 | 0.10 | -0.03 | 0.17 | 1.034 | 0.956 | 130.87 | 18.4 |
| 13.6 | 0.24 | 0.10 | 0.21 | -0.18 | 0.10 | -0.33 | 2.08 | 1.87 | 2.42 | 0.08 | 0.05 | 0.18 | 1.076 | 0.986 | 135.95 | 18.6 |
| 13.7 | 0.11 | 0.16 | -0.03 | -0.20 | 0.08 | -0.35 | 2.23 | 1.92 | 2.33 | 0.08 | 0.07 | 0.05 | 1.060 | 1.021 | 141.73 | 19.9 |
| 13.8 | 0.01 | 0.17 | -0.07 | -0.24 | 0.02 | -0.23 | 2.06 | 1.96 | 2.16 | 0.06 | -0.03 | 0.09 | 1.024 | 1.006 | 140.75 | 20.0 |
| 13.9 | -0.02 | 0.02 | 0.11 | -0.21 | 0.06 | -0.33 | 1.84 | 1.77 | 1.94 | -0.04 | -0.04 | 0.06 | 0.972 | 0.952 | 134.15 | 19.3 |
| 14.0 | 0.15 | 0.14 | 0.19 | -0.17 | 0.11 | -0.28 | 1.99 | 1.75 | 2.02 | -0.09 | 0.00 | -0.06 | 1.022 | 0.941 | 133.54 | 18.3 |
| 14.1 | 0.10 | 0.21 | 0.25 | -0.05 | 0.10 | -0.28 | 1.94 | 1.65 | 2.16 | -0.08 | 0.02 | -0.04 | 1.027 | 0.932 | 133.20 | 17.7 |
| 14.2 | 0.09 | 0.26 | 0.10 | -0.07 | 0.12 | -0.27 | 1.85 | 1.66 | 2.11 | -0.02 | 0.11 | -0.04 | 1.007 | 0.930 | 133.85 | 17.8 |
| 14.3 | 0.03 | 0.32 | 0.09 | -0.06 | 0.02 | -0.34 | 1.90 | 1.66 | 1.99 | 0.03 | 0.12 | -0.10 | 0.999 | 0.924 | 133.99 | 18.0 |
| 14.4 | -0.11 | 0.32 | 0.11 | -0.16 | -0.03 | -0.26 | 1.71 | 1.59 | 2.08 | 0.02 | 0.08 | -0.27 | 0.974 | 0.918 | 134.05 | 18.3 |
| 14.5 | 0.00 | 0.46 | -0.09 | -0.11 | -0.10 | -0.13 | 1.56 | 1.63 | 2.02 | -0.02 | 0.01 | -0.28 | 0.965 | 0.899 | 132.13 | 17.5 |
| 14.6 | -0.02 | 0.36 | -0.11 | -0.12 | 0.00 | -0.08 | 1.53 | 1.75 | 1.78 | -0.05 | -0.01 | -0.21 | 0.939 | 0.898 | 132.91 | 18.1 |
| 14.7 | 0.07 | 0.35 | -0.05 | -0.07 | -0.02 | 0.01 | 1.45 | 1.61 | 1.88 | 0.02 | 0.04 | -0.24 | 0.941 | 0.875 | 130.32 | 16.9 |
| 14.8 | 0.08 | 0.39 | -0.17 | -0.15 | -0.06 | 0.01 | 1.46 | 1.78 | 1.71 | -0.02 | 0.03 | -0.16 | 0.937 | 0.881 | 132.23 | 17.5 |
| 14.9 | 0.12 | 0.22 | -0.08 | -0.06 | -0.07 | 0.03 | 1.36 | 1.64 | 1.48 | -0.10 | 0.01 | -0.16 | 0.889 | 0.839 | 126.77 | 16.9 |
| 15.0 | 0.13 | 0.18 | -0.01 | -0.01 | -0.10 | 0.04 | 1.29 | 1.53 | 1.53 | -0.01 | -0.06 | -0.13 | 0.881 | 0.823 | 125.06 | 16.4 |
| 15.1 | 0.17 | 0.29 | -0.04 | -0.04 | -0.02 | 0.15 | 1.24 | 1.52 | 1.45 | 0.01 | -0.05 | -0.12 | 0.879 | 0.797 | 121.91 | 15.7 |
| 15.2 | 0.27 | 0.30 | 0.04 | -0.07 | -0.04 | 0.10 | 1.16 | 1.39 | 1.28 | 0.00 | -0.04 | -0.03 | 0.865 | 0.738 | 113.72 | 14.1 |
| 15.3 | 0.40 | 0.33 | 0.16 | -0.04 | -0.05 | 0.08 | 1.18 | 1.45 | 1.21 | 0.02 | -0.04 | 0.01 | 0.898 | 0.713 | 110.52 | 12.8 |
| 15.4 | 0.37 | 0.29 | 0.29 | -0.08 | -0.08 | 0.04 | 1.26 | 1.39 | 1.32 | 0.03 | -0.10 | -0.02 | 0.916 | 0.721 | 112.53 | 12.7 |
| 15.5 | 0.24 | 0.22 | 0.13 | -0.08 | 0.01 | 0.02 | 1.18 | 1.33 | 1.31 | 0.04 | -0.11 | -0.01 | 0.861 | 0.739 | 116.12 | 14.1 |
| 16.0 | 0.66 | 0.66 | 0.53 | -0.01 | 0.08 | 0.01 | 1.01 | 1.17 | 1.14 | -0.01 | -0.05 | -0.01 | 0.971 | 0.571 | 92.55 | 7.8 |
| 16.5 | 0.80 | 0.59 | 0.47 | -0.04 | 0.16 | 0.05 | 1.18 | 1.13 | 1.30 | 0.00 | -0.01 | -0.01 | 0.993 | 0.607 | 101.51 | 8.8 |
| 17.0 | 0.77 | 0.72 | 0.48 | -0.08 | 0.05 | 0.01 | 1.20 | 1.16 | 1.09 | -0.06 | 0.06 | 0.05 | 0.996 | 0.579 | 99.76 | 8.0 |
| 17.5 | 0.83 | 0.75 | 0.64 | -0.08 | -0.01 | -0.03 | 1.01 | 1.19 | 1.02 | 0.00 | 0.09 | 0.03 | 1.010 | 0.531 | 94.16 | 6.6 |
| 18.0 | 1.08 | 0.72 | 0.70 | -0.04 | -0.05 | -0.03 | 1.16 | 1.11 | 0.97 | 0.00 | 0.07 | -0.06 | 1.048 | 0.515 | 93.99 | 6.2 |
| 18.5 | 1.11 | 0.84 | 0.85 | -0.12 | -0.05 | 0.01 | 1.18 | 0.92 | 0.90 | 0.08 | -0.01 | -0.05 | 1.073 | 0.467 | 87.52 | 5.0 |
| 19.0 | 1.15 | 1.10 | 1.12 | -0.12 | -0.16 | 0.06 | 1.29 | 0.91 | 1.14 | -0.01 | 0.03 | 0.01 | 1.161 | 0.478 | 92.08 | 5.3 |
| 19.5 | 1.11 | 1.23 | 0.96 | -0.20 | 0.02 | 0.08 | 1.44 | 1.02 | 1.14 | -0.16 | -0.14 | 0.00 | 1.168 | 0.514 | 101.58 | 5.9 |
| 20.0 | 0.96 | 1.29 | 1.17 | 0.00 | -0.02 | 0.06 | 1.26 | 1.28 | 1.00 | -0.16 | -0.04 | 0.04 | 1.180 | 0.501 | 101.56 | 5.7 |
| 20.5 | 1.38 | 1.43 | 1.35 | -0.14 | 0.12 | -0.14 | 1.34 | 1.44 | 1.39 | -0.19 | -0.05 | 0.12 | 1.294 | 0.537 | 111.65 | 6.8 |
| 21.0 | 1.24 | 1.31 | 1.02 | 0.22 | -0.06 | -0.12 | 2.12 | 1.83 | 1.92 | -0.09 | 0.09 | 0.06 | 1.319 | 0.742 | 157.87 | 11.2 |
| 21.5 | 0.57 | 0.86 | 0.63 | 0.07 | 0.03 | -0.07 | 1.78 | 1.76 | 1.73 | 0.13 | 0.00 | -0.06 | 1.134 | 0.774 | 168.74 | 12.1 |
| 22.0 | 0.77 | 0.67 | 0.78 | -0.19 | 0.00 | 0.04 | 1.78 | 1.78 | 1.45 | 0.00 | 0.05 | -0.11 | 1.132 | 0.737 | 164.40 | 11.1 |
| 22.5 | 0.59 | 0.51 | 0.55 | -0.15 | -0.11 | 0.02 | 1.68 | 1.41 | 1.39 | -0.07 | 0.00 | -0.04 | 1.035 | 0.722 | 164.56 | 11.3 |
| 23.0 | 0.54 | 0.62 | 0.66 | 0.08 | -0.13 | 0.15 | 1.75 | 1.45 | 1.23 | -0.17 | -0.08 | -0.01 | 1.050 | 0.702 | 163.75 | 10.5 |
| 23.5 | 0.33 | 0.73 | 0.78 | 0.02 | 0.04 | 0.01 | 1.86 | 1.68 | 1.39 | -0.08 | -0.04 | 0.09 | 1.088 | 0.754 | 179.62 | 11.8 |
| 24.0 | 0.24 | 0.73 | 0.92 | 0.06 | 0.07 | -0.13 | 1.52 | 1.84 | 1.42 | -0.17 | -0.11 | 0.09 | 1.083 | 0.736 | 178.97 | 11.6 |
| 24.5 | 0.35 | 0.58 | 0.86 | 0.21 | -0.04 | -0.06 | 1.38 | 2.02 | 1.93 | -0.05 | -0.06 | 0.00 | 1.112 | 0.799 | 198.41 | 13.1 |

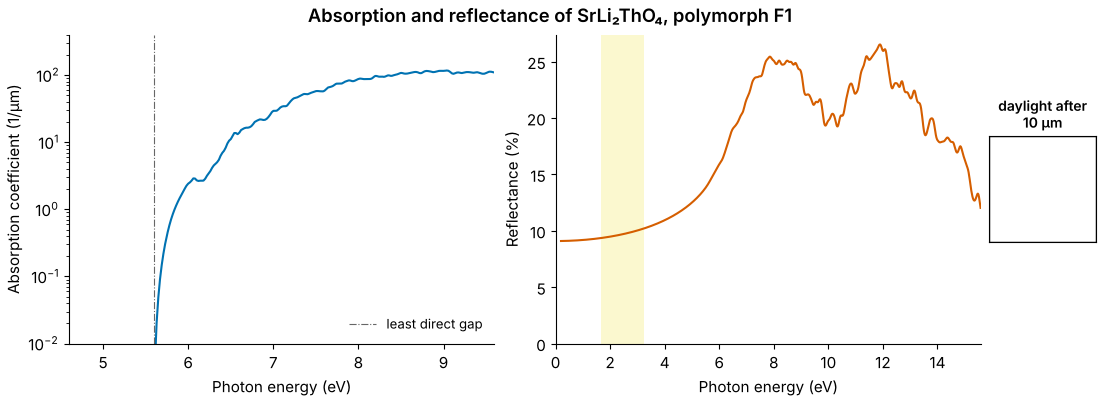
The absorption coefficient of the mean permittivity (left), and the reflectance face on as a mean over polarisations, smoothed by 0.05 eV (middle), moved up by 1.05 eV to HSE06's gap. Yellow marks the visible range. The square is the colour of daylight after 10 µm of the crystal, with no loss to reflection.

Daylight that has passed 10 µm of the crystal has the CIELAB coordinates L* 100, a* 0, b* 0, which is colourless. With no shift it has L* 100, a* 0, b* 0, which is colourless. Daylight and the eye are the CIE's standards, D65 and the observer of 1931.

These are the most prominent peaks of the mean ε₂ between bands below 16 eV, after smoothing by 0.1 eV. The shares are those of the transitions within 0.25 eV of each, by the shells on which they start and end.

| Energy (eV) | ε₂ | Largest shares |
| --- | --- | --- |
| 8.50 | 5.40 | O p → Th f 58% and O p → Th d 9% |
| 11.28 | 4.29 | O p → Sr d 35%, O p → Th d 16% and O p → Th f 13% |

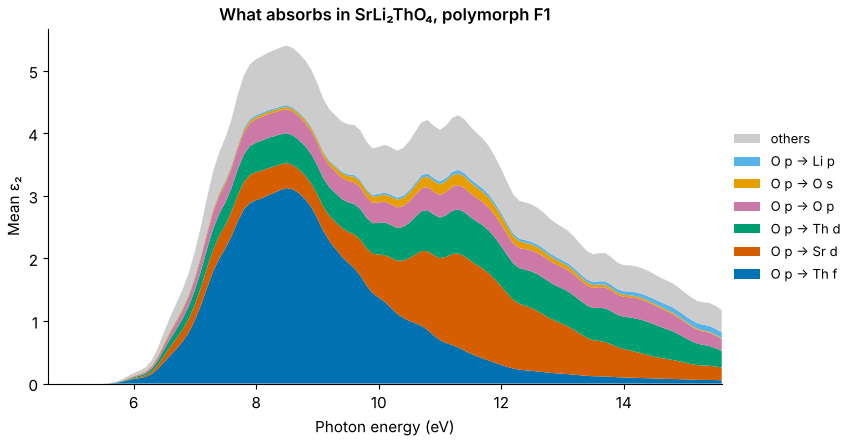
The mean ε₂, moved up by 1.05 eV to HSE06's gap, smoothed by 0.1 eV and split by the shells on which its transitions start and end. The shares are those at the coarser mesh's points, by the states' weights in the atoms' spheres.

#### Energy loss and films

A fast electron loses energy in proportion to −Im(1/ε), which peaks at a plasmon, where ε₁ passes through zero. A peak at which ε₁ stays far from zero comes from transitions between bands, and the main plasmon can lie above the range shown. Local fields, which are left out, move such peaks, and transitions above 30 eV count here only by their static part.

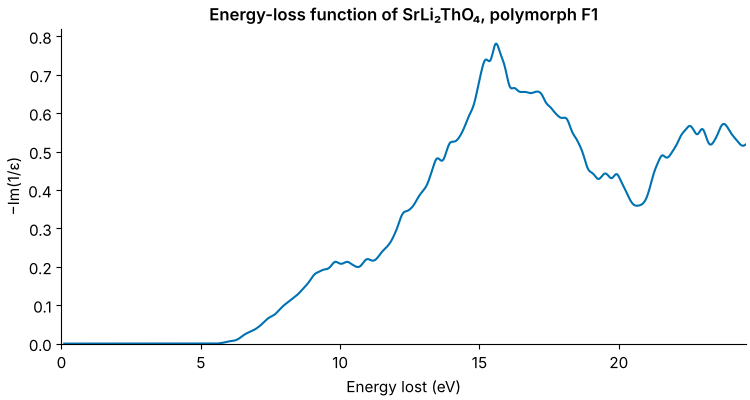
The loss function of the mean permittivity, as fast electrons would see it at small angles, moved up by 1.05 eV to HSE06's gap, smoothed by 0.1 eV.

| Peak (eV) | −Im(1/ε) | ε₁ there | ε₂ there |
| --- | --- | --- | --- |
| 15.60 | 0.78 | 0.35 | 1.12 |

A free-standing film of thickness d passes the share |(1 − r²) e^(iδ) / (1 − r² e^(2iδ))|² of the light, with r = (√ε − 1)/(√ε + 1) and δ = 2π √ε d/λ. The table gives it in %, for the mean permittivity.

| Wavelength (nm) | 50 nm | 200 nm | 1000 nm |
| --- | --- | --- | --- |
| 193 | 40.5 | 14.7 | 0.0 |
| 248 | 87.4 | 64.1 | 92.8 |
| 355 | 66.4 | 84.7 | 100.0 |
| 405 | 66.9 | 95.9 | 66.9 |
| 486 | 70.1 | 68.7 | 91.1 |
| 589 | 75.0 | 77.9 | 69.4 |
| 656 | 77.9 | 91.3 | 81.5 |
| 1064 | 89.0 | 77.7 | 69.2 |
| 1550 | 94.3 | 69.3 | 71.0 |
| 2500 | 97.7 | 77.7 | 69.4 |

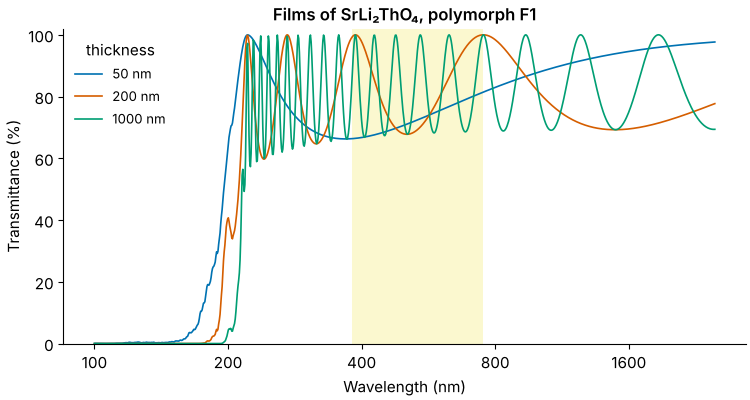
The transmittance of free-standing films of fine grains, with their interference fringes, moved up by 1.05 eV to HSE06's gap. Yellow marks the visible range.

#### Refractive index

Under the gap the principal indices are the roots of the tensor's eigenvalues, and the birefringence is the greatest less the least. The lattice's part, which lowers the index in the infrared, is left out.

| Wavelength (nm) | Least | Middle | Greatest | Mean | Birefringence |
| --- | --- | --- | --- | --- | --- |
| 248 | 2.062 | 2.106 | 2.114 | 2.094 | 0.051 |
| 355 | 1.932 | 1.963 | 1.964 | 1.953 | 0.032 |
| 405 | 1.910 | 1.939 | 1.940 | 1.930 | 0.030 |
| 486 | 1.889 | 1.916 | 1.918 | 1.908 | 0.029 |
| 589 | 1.875 | 1.900 | 1.903 | 1.893 | 0.028 |
| 656 | 1.870 | 1.894 | 1.897 | 1.887 | 0.027 |
| 1064 | 1.855 | 1.879 | 1.882 | 1.872 | 0.026 |
| 1550 | 1.851 | 1.874 | 1.877 | 1.867 | 0.026 |
| 2500 | 1.849 | 1.871 | 1.874 | 1.865 | 0.026 |
| 5000 | 1.848 | 1.870 | 1.873 | 1.864 | 0.026 |

The Abbe number is (n₅₈₉ − 1)/(n₄₈₆ − n₆₅₆) = 0.8928/0.02090 = 43. Infrared phonons and excitons, which are missing, would both lower it.

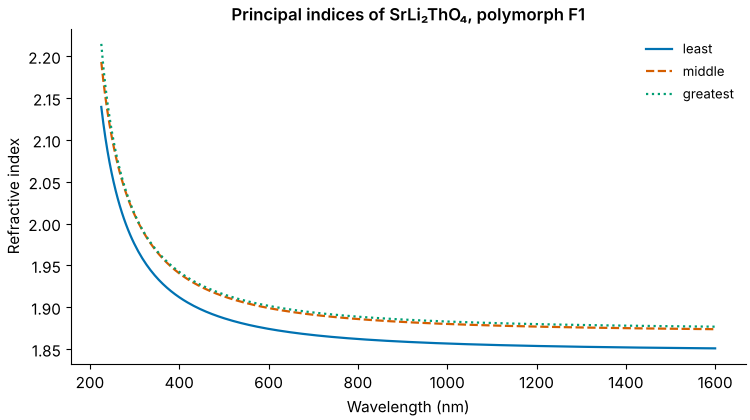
The three principal refractive indices where the crystal doesn't absorb by direct transitions, moved up by 1.05 eV to HSE06's gap. The lattice's part is left out.

Up to 4.20 eV the mean permittivity fits Sellmeier's form n² = 1.8088 + 1.6635 λ²/(λ² − 0.02156), with λ in µm, and misses by 1.8e-04 as a root mean square. From it come the group index, n − λ dn/dλ, and the dispersion of the group velocity, λ³/(2πc²) d²n/dλ². The lattice's part, which turns the dispersion negative in the infrared, is left out.

| Wavelength (nm) | Index | Group index | Dispersion (fs²/mm) |
| --- | --- | --- | --- |
| 355 | 1.953 | 2.165 | 495 |
| 405 | 1.930 | 2.080 | 380 |
| 486 | 1.908 | 2.004 | 278 |
| 589 | 1.893 | 1.955 | 209 |
| 656 | 1.887 | 1.936 | 181 |
| 1064 | 1.872 | 1.890 | 102 |
| 1550 | 1.867 | 1.876 | 68 |
| 2500 | 1.865 | 1.868 | 41 |

#### Excitons

The band structure's run gave the edges' curvatures along x, y and z, as inverse masses in units of the free electron's: 0.619, 1.417, 0.010 for holes and 1.102, 1.774, 1.333 for electrons. Their means are 0.682 and 1.403, so the reduced mass is μ = 1/(0.682 + 1.403) = 0.480. With the electronic permittivity ε = 3.47, the hydrogen model binds an exciton by 13.606 eV × μ/ε² = 541 meV, at a radius of 0.529 Å × ε/μ = 3.8 Å. That radius is under 8 Å, the least at which the model is trusted here, so the number only says that the exciton is tightly bound.

#### Error bars

Each value was found again from the coarser mesh's spectrum, and with the gap raised by its own error bar. Its error bar is the root of the sum of the two changes' squares. That covers the sampling of the Brillouin zone alone. The last column has each value with r²SCAN+rVV10's own gap, and so shows how much it hangs on the functional. Neither covers excitons, local fields or the lattice's motion.

|  | Finer mesh | Coarser mesh | Gap raised by its error bar | ± | With no shift |
| --- | --- | --- | --- | --- | --- |
| Mean electronic permittivity after the shift | 3.472 | 3.472 | 3.471 | 0.001 | 3.739 |
| Least principal permittivity | 3.412 | 3.412 | 3.411 | 0.001 | 3.668 |
| Greatest principal permittivity | 3.508 | 3.508 | 3.507 | 0.001 | 3.780 |
| Mean index at 589 nm | 1.8928 | 1.8927 | 1.8924 | 0.0003 | 1.9759 |
| Birefringence at 589 nm without local fields | 0.0276 | 0.0277 | 0.0276 | 0.0001 | 0.0321 |
| Abbe number | 42.7 | 42.7 | 42.8 | 0.1 | 31.6 |
| Energy at which absorption first reaches 1 per µm (eV) | 5.840 | 5.884 | 5.845 | 0.044 | 4.823 |
| Absorption 0.5 eV above the least direct gap (1/µm) | 2.71 | 2.79 | 2.73 | 0.08 | 2.23 |
| Absorption 1 eV above the least direct gap (1/µm) | 13.76 | 14.59 | 13.73 | 0.83 | 11.46 |
| Reflectance at 589 nm (%) | 9.52 | 9.52 | 9.52 | 0.01 | 10.75 |

The error bar of HSE06's gaps is the 0.0047 eV between its two meshes, and covers the mesh alone.

#### Limits

The shift rests on HSE06. Another hybrid can give another gap, which the error bars don't cover.

The exciton's radius is too small for the hydrogen model, so its binding is only a rough size.

Local fields differ between the axes, so they can change the birefringence by far more than its error bar here. A self-consistent response to a field includes them, and this spectrum doesn't.



Further known sources of error: the limited number of empty bands.

## Carrier masses, polarons and mobility of SrLi2ThO4 (F1)

The bands are VASP's, in r²SCAN, with a Hubbard U where the polymorph has one.

The values are those of state F1-1, which stands for the polymorph.

### The bands

The cell, in Å, is the one relaxed in r²SCAN+rVV10, with 16 atoms. Tensors below are in its Cartesian frame, directions in square brackets are the nearest short multiples of its vectors, within 8°, and k-points are fractions of its reciprocal vectors.

```
    5.8087     0.0006     0.0159
   -1.1827     5.7181     0.0617
   -0.0407    -0.4808     6.1897
```

The density was found in r²SCAN with spin–orbit coupling, in VASP, with plane waves to 500 eV on a 5×5×4 mesh. rVV10, which serves the forces, is left out.

VASP printed these iterations, with the energy, its change and the residuals:

```
       N       E                     dE             d eps       ncg     rms          rms(c)
DAV:   1    -0.302605249826E+03   -0.30261E+03   -0.43812E+00 18660   0.136E+01    0.145E+01
DAV:   2    -0.302570678285E+03    0.34572E-01   -0.43295E-01 22070   0.437E+00    0.120E+01
DAV:   3    -0.302549132737E+03    0.21546E-01   -0.72131E-01 23010   0.469E+00    0.406E+00
DAV:   4    -0.302545152726E+03    0.39800E-02   -0.10562E-01 22090   0.154E+00    0.426E+00
DAV:   5    -0.302523993078E+03    0.21160E-01   -0.49287E-02 22800   0.139E+00    0.180E+00
DAV:   6    -0.302519792233E+03    0.42008E-02   -0.13886E-02 21400   0.592E-01    0.799E-01
DAV:   7    -0.302519049877E+03    0.74236E-03   -0.28384E-03 24920   0.300E-01    0.427E-01
DAV:   8    -0.302518819840E+03    0.23004E-03   -0.12776E-03 22920   0.208E-01    0.750E-02
DAV:   9    -0.302518822692E+03   -0.28523E-05   -0.38773E-04 24450   0.102E-01    0.687E-02
DAV:  10    -0.302518822975E+03   -0.28304E-06   -0.17342E-05 11640   0.249E-02
   1 F= -.30251882E+03 E0= -.30251882E+03  d E =-.564406E-32  mag=     0.0000     0.0000    -0.0000
```

Transport needs the bands' slopes within a few kT of each edge, which a uniform mesh smooths over where a valley is narrow. So the levels were found on an 8×8×8 mesh, and its spacing was then halved, up to three times, wherever a band bends sharply near an edge. That gave 358 distinct k-points, 260 of them on the uniform mesh. 9 valence and 5 conduction bands come within 1.2 eV of the edges, and BoltzTraP2 fitted each by a Fourier series that reaches 91 Å in real space.

These are the levels in eV that VASP returned at the 160 k-points that come nearest to either edge, with the nearest first. V1 is the highest valence level and C1 the lowest conduction level, and each stands for a pair of spinors.

| k | V3 | V2 | V1 | C1 | C2 | C3 |
| --- | --- | --- | --- | --- | --- | --- |
| (0, 0, 0) | 3.0357 | 3.2840 | 3.6233 | 8.1744 | 9.0470 | 9.1372 |
| (0.062, −0.062, 0.25) | 3.0914 | 3.3518 | 3.6281 | 8.4121 | 8.7744 | 8.9224 |
| (0.125, −0.125, 0.312) | 3.0980 | 3.3707 | 3.6278 | 8.4904 | 8.6783 | 8.9238 |
| (0.062, −0.062, 0.312) | 3.1149 | 3.3735 | 3.6277 | 8.4826 | 8.7027 | 8.8536 |
| (0.062, −0.062, 0.188) | 3.0626 | 3.3300 | 3.6264 | 8.3355 | 8.8559 | 8.9987 |
| (0.125, −0.125, 0.25) | 3.0844 | 3.3589 | 3.6259 | 8.4413 | 8.7417 | 8.9862 |
| (0.125, −0.125, 0.375) | 3.1112 | 3.3815 | 3.6257 | 8.5216 | 8.6349 | 8.8778 |
| (0.062, −0.062, 0.375) | 3.1297 | 3.3914 | 3.6250 | 8.5320 | 8.6523 | 8.8009 |
| (0.062, −0.062, 0.125) | 3.0442 | 3.3120 | 3.6234 | 8.2675 | 8.9352 | 9.0709 |
| (0.125, −0.062, 0.25) | 3.0926 | 3.3342 | 3.6233 | 8.4290 | 8.7297 | 8.9404 |
| (0, 0, 0.062) | 3.0243 | 3.2900 | 3.6231 | 8.1935 | 9.0249 | 9.1016 |
| (0.125, −0.062, 0.312) | 3.1111 | 3.3552 | 3.6228 | 8.4932 | 8.6664 | 8.8729 |
| (0, 0, 0.125) | 3.0322 | 3.3061 | 3.6226 | 8.2471 | 8.9641 | 9.0334 |
| (0, 0, 0.188) | 3.0688 | 3.3277 | 3.6220 | 8.3249 | 8.8813 | 8.9561 |
| (0.188, −0.125, 0.312) | 3.1000 | 3.3511 | 3.6218 | 8.4993 | 8.6466 | 8.9386 |
| (0, 0, 0.25) | 3.1026 | 3.3512 | 3.6210 | 8.4122 | 8.7949 | 8.8778 |
| (0.125, −0.062, 0.188) | 3.0728 | 3.3162 | 3.6208 | 8.3590 | 8.8033 | 9.0159 |
| (0.062, −0.062, 0.438) | 3.1370 | 3.4027 | 3.6202 | 8.5486 | 8.6355 | 8.7682 |
| (0.125, −0.125, 0.188) | 3.0751 | 3.3499 | 3.6202 | 8.3857 | 8.8145 | 9.0563 |
| (0.188, −0.125, 0.25) | 3.0949 | 3.3453 | 3.6199 | 8.4598 | 8.6993 | 8.9940 |
| (0.062, −0.062, 0.062) | 3.0441 | 3.3014 | 3.6198 | 8.2215 | 8.9966 | 9.1277 |
| (0.125, −0.125, 0.438) | 3.1212 | 3.3871 | 3.6197 | 8.5293 | 8.6189 | 8.8513 |
| (0, 0, 0.312) | 3.1271 | 3.3740 | 3.6196 | 8.4926 | 8.7195 | 8.8071 |
| (0.188, −0.125, 0.375) | 3.1046 | 3.3588 | 3.6192 | 8.5203 | 8.6147 | 8.8971 |
| (0.125, −0.062, 0.375) | 3.1236 | 3.3735 | 3.6190 | 8.5358 | 8.6254 | 8.8215 |
| (0.188, −0.188, 0.312) | 3.1092 | 3.3737 | 3.6184 | 8.4945 | 8.6672 | 8.9905 |
| (0, 0, 0.375) | 3.1405 | 3.3936 | 3.6177 | 8.5472 | 8.6704 | 8.7509 |
| (0.188, −0.188, 0.375) | 3.1090 | 3.3707 | 3.6173 | 8.5012 | 8.6359 | 8.9555 |
| (0.062, −0.062, 0) | 3.0321 | 3.2997 | 3.6161 | 8.2076 | 9.0224 | 9.1530 |
| (0, 0, 0.438) | 3.1454 | 3.4075 | 3.6159 | 8.5598 | 8.6627 | 8.7135 |
| (0.062, 0, 0.188) | 3.0764 | 3.3113 | 3.6155 | 8.3348 | 8.8441 | 8.9654 |
| (0.062, 0, 0.25) | 3.1080 | 3.3358 | 3.6154 | 8.4193 | 8.7624 | 8.8885 |
| (0, 0, 0.5) | 3.1463 | 3.4128 | 3.6152 | 8.5565 | 8.6697 | 8.6986 |
| (0.062, −0.062, 0.5) | 3.1396 | 3.4051 | 3.6150 | 8.5492 | 8.6413 | 8.7523 |
| (0.062, 0, 0.125) | 3.0477 | 3.2915 | 3.6140 | 8.2603 | 8.9261 | 9.0386 |
| (0.188, −0.188, 0.25) | 3.1079 | 3.3800 | 3.6139 | 8.4739 | 8.7169 | 9.0367 |
| (0.188, −0.125, 0.188) | 3.0815 | 3.3455 | 3.6139 | 8.4132 | 8.7631 | 9.0535 |
| (0.062, 0, 0.312) | 3.1304 | 3.3610 | 3.6134 | 8.4974 | 8.6930 | 8.8178 |
| (0.125, −0.062, 0.438) | 3.1295 | 3.3849 | 3.6126 | 8.5432 | 8.6204 | 8.7896 |
| (0.125, −0.125, 0.125) | 3.0687 | 3.3449 | 3.6125 | 8.3354 | 8.8868 | 9.1210 |
| (0.062, −0.062, −0.062) | 3.0138 | 3.3054 | 3.6125 | 8.2291 | 9.0066 | 9.1084 |
| (0.188, −0.125, 0.438) | 3.1113 | 3.3627 | 3.6125 | 8.5210 | 8.6072 | 8.8733 |
| (0.125, −0.125, 0.5) | 3.1251 | 3.3854 | 3.6116 | 8.5299 | 8.6199 | 8.8414 |
| (0.062, 0, 0.062) | 3.0453 | 3.2803 | 3.6116 | 8.2100 | 8.9923 | 9.1004 |
| (0.062, 0, 0) | 3.0379 | 3.2802 | 3.6087 | 8.1936 | 9.0220 | 9.1447 |
| (0.188, −0.188, 0.438) | 3.1157 | 3.3666 | 3.6110 | 8.4985 | 8.6214 | 8.9377 |
| (0.062, −0.062, −0.438) | 3.1388 | 3.3985 | 3.6108 | 8.5570 | 8.6501 | 8.7495 |
| (0.125, −0.062, 0.062) | 3.0492 | 3.3030 | 3.6100 | 8.2566 | 8.9384 | 9.1438 |
| (0.062, 0, 0.375) | 3.1414 | 3.3835 | 3.6097 | 8.5489 | 8.6510 | 8.7615 |
| (0.062, −0.062, −0.125) | 3.0328 | 3.3167 | 3.6094 | 8.2826 | 8.9562 | 9.0274 |
| (0.062, −0.062, −0.375) | 3.1334 | 3.3848 | 3.6082 | 8.5576 | 8.6648 | 8.7682 |
| (0.062, −0.062, −0.188) | 3.0665 | 3.3320 | 3.6074 | 8.3584 | 8.8786 | 8.9461 |
| (0.062, −0.062, −0.312) | 3.1203 | 3.3676 | 3.6068 | 8.5159 | 8.7133 | 8.8122 |
| (0.062, −0.062, −0.25) | 3.0975 | 3.3495 | 3.6066 | 8.4421 | 8.7906 | 8.8737 |
| (0.062, 0, −0.062) | 3.0202 | 3.2901 | 3.6055 | 8.2143 | 9.0074 | 9.1242 |
| (0.125, −0.062, 0.5) | 3.1297 | 3.3881 | 3.6052 | 8.5417 | 8.6308 | 8.7741 |
| (0.062, 0, 0.438) | 3.1433 | 3.3994 | 3.6051 | 8.5570 | 8.6514 | 8.7241 |
| (0.062, −0.125, 0.312) | 3.0951 | 3.3802 | 3.6037 | 8.4904 | 8.7116 | 8.8991 |
| (0.125, −0.062, 0) | 3.0309 | 3.3046 | 3.6036 | 8.2450 | 8.9740 | 9.1613 |
| (0.125, −0.125, −0.438) | 3.1215 | 3.3767 | 3.6035 | 8.5395 | 8.6259 | 8.8426 |
| (0.188, −0.125, 0.5) | 3.1132 | 3.3604 | 3.6032 | 8.5212 | 8.6094 | 8.8650 |
| (0.25, −0.25, 0.375) | 3.1580 | 3.3649 | 3.6027 | 8.4617 | 8.6598 | 9.0052 |
| (0.062, −0.125, 0.375) | 3.1107 | 3.3925 | 3.6027 | 8.5261 | 8.6588 | 8.8509 |
| (0.062, 0, −0.125) | 3.0285 | 3.3075 | 3.6026 | 8.2678 | 8.9574 | 9.0474 |
| (0, 0.062, −0.25) | 3.0829 | 3.3578 | 3.6025 | 8.4169 | 8.8062 | 8.9029 |
| (0, 0.062, −0.312) | 3.1065 | 3.3799 | 3.6022 | 8.4879 | 8.7287 | 8.8329 |
| (0, 0.062, −0.188) | 3.0537 | 3.3335 | 3.6019 | 8.3389 | 8.8920 | 8.9812 |
| (0.188, −0.188, 0.5) | 3.1184 | 3.3577 | 3.6016 | 8.4992 | 8.6154 | 8.9370 |
| (0.062, −0.125, 0.25) | 3.0770 | 3.3645 | 3.6015 | 8.4368 | 8.7837 | 8.9644 |
| (0, 0.062, −0.125) | 3.0316 | 3.3106 | 3.6014 | 8.2686 | 8.9721 | 9.0572 |
| (0.062, 0, 0.5) | 3.1402 | 3.4062 | 3.6010 | 8.5547 | 8.6634 | 8.7065 |
| (0, 0.062, −0.062) | 3.0383 | 3.2933 | 3.6009 | 8.2203 | 9.0285 | 9.1183 |
| (0, 0.062, −0.375) | 3.1221 | 3.3973 | 3.6008 | 8.5377 | 8.6725 | 8.7795 |
| (0, 0.062, 0) | 3.0432 | 3.2858 | 3.6005 | 8.2042 | 9.0452 | 9.1344 |
| (0, 0.062, 0.125) | 3.0452 | 3.3015 | 3.6006 | 8.2784 | 8.9552 | 9.0123 |
| (0, 0.062, 0.062) | 3.0311 | 3.2895 | 3.6005 | 8.2247 | 9.0191 | 9.0833 |
| (0, 0.062, 0.188) | 3.0804 | 3.3186 | 3.6005 | 8.3556 | 8.8698 | 8.9383 |
| (0.125, −0.188, 0.312) | 3.0981 | 3.3804 | 3.6002 | 8.5008 | 8.6917 | 8.9758 |
| (0.062, 0, −0.188) | 3.0583 | 3.3293 | 3.6000 | 8.3439 | 8.8833 | 8.9599 |
| (0, 0.062, 0.25) | 3.1124 | 3.3390 | 3.5999 | 8.4415 | 8.7836 | 8.8647 |
| (0.125, −0.188, 0.375) | 3.1076 | 3.3827 | 3.5995 | 8.5144 | 8.6502 | 8.9346 |
| (0, 0.062, 0.312) | 3.1338 | 3.3612 | 3.5987 | 8.5173 | 8.7122 | 8.7986 |
| (0.062, −0.125, 0.438) | 3.1220 | 3.3992 | 3.5987 | 8.5379 | 8.6346 | 8.8236 |
| (0, 0.062, −0.438) | 3.1313 | 3.4078 | 3.5984 | 8.5545 | 8.6505 | 8.7465 |
| (0.062, 0, −0.438) | 3.1349 | 3.4029 | 3.5983 | 8.5626 | 8.6623 | 8.7147 |
| (0.062, 0, −0.25) | 3.0884 | 3.3523 | 3.5981 | 8.4284 | 8.7992 | 8.8772 |
| (0.062, 0, −0.312) | 3.1116 | 3.3737 | 3.5973 | 8.5055 | 8.7220 | 8.8059 |
| (0, 0.062, 0.375) | 3.1427 | 3.3830 | 3.5972 | 8.5587 | 8.6730 | 8.7490 |
| (0.062, 0, −0.375) | 3.1264 | 3.3912 | 3.5972 | 8.5562 | 8.6705 | 8.7501 |
| (0.125, −0.125, 0) | 3.0373 | 3.3378 | 3.5970 | 8.2921 | 8.9838 | 9.1468 |
| (0.125, −0.125, −0.375) | 3.1111 | 3.3639 | 3.5966 | 8.5489 | 8.6424 | 8.8545 |
| (0, 0.062, 0.5) | 3.1375 | 3.4093 | 3.5966 | 8.5533 | 8.6546 | 8.7305 |
| (0.25, −0.25, 0.25) | 3.1391 | 3.4096 | 3.5964 | 8.4760 | 8.7222 | 9.0507 |
| (0, 0.062, 0.438) | 3.1423 | 3.4004 | 3.5962 | 8.5583 | 8.6642 | 8.7268 |
| (0.125, −0.188, 0.25) | 3.0955 | 3.3790 | 3.5956 | 8.4723 | 8.7529 | 9.0328 |
| (0.125, −0.188, 0.438) | 3.1195 | 3.3823 | 3.5942 | 8.5134 | 8.6314 | 8.9138 |
| (0.062, −0.125, 0.5) | 3.1285 | 3.3976 | 3.5931 | 8.5381 | 8.6336 | 8.8132 |
| (0.5, 0.5, 0.5) | 3.2366 | 3.3032 | 3.5915 | 8.3198 | 8.6971 | 8.9751 |
| (0.188, −0.188, −0.438) | 3.1097 | 3.3443 | 3.5915 | 8.5112 | 8.6133 | 8.9493 |
| (0.25, −0.125, 0.25) | 3.1115 | 3.3298 | 3.5898 | 8.4854 | 8.6666 | 8.9814 |
| (0.25, −0.125, 0.375) | 3.1209 | 3.3263 | 3.5884 | 8.5176 | 8.6069 | 8.9052 |
| (0.375, −0.375, 0.375) | 3.2126 | 3.3619 | 3.5884 | 8.3715 | 8.7200 | 9.0054 |
| (0.062, −0.125, −0.438) | 3.1302 | 3.3870 | 3.5883 | 8.5451 | 8.6426 | 8.8127 |
| (0.125, −0.125, −0.25) | 3.0745 | 3.3406 | 3.5876 | 8.4773 | 8.7697 | 8.9175 |
| (0.125, −0.125, −0.125) | 3.0263 | 3.3325 | 3.5875 | 8.3536 | 8.9516 | 9.0090 |
| (0.25, −0.25, 0.5) | 3.1439 | 3.3264 | 3.5869 | 8.4575 | 8.6279 | 9.0071 |
| (0.125, −0.188, 0.5) | 3.1250 | 3.3755 | 3.5865 | 8.5115 | 8.6271 | 8.9114 |
| (0.125, 0, 0.25) | 3.1010 | 3.3122 | 3.5814 | 8.4478 | 8.7167 | 8.8986 |
| (0.188, −0.062, 0.062) | 3.0353 | 3.3037 | 3.5799 | 8.3171 | 8.8756 | 9.1271 |
| (0.125, 0, 0.125) | 3.0642 | 3.2726 | 3.5792 | 8.3047 | 8.8654 | 9.0510 |
| (0.25, −0.125, 0.125) | 3.0403 | 3.3493 | 3.5791 | 8.4180 | 8.7800 | 9.0596 |
| (0.125, −0.188, −0.438) | 3.1200 | 3.3618 | 3.5791 | 8.5197 | 8.6303 | 8.9218 |
| (0.5, 0.5, 0.375) | 3.2110 | 3.3268 | 3.5779 | 8.3581 | 8.7032 | 8.9981 |
| (0.375, −0.375, 0.25) | 3.1710 | 3.4099 | 3.5769 | 8.4281 | 8.7747 | 9.0316 |
| (0.125, 0, 0.062) | 3.0529 | 3.2687 | 3.5757 | 8.2606 | 8.9301 | 9.1124 |
| (0.125, 0, 0.375) | 3.1272 | 3.3633 | 3.5742 | 8.5561 | 8.6285 | 8.7720 |
| (0.25, −0.125, 0.5) | 3.1063 | 3.3219 | 3.5736 | 8.5135 | 8.6048 | 8.8829 |
| (0.188, −0.062, 0) | 3.0171 | 3.3062 | 3.5730 | 8.3076 | 8.9184 | 9.1282 |
| (0.375, −0.375, 0.5) | 3.2183 | 3.3104 | 3.5727 | 8.3648 | 8.6720 | 9.0158 |
| (0.25, −0.25, 0.125) | 3.1008 | 3.4341 | 3.5723 | 8.4695 | 8.8245 | 9.0920 |
| (0.125, 0, 0) | 3.0362 | 3.2723 | 3.5714 | 8.2477 | 8.9674 | 9.1528 |
| (0.375, 0.5, 0.375) | 3.1946 | 3.3311 | 3.5711 | 8.3608 | 8.7263 | 8.9933 |
| (0.062, 0.062, 0) | 3.0526 | 3.2649 | 3.5577 | 8.2376 | 9.0218 | 9.1259 |
| (0.125, 0, −0.062) | 3.0217 | 3.2814 | 3.5672 | 8.2683 | 8.9657 | 9.1310 |
| (0.375, −0.25, 0.375) | 3.1881 | 3.3407 | 3.5658 | 8.4382 | 8.6640 | 8.9749 |
| (0.25, −0.25, −0.375) | 3.1029 | 3.2879 | 3.5650 | 8.4980 | 8.6134 | 9.0708 |
| (0.5, 0.375, 0.5) | 3.1747 | 3.3116 | 3.5629 | 8.3585 | 8.6728 | 8.9618 |
| (0.125, 0, −0.125) | 3.0265 | 3.2964 | 3.5628 | 8.3184 | 8.9279 | 9.0512 |
| (0.375, 0.5, 0.25) | 3.1835 | 3.3611 | 3.5624 | 8.4438 | 8.7649 | 9.0447 |
| (0.125, 0, 0.5) | 3.1229 | 3.3865 | 3.5619 | 8.5457 | 8.6623 | 8.7174 |
| (0.25, −0.125, 0) | 2.9919 | 3.3492 | 3.5608 | 8.3858 | 8.8867 | 9.0731 |
| (0.375, −0.25, 0.25) | 3.1447 | 3.3910 | 3.5596 | 8.4634 | 8.7161 | 9.0114 |
| (0.25, −0.375, 0.25) | 3.1590 | 3.4151 | 3.5585 | 8.4683 | 8.7868 | 9.0673 |
| (0.5, 0.375, −0.375) | 3.1601 | 3.3451 | 3.5574 | 8.3781 | 8.7207 | 8.9530 |
| (0.062, 0.062, −0.062) | 3.0351 | 3.2760 | 3.5560 | 8.2551 | 9.0114 | 9.1300 |
| (0.125, 0, −0.25) | 3.0708 | 3.3385 | 3.5554 | 8.4641 | 8.7865 | 8.8767 |
| (0.25, −0.125, −0.375) | 3.0752 | 3.3106 | 3.5549 | 8.5371 | 8.6245 | 8.9032 |
| (0.375, −0.25, 0.5) | 3.1816 | 3.2864 | 3.5547 | 8.4428 | 8.6229 | 8.9809 |
| (0.125, 0, −0.375) | 3.1044 | 3.3748 | 3.5543 | 8.5669 | 8.6689 | 8.7518 |
| (0.125, −0.25, 0.375) | 3.1233 | 3.3735 | 3.5533 | 8.5099 | 8.6688 | 8.9833 |
| (0.25, −0.375, 0.125) | 3.1448 | 3.4141 | 3.5522 | 8.5156 | 8.8864 | 9.0810 |
| (0.25, −0.375, 0.375) | 3.1752 | 3.3677 | 3.5521 | 8.4197 | 8.7215 | 9.0279 |
| (0.375, 0.5, 0.5) | 3.1756 | 3.3142 | 3.5512 | 8.3394 | 8.7105 | 8.9595 |
| (0, 0.125, −0.375) | 3.0993 | 3.3937 | 3.5497 | 8.5375 | 8.6767 | 8.8240 |
| (0.5, 0.375, 0.375) | 3.1779 | 3.2927 | 3.5497 | 8.4107 | 8.6433 | 9.0183 |
| (0.25, −0.25, 0) | 3.0669 | 3.4014 | 3.5495 | 8.4621 | 8.9031 | 9.1161 |
| (0, 0.125, 0.25) | 3.1120 | 3.3199 | 3.5488 | 8.4942 | 8.7759 | 8.8689 |
| (0.25, −0.25, −0.25) | 3.0431 | 3.2883 | 3.5483 | 8.5123 | 8.6862 | 9.1375 |
| (0, 0.125, −0.25) | 3.0655 | 3.3595 | 3.5473 | 8.4508 | 8.8144 | 8.9389 |
| (0.125, −0.25, 0.25) | 3.1188 | 3.3879 | 3.5473 | 8.5049 | 8.7654 | 9.0732 |
| (0, 0.125, 0.125) | 3.0603 | 3.2914 | 3.5465 | 8.3549 | 8.9472 | 8.9967 |
| (0, 0.125, 0.375) | 3.1324 | 3.3675 | 3.5461 | 8.5605 | 8.6746 | 8.7896 |
| (0, 0.125, 0.5) | 3.1223 | 3.4002 | 3.5459 | 8.5460 | 8.6432 | 8.7869 |
| (0.375, −0.375, −0.375) | 3.1970 | 3.2679 | 3.5455 | 8.4245 | 8.6372 | 9.0840 |
| (0.25, −0.125, −0.125) | 2.9829 | 3.3299 | 3.5452 | 8.4212 | 8.9014 | 8.9883 |
| (0.375, −0.375, 0.125) | 3.1311 | 3.4160 | 3.5446 | 8.5001 | 8.8278 | 9.0679 |
| (0.25, −0.125, −0.25) | 3.0273 | 3.3126 | 3.5432 | 8.4968 | 8.7455 | 8.9468 |
| (0.375, −0.25, 0.125) | 3.0769 | 3.4077 | 3.5426 | 8.4865 | 8.7814 | 9.0676 |
| (0.5, 0.5, 0.25) | 3.1870 | 3.3397 | 3.5426 | 8.4614 | 8.7202 | 9.0441 |
| (0, 0.125, −0.125) | 3.0535 | 3.3139 | 3.5424 | 8.3356 | 8.9768 | 9.0837 |

BoltzTraP2 returned 3.6305 eV for the valence band's top and 8.1744 eV for the conduction band's bottom. Their difference is a gap of 4.544 eV, against 4.551 eV in the run that relaxed the cell, which had rVV10 and other settings, and no spin–orbit coupling. A semilocal gap is too narrow, and a hybrid functional widens it by mixing in exact exchange. In separate runs in our DFT code, the dielectric-dependent hybrid of r²SCAN made this state's gap 2.229 eV wider than r²SCAN did, so for transport the two sides were moved that much further apart. That matters only for carriers that heat excites across it, and leaves the masses as they are.

A series can swing between its points, so 32 further k-points beside the edges were calculated and kept out of the fit:

| k | V1 calculated | V1 fitted | C1 calculated | C1 fitted |
| --- | --- | --- | --- | --- |
| (0.004, −0.009, −0.005) | 3.6230 | 3.6230 | 8.1751 | 8.1751 |
| (−0.02, −0.007, 0.014) | 3.6202 | 3.6203 | 8.1782 | 8.1783 |
| (−0.012, 0.024, −0.035) | 3.6220 | 3.6221 | 8.1839 | 8.1838 |
| (−0.051, 0.044, 0.028) | 3.6181 | 3.6182 | 8.1985 | 8.1985 |
| (0.004, −0.009, 0.12) | 3.6229 | 3.6229 | 8.2410 | 8.2410 |
| (−0.02, −0.007, 0.139) | 3.6177 | 3.6177 | 8.2662 | 8.2661 |
| (−0.012, 0.024, 0.09) | 3.6201 | 3.6202 | 8.2185 | 8.2186 |
| (−0.051, 0.044, 0.153) | 3.6125 | 3.6127 | 8.3022 | 8.3021 |
| (0.004, −0.009, 0.245) | 3.6218 | 3.6217 | 8.4030 | 8.4031 |
| (−0.02, −0.007, 0.264) | 3.6154 | 3.6153 | 8.4333 | 8.4331 |
| (−0.012, 0.024, 0.215) | 3.6180 | 3.6180 | 8.3698 | 8.3697 |
| (−0.051, 0.044, 0.278) | 3.6102 | 3.6102 | 8.4699 | 8.4698 |
| (0.004, 0.116, −0.005) | 3.5482 | 3.5481 | 8.2735 | 8.2734 |
| (−0.02, 0.119, 0.014) | 3.5644 | 3.5641 | 8.2707 | 8.2710 |
| (−0.012, 0.149, −0.035) | 3.5259 | 3.5260 | 8.3230 | 8.3238 |
| (−0.051, 0.169, 0.028) | 3.5411 | 3.5410 | 8.3495 | 8.3508 |
| (0.129, −0.009, −0.005) | 3.5757 | 3.5756 | 8.2484 | 8.2484 |
| (0.105, −0.007, 0.014) | 3.5904 | 3.5903 | 8.2252 | 8.2252 |
| (0.113, 0.024, −0.035) | 3.5564 | 3.5565 | 8.2565 | 8.2566 |
| (0.074, 0.044, 0.028) | 3.5694 | 3.5692 | 8.2313 | 8.2311 |
| (0.129, −0.134, −0.005) | 3.5932 | 3.5933 | 8.3041 | 8.3041 |
| (0.105, −0.131, 0.014) | 3.5943 | 3.5939 | 8.2911 | 8.2915 |
| (0.113, −0.101, −0.035) | 3.6014 | 3.6015 | 8.2694 | 8.2694 |
| (0.074, −0.081, 0.028) | 3.6132 | 3.6131 | 8.2274 | 8.2275 |
| (0.129, −0.134, 0.245) | 3.6235 | 3.6236 | 8.4412 | 8.4411 |
| (0.105, −0.131, 0.264) | 3.6198 | 3.6199 | 8.4533 | 8.4532 |
| (0.113, −0.101, 0.215) | 3.6270 | 3.6270 | 8.3945 | 8.3945 |
| (0.074, −0.081, 0.278) | 3.6276 | 3.6275 | 8.4489 | 8.4488 |
| (0.129, −0.134, 0.37) | 3.6247 | 3.6248 | 8.5185 | 8.5185 |
| (0.105, −0.131, 0.389) | 3.6187 | 3.6186 | 8.5256 | 8.5256 |
| (0.113, −0.101, 0.34) | 3.6294 | 3.6292 | 8.5072 | 8.5073 |
| (0.074, −0.081, 0.403) | 3.6228 | 3.6227 | 8.5396 | 8.5393 |

Over all the bands, weighted by how near each level is to its edge, the root mean square miss is 0.2 meV. The series overshoots the calculated edges by 2 meV at most.

### Valleys and band edges

A valley is a minimum of a band's distance from the gap. Minima with a barrier of under 15 meV between them count as one valley, which is placed at a point of symmetry if it holds one, and its depth is that of its lowest point. These lie within 0.3 eV of their edge. Copies are those that symmetry makes, less any that are joined in that way, and more copies or bands hold more carriers at the same energy.

| Carriers | k | Depth (eV) | Copies | Bands |
| --- | --- | --- | --- | --- |
| holes | (0, 0, 0) | 0.000 | 1 | 1 |
| holes | (0.278, −0.306, 0.15) | 0.187 | 2 | 1 |
| holes | (0, 0, 0.5) | 0.218 | 1 | 1 |
| electrons | (0, 0, 0) | 0.000 | 1 | 1 |
| electrons | (0.5, 0.5, 0.5) | 0.145 | 1 | 1 |

The highest valence band is 0.38 eV wide among the calculated points, and the lowest conduction band 0.57 eV.

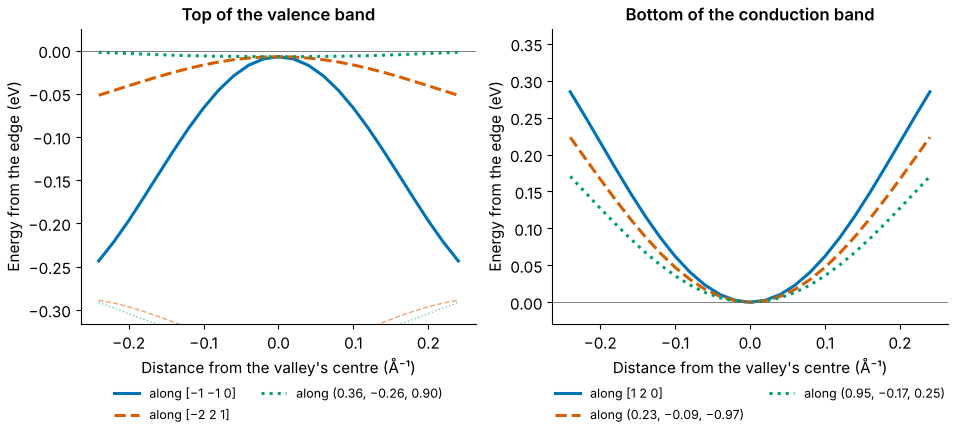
The interpolated bands of SrLi2ThO4 (F1) near each edge, in r²SCAN with spin–orbit coupling, along the three principal axes of that side's conductivity. Thick lines are the band at the edge, and thin ones any of the next three that come into view. The two panels have their own scales.

The band at the holes' edge, in eV from that edge, through k = (0, 0, 0):

| Distance (Å⁻¹) | Along [−1 −1 0] | Along [−2 2 1] | Along (0.36, −0.26, 0.90) |
| --- | --- | --- | --- |
| −0.24 | −0.2435 | −0.0518 | −0.0020 |
| −0.22 | −0.2216 | −0.0463 | −0.0027 |
| −0.20 | −0.1970 | −0.0408 | −0.0034 |
| −0.18 | −0.1703 | −0.0354 | −0.0041 |
| −0.16 | −0.1429 | −0.0301 | −0.0048 |
| −0.14 | −0.1158 | −0.0252 | −0.0054 |
| −0.12 | −0.0900 | −0.0207 | −0.0059 |
| −0.10 | −0.0665 | −0.0167 | −0.0063 |
| −0.08 | −0.0460 | −0.0133 | −0.0066 |
| −0.06 | −0.0294 | −0.0106 | −0.0068 |
| −0.04 | −0.0171 | −0.0087 | −0.0070 |
| −0.02 | −0.0097 | −0.0075 | −0.0071 |
| 0.00 | −0.0072 | −0.0072 | −0.0072 |
| 0.02 | −0.0097 | −0.0075 | −0.0071 |
| 0.04 | −0.0171 | −0.0087 | −0.0070 |
| 0.06 | −0.0294 | −0.0106 | −0.0068 |
| 0.08 | −0.0460 | −0.0133 | −0.0066 |
| 0.10 | −0.0665 | −0.0167 | −0.0063 |
| 0.12 | −0.0900 | −0.0207 | −0.0059 |
| 0.14 | −0.1158 | −0.0252 | −0.0054 |
| 0.16 | −0.1429 | −0.0301 | −0.0048 |
| 0.18 | −0.1703 | −0.0354 | −0.0041 |
| 0.20 | −0.1970 | −0.0408 | −0.0034 |
| 0.22 | −0.2216 | −0.0463 | −0.0027 |
| 0.24 | −0.2435 | −0.0518 | −0.0020 |

Its rise is its mean move away from the gap at ±0.04 Å⁻¹, and a parabola has m/mₑ = 3.81 eV Å² × k² over that rise. These masses are the fitted series' at this one point, and the next section's average over all the warm carriers.

| Along | Rise (meV) | Mass (mₑ) |
| --- | --- | --- |
| [−1 −1 0] | 9.90 | 0.62 |
| [−2 2 1] | 1.50 | 4.1 |
| (0.36, −0.26, 0.90) | −0.20 | flat |

The band at the electrons' edge, in eV from that edge, through k = (0, 0, 0):

| Distance (Å⁻¹) | Along [1 2 0] | Along (0.23, −0.09, −0.97) | Along (0.95, −0.17, 0.25) |
| --- | --- | --- | --- |
| −0.24 | 0.2850 | 0.2234 | 0.1704 |
| −0.22 | 0.2513 | 0.1949 | 0.1488 |
| −0.20 | 0.2167 | 0.1667 | 0.1273 |
| −0.18 | 0.1821 | 0.1393 | 0.1064 |
| −0.16 | 0.1485 | 0.1132 | 0.0863 |
| −0.14 | 0.1168 | 0.0889 | 0.0676 |
| −0.12 | 0.0878 | 0.0667 | 0.0507 |
| −0.10 | 0.0622 | 0.0472 | 0.0358 |
| −0.08 | 0.0405 | 0.0307 | 0.0232 |
| −0.06 | 0.0231 | 0.0174 | 0.0132 |
| −0.04 | 0.0103 | 0.0078 | 0.0059 |
| −0.02 | 0.0026 | 0.0020 | 0.0015 |
| 0.00 | 0.0000 | 0.0000 | 0.0000 |
| 0.02 | 0.0026 | 0.0020 | 0.0015 |
| 0.04 | 0.0103 | 0.0078 | 0.0059 |
| 0.06 | 0.0231 | 0.0174 | 0.0132 |
| 0.08 | 0.0405 | 0.0307 | 0.0232 |
| 0.10 | 0.0622 | 0.0472 | 0.0358 |
| 0.12 | 0.0878 | 0.0667 | 0.0507 |
| 0.14 | 0.1168 | 0.0889 | 0.0676 |
| 0.16 | 0.1485 | 0.1132 | 0.0863 |
| 0.18 | 0.1821 | 0.1393 | 0.1064 |
| 0.20 | 0.2167 | 0.1667 | 0.1273 |
| 0.22 | 0.2513 | 0.1949 | 0.1488 |
| 0.24 | 0.2850 | 0.2234 | 0.1704 |

Its rises and masses are found in the same way.

| Along | Rise (meV) | Mass (mₑ) |
| --- | --- | --- |
| [1 2 0] | 10.30 | 0.59 |
| (0.23, −0.09, −0.97) | 7.80 | 0.78 |
| (0.95, −0.17, 0.25) | 5.90 | 1.0 |

### Effective masses

The mass that counts for conduction averages over every valley and band that the carriers occupy. With one time τ between collisions, σ = ne²τ/m, so the calculated σ/τ and n give the tensor 1/m without any knowledge of τ.

For holes at 300 K, BoltzTraP2 returned these densities and conductivities, with σ/τ in 10¹⁶ S/(m s):

| Fermi level into the band (eV) | Holes per cm³ | xx | xy | xz | yy | yz | zz |
| --- | --- | --- | --- | --- | --- | --- | --- |
| −0.270 | 1.25×10¹⁶ | 0.0146 | 0.0165 | −0.0005 | 0.0264 | 0.0007 | 0.0017 |
| −0.250 | 2.72×10¹⁶ | 0.0318 | 0.0359 | −0.0010 | 0.0574 | 0.0016 | 0.0038 |
| −0.230 | 5.89×10¹⁶ | 0.0689 | 0.0778 | −0.0022 | 0.1244 | 0.0035 | 0.0082 |
| −0.210 | 1.28×10¹⁷ | 0.1493 | 0.1687 | −0.0047 | 0.2697 | 0.0076 | 0.0177 |
| −0.190 | 2.77×10¹⁷ | 0.3235 | 0.3656 | −0.0102 | 0.5846 | 0.0165 | 0.0383 |
| −0.170 | 6.00×10¹⁷ | 0.7011 | 0.7922 | −0.0221 | 1.2668 | 0.0357 | 0.0831 |
| −0.150 | 1.30×10¹⁸ | 1.5188 | 1.7161 | −0.0480 | 2.7439 | 0.0773 | 0.1801 |
| −0.130 | 2.81×10¹⁸ | 3.2874 | 3.7144 | −0.1039 | 5.9387 | 0.1673 | 0.3898 |
| −0.110 | 6.08×10¹⁸ | 7.1036 | 8.0265 | −0.2248 | 12.8301 | 0.3610 | 0.8423 |
| −0.090 | 1.31×10¹⁹ | 15.2947 | 17.2823 | −0.4857 | 27.6124 | 0.7753 | 1.8138 |
| −0.070 | 2.81×10¹⁹ | 32.6819 | 36.9310 | −1.0456 | 58.9482 | 1.6473 | 3.8769 |
| −0.050 | 5.93×10¹⁹ | 68.7573 | 77.7045 | −2.2340 | 123.7780 | 3.4256 | 8.1627 |

Between those rows, the 1.0×10¹⁷ holes per cm³ of a net doping of 10¹⁷ have this σ/τ, in the same unit:

```
    0.1169     0.1321    -0.0037
    0.1321     0.2112     0.0060
   -0.0037     0.0060     0.0138
```

Dividing by ne²/mₑ = 0.2818, also in that unit, gives 1/m in 1/mₑ:

```
    0.415     0.469    -0.013
    0.469     0.749     0.021
   -0.013     0.021     0.049
```

Its principal masses are 0.93 along [1 1 0], 10 along [2 −2 −1] and 26 along (0.36, −0.26, 0.90). The conductivity mass of grains side by side is their harmonic mean, 2.47 mₑ. The Fermi level lies 0.216 eV from the edge, inside the gap, where one parabolic band of free electrons would hold 5.83×10¹⁵ per cm³. The density-of-states mass is therefore (1.00×10¹⁷/5.83×10¹⁵)^(2/3) = 6.65 mₑ.

With four different tenths of the k-points left out of the fit, though never the two at the edges, the conductivity mass is 2.468, 2.464, 2.474 and 2.466. Its largest change, 0.0085 mₑ, is taken as the error from the sampling.

For electrons at 300 K, BoltzTraP2 returned these densities and conductivities, with σ/τ in 10¹⁶ S/(m s):

| Fermi level into the band (eV) | Electrons per cm³ | xx | xy | xz | yy | yz | zz |
| --- | --- | --- | --- | --- | --- | --- | --- |
| −0.190 | 1.23×10¹⁶ | 0.0300 | 0.0041 | −0.0025 | 0.0519 | −0.0002 | 0.0383 |
| −0.170 | 2.67×10¹⁶ | 0.0651 | 0.0089 | −0.0055 | 0.1125 | −0.0004 | 0.0831 |
| −0.150 | 5.78×10¹⁶ | 0.1411 | 0.0193 | −0.0118 | 0.2438 | −0.0010 | 0.1801 |
| −0.130 | 1.25×10¹⁷ | 0.3056 | 0.0417 | −0.0256 | 0.5279 | −0.0021 | 0.3899 |
| −0.110 | 2.71×10¹⁷ | 0.6606 | 0.0903 | −0.0553 | 1.1412 | −0.0045 | 0.8428 |
| −0.090 | 5.84×10¹⁷ | 1.4235 | 0.1947 | −0.1193 | 2.4595 | −0.0096 | 1.8164 |
| −0.070 | 1.25×10¹⁸ | 3.0472 | 0.4177 | −0.2552 | 5.2662 | −0.0205 | 3.8888 |
| −0.050 | 2.65×10¹⁸ | 6.4349 | 0.8860 | −0.5387 | 11.1258 | −0.0425 | 8.2146 |
| −0.030 | 5.47×10¹⁸ | 13.2368 | 1.8389 | −1.1072 | 22.9068 | −0.0840 | 16.9083 |
| −0.010 | 1.08×10¹⁹ | 26.0120 | 3.6754 | −2.1726 | 45.0915 | −0.1517 | 33.2673 |
| +0.010 | 2.02×10¹⁹ | 47.7588 | 6.9467 | −3.9812 | 83.0274 | −0.2308 | 61.2129 |
| +0.030 | 3.50×10¹⁹ | 80.6963 | 12.2687 | −6.7160 | 140.8910 | −0.2428 | 103.8010 |
| +0.050 | 5.62×10¹⁹ | 125.3880 | 20.2426 | −10.4410 | 220.1780 | 0.0063 | 162.1820 |
| +0.070 | 8.50×10¹⁹ | 181.1740 | 31.4759 | −15.1775 | 320.3500 | 0.8700 | 236.2560 |

Between those rows, the 1.0×10¹⁷ electrons per cm³ of a net doping of 10¹⁷ have this σ/τ, in the same unit:

```
    0.2441     0.0333    -0.0205
    0.0333     0.4217    -0.0017
   -0.0205    -0.0017     0.3115
```

Dividing by ne²/mₑ = 0.2818, also in that unit, gives 1/m in 1/mₑ:

```
    0.866     0.118    -0.073
    0.118     1.497    -0.006
   -0.073    -0.006     1.105
```

Its principal masses are 0.66 along [1 2 0], 0.89 along (−0.23, 0.09, 0.97) and 1.2 along (0.95, −0.17, 0.25). The conductivity mass of grains side by side is their harmonic mean, 0.865 mₑ. The Fermi level lies 0.136 eV from the edge, inside the gap, where one parabolic band of free electrons would hold 1.31×10¹⁷ per cm³. The density-of-states mass is therefore (1.00×10¹⁷/1.31×10¹⁷)^(2/3) = 0.835 mₑ.

With four different tenths of the k-points left out of the fit, though never the two at the edges, the conductivity mass is 0.8622, 0.8641, 0.8645 and 0.8644. Its largest change, 0.0028 mₑ, is taken as the error from the sampling. BoltzTraP2's four fits and sums, for both carriers, took 25 s on 4 CPUs (AMD EPYC).

Hotter carriers reach further from the edge, where a band is no longer a parabola and other valleys begin:

| Carriers | T (K) | Lightest | Middle | Heaviest | Conductivity mass | Density-of-states mass |
| --- | --- | --- | --- | --- | --- | --- |
| holes | 300 | 0.926 | 10.5 | 26.4 | 2.47 | 6.65 |
| holes | 600 | 1.32 | 14.9 | over 30 | 3.52 | 6.55 |
| holes | 900 | 1.81 | 18.3 | over 30 | 4.75 | 6.41 |
| electrons | 300 | 0.658 | 0.891 | 1.21 | 0.865 | 0.835 |
| electrons | 600 | 0.954 | 1.26 | 1.87 | 1.26 | 1.10 |
| electrons | 900 | 1.58 | 1.96 | 3.25 | 2.07 | 1.56 |

### Polarons

A carrier in a polar crystal polarises the ions round it, and drags that cloud along. The coupling comes from the gap between the electronic permittivity ε∞ and the static one ε₀, which were calculated with the infrared response:

```
    3.787     0.046     0.057
    0.046     3.797    -0.047
    0.057    -0.047     3.632
```

```
   15.490     2.187     0.623
    2.187    17.961    -1.375
    0.623    -1.375    11.996
```

For long waves along x, y and z the longitudinal modes are the zeros of ε(ω), and each contributes a part of 1/ε∞ − 1/ε₀, here divided by three for the mean over the directions. The strongest are:

| Wave along | Energy (meV) | Frequency (THz) | Part of 1/ε∞ − 1/ε₀ |
| --- | --- | --- | --- |
| y | 73.3 | 17.73 | 0.0550 |
| x | 79.6 | 19.26 | 0.0461 |
| z | 80.6 | 19.49 | 0.0457 |
| x | 46.6 | 11.26 | 0.0064 |
| z | 52.5 | 12.69 | 0.0060 |
| y | 65.1 | 15.75 | 0.0043 |
| z | 48.8 | 11.81 | 0.0037 |
| x | 48.4 | 11.70 | 0.0035 |
| x | 57.1 | 13.80 | 0.0028 |
| y | 66.9 | 16.18 | 0.0028 |
| x | 64.5 | 15.59 | 0.0019 |
| x | 71.7 | 17.33 | 0.0018 |
| z | 63.9 | 15.45 | 0.0017 |
| z | 22.3 | 5.40 | 0.0016 |
| z | 40.3 | 9.75 | 0.0015 |
| x | 50.8 | 12.28 | 0.0014 |
| y | 40.0 | 9.68 | 0.0014 |
| z | 33.9 | 8.19 | 0.0013 |
| y | 42.3 | 10.22 | 0.0010 |
| y | 59.6 | 14.41 | 0.0009 |
| x | 42.4 | 10.26 | 0.0009 |

All of them add up to 0.1997. They are replaced by the one phonon that a slow carrier would absorb as often, which is 65.9 meV at 300 K.

For holes, with their conductivity mass at 300 K, Fröhlich's coupling is α = (1/ε∞ − 1/ε₀) √(m Ry/ħω) = 0.1997 × √(2.47 × 13.606/0.0659) = 4.51. Feynman's model ties the carrier by a spring to a second particle that stands for the cloud, and chooses its two frequencies v and w, in units of ω, to make the energy least. At 0 K they are 3.83 and 2.26, which binds the polaron by 320 meV. At 300 K the free energy is least for 5.23 and 2.29. The length √(ħ/mω) is 6.8 Å, so the radius is 6.8 × √(3v/(2(v² − w²))) = 4.1 Å. That is under 5 Å, no more than a few bonds, so the continuum fails: its binding isn't to be believed, and its mass and mobility aren't given. Such a carrier is likely to trap itself on one site and move by hopping.

For electrons, with their conductivity mass at 300 K, Fröhlich's coupling is α = (1/ε∞ − 1/ε₀) √(m Ry/ħω) = 0.1997 × √(0.865 × 13.606/0.0659) = 2.67. Feynman's model ties the carrier by a spring to a second particle that stands for the cloud, and chooses its two frequencies v and w, in units of ω, to make the energy least. At 0 K they are 3.36 and 2.62, which binds the polaron by 183 meV. At 300 K the free energy is least for 4.12 and 2.74. The length √(ħ/mω) is 11.6 Å, so the radius is 11.6 × √(3v/(2(v² − w²))) = 9.4 Å. That is only a few atoms, so the continuum is marginal. The mass rises by a factor of about (v/w)² = 2.25, and Hellwarth and Biaggio's formula gives a mobility of 11 cm²/(V s).

| Carriers | T (K) | Phonon (meV) | α | v | w | Radius (Å) | Mobility (cm²/(V s)) |
| --- | --- | --- | --- | --- | --- | --- | --- |
| holes | 300 | 65.9 | 4.51 | 5.23 | 2.29 | 4.1 | none |
| holes | 600 | 67.4 | 4.46 | 7.69 | 4.07 | 3.5 | none |
| holes | 900 | 67.7 | 4.45 | 10.33 | 6.16 | 3.2 | none |
| electrons | 300 | 65.9 | 2.67 | 4.12 | 2.74 | 9.4 | 11 |
| electrons | 600 | 67.4 | 2.64 | 6.49 | 4.66 | 7.9 | 4.7 |
| electrons | 900 | 67.7 | 2.63 | 9.02 | 6.85 | 7.1 | 3.5 |

The model takes one round, parabolic band, with its mass at 300 K in every row, and one phonon, and leaves out the short-range pull of the lattice, which can trap a carrier even where the radius is large. Unlike the Boltzmann solver below, it allows for a collision that only deflects a carrier slightly, and doesn't follow hot carriers into other parts of the bands.

### Deformation potentials

A sound wave scatters a carrier by moving its level. So the cell was stretched and sheared by ±1% in each of the six ways, which takes 12 distinct runs, and every level was followed on a 4×4×4 mesh, without spin–orbit coupling. The atoms shift with each strain, as they would in a sound wave, by the linear response of the potential PET-MAD, at most 0.025 Å here. Without rVV10 the cell isn't quite at rest, so a strain can lower the energy. A periodic cell has no vacuum to measure from, so levels are measured from the mean electrostatic potential at the atoms' cores. The table has the highest valence and lowest conduction levels on that mesh.

For the unstrained cell VASP printed:

```
       N       E                     dE             d eps       ncg     rms          rms(c)
DAV:   1    -0.300180879595E+03   -0.30018E+03   -0.63850E+00  8171   0.134E+01    0.184E+01
DAV:   2    -0.299851344632E+03    0.32953E+00   -0.15772E+00  8080   0.802E+00    0.897E+00
DAV:   3    -0.299847555904E+03    0.37887E-02   -0.19563E-01  7656   0.210E+00    0.286E+00
DAV:   4    -0.299848274990E+03   -0.71909E-03   -0.21708E-02  7843   0.989E-01    0.163E+00
DAV:   5    -0.299848604836E+03   -0.32985E-03   -0.43639E-03  9256   0.410E-01    0.328E-01
DAV:   6    -0.299848460310E+03    0.14453E-03   -0.66735E-04  7872   0.192E-01    0.112E-01
DAV:   7    -0.299848448612E+03    0.11698E-04   -0.49783E-04  7912   0.136E-01    0.617E-02
DAV:   8    -0.299848432822E+03    0.15789E-04   -0.42111E-05  4248   0.737E-02    0.437E-02
DAV:   9    -0.299848441728E+03   -0.89056E-05   -0.16638E-04  5784   0.559E-02    0.227E-02
DAV:  10    -0.299848434156E+03    0.75720E-05   -0.11791E-05  3784   0.444E-02    0.160E-02
DAV:  11    -0.299848433252E+03    0.90372E-06   -0.32648E-05  3936   0.250E-02    0.643E-03
DAV:  12    -0.299848435098E+03   -0.18459E-05   -0.73586E-06  3336   0.220E-02
   1 F= -.29984844E+03 E0= -.29984844E+03  d E =-.438000E-15
```

Its potentials at the cores, in eV, are Li −39.3938, Li −39.3938, Li −39.3063, Li −39.3063, O −118.0383, O −118.1137, O −117.9362, O −118.0458, O −118.0459, O −117.9362, O −118.1137, O −118.0383, Sr −59.4543, Sr −59.4543, Th −64.8786 and Th −64.8786. A shift in the table is the change in a level less the change in their mean.

| Strain | Energy change (meV) | Core potential (eV) | Valence top (eV) | Conduction bottom (eV) | Top's shift (meV) | Bottom's shift (meV) |
| --- | --- | --- | --- | --- | --- | --- |
| none | 0.0 | −84.3959 | 3.5762 | 8.1868 | 0.0 | 0.0 |
| +xx | −0.6 | −84.4878 | 3.4984 | 8.0703 | +14.2 | −24.5 |
| −xx | 26.9 | −84.3023 | 3.6563 | 8.3030 | −13.5 | +22.6 |
| +yy | −5.8 | −84.4863 | 3.4939 | 8.0551 | +8.1 | −41.3 |
| −yy | 24.8 | −84.3038 | 3.6606 | 8.3198 | −7.7 | +40.9 |
| +zz | −0.9 | −84.4885 | 3.5136 | 8.0835 | +30.0 | −10.7 |
| −zz | 27.5 | −84.3016 | 3.6407 | 8.2893 | −29.7 | +8.3 |
| +yz | 2.9 | −84.3999 | 3.5766 | 8.1890 | +4.5 | +6.3 |
| −yz | 1.1 | −84.3914 | 3.5760 | 8.1848 | −4.6 | −6.4 |
| +xz | 3.8 | −84.3952 | 3.5652 | 8.1812 | −11.7 | −6.3 |
| −xz | 3.5 | −84.3959 | 3.5874 | 8.1920 | +11.2 | +5.2 |
| +xy | 4.1 | −84.3955 | 3.5661 | 8.1909 | −10.5 | +3.7 |
| −xy | 3.4 | −84.3958 | 3.5878 | 8.1822 | +11.5 | −4.7 |

A deformation potential is the size of a level's shift over the strain, averaged over both signs. AMSET takes each level's own. To sum them up, each level counts by exp(−ΔE/30 meV), where ΔE is its distance from the edge. These levels have 99% of the weight at the holes' edge, with their potentials in eV:

| Level | k | ΔE (meV) | Weight | xx | yy | zz | yz | xz | xy |
| --- | --- | --- | --- | --- | --- | --- | --- | --- | --- |
| V1 | (0, 0, 0) | 0 | 0.246 | 1.38 | 0.79 | 2.99 | 0.46 | 1.14 | 1.10 |
| V1 | (0, 0, 0.25) | 2 | 0.228 | 1.41 | 0.73 | 2.91 | 0.51 | 1.32 | 1.09 |
| V1 | (0, 0, −0.25) | 2 | 0.228 | 1.41 | 0.73 | 2.91 | 0.51 | 1.32 | 1.09 |
| V1 | (0, 0, 0.5) | 9 | 0.183 | 1.43 | 0.66 | 2.90 | 0.61 | 1.49 | 1.06 |
| V1 | (0.25, −0.25, 0.25) | 69 | 0.025 | 1.58 | 1.49 | 2.36 | 0.48 | 0.67 | 1.08 |
| V1 | (−0.25, 0.25, −0.25) | 69 | 0.025 | 1.58 | 1.49 | 2.36 | 0.48 | 0.67 | 1.08 |
| V1 | (0.25, −0.25, 0.5) | 85 | 0.015 | 1.37 | 1.43 | 2.60 | 0.72 | 0.64 | 1.17 |
| V1 | (−0.25, 0.25, 0.5) | 85 | 0.015 | 1.37 | 1.43 | 2.60 | 0.72 | 0.64 | 1.17 |
| V1 | (0.5, 0.5, 0.5) | 105 | 0.007 | 0.75 | 3.29 | 2.35 | 1.16 | 0.69 | 0.43 |
| V1 | (0.25, −0.25, 0) | 116 | 0.005 | 1.57 | 1.66 | 2.78 | 0.41 | 0.73 | 1.36 |
| V1 | (−0.25, 0.25, 0) | 116 | 0.005 | 1.57 | 1.66 | 2.78 | 0.41 | 0.73 | 1.36 |
| V1 | (0.25, −0.25, −0.25) | 116 | 0.005 | 1.42 | 1.49 | 2.75 | 0.55 | 0.79 | 1.36 |
| V1 | (−0.25, 0.25, 0.25) | 116 | 0.005 | 1.42 | 1.49 | 2.75 | 0.55 | 0.79 | 1.36 |
| V1 | (0.25, 0, 0) | 157 | 0.001 | 2.14 | 0.17 | 2.45 | 0.44 | 0.87 | 0.88 |
| V1 | (−0.25, 0, 0) | 157 | 0.001 | 2.14 | 0.17 | 2.45 | 0.44 | 0.87 | 0.88 |

The mean over all the levels is:

```
    1.41     1.09     1.24
    1.09     0.83     0.52
    1.24     0.52     2.88
```

These levels have 100% of the weight at the electrons' edge, with their potentials in eV:

| Level | k | ΔE (meV) | Weight | xx | yy | zz | yz | xz | xy |
| --- | --- | --- | --- | --- | --- | --- | --- | --- | --- |
| C1 | (0, 0, 0) | 0 | 0.993 | 2.36 | 4.11 | 0.95 | 0.64 | 0.57 | 0.42 |
| C1 | (0.5, 0.5, 0.5) | 157 | 0.005 | 0.73 | 1.14 | 1.57 | 1.25 | 0.52 | 1.65 |

The mean over all the levels is:

```
    2.35     0.43     0.57
    0.43     4.09     0.64
    0.57     0.64     0.95
```

### Mobility from the Boltzmann equation

AMSET 0.6.0 sums each state's rate of scattering into all the others, weighted by the overlaps of their orbitals (from the strained runs' mesh, without spin–orbit coupling), and then solves the Boltzmann equation with each state's own time. It counts polar optical phonons, from the permittivities and the one effective phonon above; sound waves, from the deformation potentials and the elastic constants; and ionised dopants, screened by the carriers. The carriers aren't allowed to screen the phonons' fields. To shorten its table of energies, AMSET is given a gap of 25 kT at most, which shows in the Fermi levels that it prints and lets heat excite too many carriers. That can spoil the conductivity and the Seebeck coefficient of the lightest doping, of which only the mobility is used. The elastic constants from the calculation of the elasticity, in GPa, were:

```
  211.6    63.1    75.3    14.3     9.2    20.4
   63.1   148.6    64.5    28.5     8.0   -10.0
   75.3    64.5   212.7     3.3    -5.3    -6.3
   14.3    28.5     3.3    42.6    -6.9     5.8
    9.2     8.0    -5.3    -6.9    65.6     2.4
   20.4   -10.0    -6.3     5.8     2.4    62.9
```

For holes at 300 K the rates were summed on a 19×19×19 mesh. Its first doping is so light that it stands for the pure crystal, and a negative one means electrons. AMSET printed:

```
DOS parameters:
  ├── emin: -0.58 eV
  ├── emax: 1.19 eV
  ├── dos weight: 2
  └── n points: 411
Generating tetrahedral DOS:
  └── time: 0.5368 s
Intrinsic DOS Fermi level: 0.3231 eV
Calculated Fermi levels:
  conc [cm⁻³]    temp [K]    E_fermi [eV]
-------------  ----------  --------------
     1.00e+15         300          0.3332
     3.00e+17         300          0.1878
     1.00e+18         300          0.1567
     3.00e+18         300          0.1282
     1.00e+19         300          0.0970
     3.00e+19         300          0.0682
     1.00e+20         300          0.0356
     3.00e+20         300          0.0032
     1.00e+21         300         -0.0416
Calculated Fermi–Dirac cut-offs:
  ├── min: -0.338 eV
  └── max: 0.878 eV
Scattering mechanisms to be calculated: ADP, IMP, POP
Initializing deformation potential interpolator
Inverse screening length (β) and impurity concentration (Nᵢᵢ):
  conc [cm⁻³]    temp [K]    β² [a₀⁻²]    Nᵢᵢ [cm⁻³]
-------------  ----------  -----------  ------------
     1.00e+15         300     1.51e-07      1.00e+15
     3.00e+17         300     3.88e-05      3.00e+17
     1.00e+18         300     1.29e-04      1.00e+18
     3.00e+18         300     3.87e-04      3.00e+18
     1.00e+19         300     1.28e-03      1.00e+19
     3.00e+19         300     3.79e-03      3.00e+19
     1.00e+20         300     1.20e-02      1.00e+20
     3.00e+20         300     3.15e-02      3.00e+20
     1.00e+21         300     7.40e-02      1.00e+21
Initializing POP scattering
  ├── average N_po: 0.0848
  ├── ω_po: 100.1 2π THz
  └── ħω: 0.0659 eV
Forking 16 processes to calculate scattering
  └── time: 0.4009 s
Scattering information:
  └── # ir k-points: 3430
Calculating rates for spin-up band 1
  ├── # k-points within Fermi–Dirac cut-offs: 0
  └── time: 0.0022 s
Calculating rates for spin-up band 2
  ├── # k-points within Fermi–Dirac cut-offs: 4689
  └── time: 467.8393 s
Calculating rates for spin-up band 3
  ├── # k-points within Fermi–Dirac cut-offs: 6859
  └── time: 532.2867 s
Calculating rates for spin-up band 4
  ├── # k-points within Fermi–Dirac cut-offs: 1287
  └── time: 66.2032 s
Interpolating missing scattering rates
  └── time: 0.1110 s
Filling scattering rates [s⁻¹] outside FD cutoffs with:
  conc [cm⁻³]    temp [K]       ADP       IMP       POP
-------------  ----------  --------  --------  --------
     1.00e+15         300  6.82e+12  1.34e+11  4.45e+14
     3.00e+17         300  6.82e+12  2.44e+12  4.45e+14
     1.00e+18         300  6.82e+12  4.39e+12  4.45e+14
     3.00e+18         300  6.82e+12  7.51e+12  4.45e+14
     1.00e+19         300  6.82e+12  1.33e+13  4.45e+14
     3.00e+19         300  6.82e+12  2.09e+13  4.45e+14
     1.00e+20         300  6.82e+12  2.98e+13  4.43e+14
     3.00e+20         300  6.82e+12  3.59e+13  4.40e+14
     1.00e+21         300  6.82e+12  4.45e+13  4.29e+14
Calculating conductivity, Seebeck, and electronic thermal conductivity
  └── time: 0.5606 s
Calculating overall mobility
  └── time: 0.4524 s
Average conductivity (σ), Seebeck (S) and mobility (μ) results:
  conc [cm⁻³]    temp [K]    σ [S/m]    S [µV/K]    μ [cm²/Vs]
-------------  ----------  ---------  ----------  ------------
     1.00e+15         300   1.49e-01   -2.38e+01           6.1
     3.00e+17         300   2.79e+01    7.68e+02           5.8
     1.00e+18         300   8.91e+01    6.66e+02           5.6
     3.00e+18         300   2.50e+02    5.74e+02           5.2
     1.00e+19         300   7.46e+02    4.72e+02           4.7
     3.00e+19         300   1.96e+03    3.78e+02           4.1
     1.00e+20         300   5.63e+03    2.74e+02           3.5
     3.00e+20         300   1.43e+04    1.81e+02           3.0
     1.00e+21         300   3.11e+04    8.69e+01           1.9
```

Without the dopants' scattering, the mobility that it returned for the pure crystal is, in cm²/(V s):

```
    6.26     7.15    -0.18
    7.15    11.50     0.30
   -0.18     0.30     0.72
```

Its mean is 6.16, and a coarser mesh of 15×15×15 gives 5.79. Single entries are less sure, and any that symmetry forbids come from the mesh. By how much the mobility falls as each cause's rates rise, the scattering is 83% by polar optical phonons and 17% by sound waves' deformation of the bands. With a mass of 2.47 mₑ the time between collisions is τ = μm/e = 8.7 fs. The thermal speed √(3kT/m) is 0.74 Å/fs, so the free path is 6.4 Å. That is only a few atomic spacings, so band transport is doubtful here. AMSET's two meshes together took 1431 s on 16 CPUs (Intel Xeon @ 2.80GHz).

| Holes per cm³ | Fermi level into the band (eV) | μ xx | μ yy | μ zz | Mean μ | Mean without the dopants' scattering |
| --- | --- | --- | --- | --- | --- | --- |
| 3×10¹⁷ | −0.188 | 5.90 | 10.9 | 0.654 | 5.81 | 6.16 |
| 10¹⁸ | −0.157 | 5.66 | 10.4 | 0.619 | 5.56 | 6.15 |
| 3×10¹⁸ | −0.128 | 5.30 | 9.75 | 0.576 | 5.21 | 6.14 |
| 10¹⁹ | −0.097 | 4.75 | 8.69 | 0.520 | 4.65 | 6.10 |
| 3×10¹⁹ | −0.068 | 4.17 | 7.58 | 0.469 | 4.07 | 5.99 |
| 10²⁰ | −0.036 | 3.62 | 6.50 | 0.425 | 3.52 | 5.62 |
| 3×10²⁰ | −0.003 | 3.10 | 5.42 | 0.383 | 2.97 | 4.74 |
| 10²¹ | +0.042 | 2.12 | 3.42 | 0.292 | 1.94 | 2.87 |

For holes at 600 K the rates were summed on a 17×17×17 mesh. Its first doping is so light that it stands for the pure crystal, and a negative one means electrons. AMSET printed:

```
Average conductivity (σ), Seebeck (S) and mobility (μ) results:
  conc [cm⁻³]    temp [K]    σ [S/m]    S [µV/K]    μ [cm²/Vs]
-------------  ----------  ---------  ----------  ------------
     1.00e+15         600   6.28e-02   -5.60e+02           0.8
     3.00e+17         600   3.69e+00    8.47e+02           0.8
     1.00e+18         600   1.22e+01    7.45e+02           0.8
     3.00e+18         600   3.58e+01    6.51e+02           0.7
     1.00e+19         600   1.15e+02    5.49e+02           0.7
     3.00e+19         600   3.27e+02    4.56e+02           0.7
     1.00e+20         600   1.01e+03    3.55e+02           0.6
     3.00e+20         600   2.78e+03    2.64e+02           0.6
     1.00e+21         600   7.71e+03    1.72e+02           0.5
```

Without the dopants' scattering, the mobility that it returned for the pure crystal is, in cm²/(V s):

```
    0.82     0.88    -0.05
    0.88     1.40     0.04
   -0.05     0.04     0.12
```

Its mean is 0.780, and a coarser mesh of 13×13×13 gives 0.808. By how much the mobility falls as each cause's rates rise, the scattering is 93% by polar optical phonons and 7% by sound waves' deformation of the bands. With a mass of 3.52 mₑ the time between collisions is τ = μm/e = 1.6 fs. The thermal speed √(3kT/m) is 0.88 Å/fs, so the free path is 1.4 Å. That is no more than an atomic spacing, so the Boltzmann equation has failed here, and the value shows only that the mobility is low. AMSET's two meshes together took 1223 s on 16 CPUs (Intel Xeon).

| Holes per cm³ | Fermi level into the band (eV) | μ xx | μ yy | μ zz | Mean μ | Mean without the dopants' scattering |
| --- | --- | --- | --- | --- | --- | --- |
| 3×10¹⁷ | −0.430 | 0.806 | 1.38 | 0.121 | 0.768 | 0.780 |
| 10¹⁸ | −0.367 | 0.796 | 1.36 | 0.120 | 0.759 | 0.780 |
| 3×10¹⁸ | −0.311 | 0.781 | 1.34 | 0.117 | 0.745 | 0.779 |
| 10¹⁹ | −0.248 | 0.754 | 1.29 | 0.113 | 0.718 | 0.777 |
| 3×10¹⁹ | −0.191 | 0.717 | 1.22 | 0.107 | 0.681 | 0.771 |
| 10²⁰ | −0.128 | 0.667 | 1.13 | 0.101 | 0.631 | 0.751 |
| 3×10²⁰ | −0.068 | 0.615 | 1.03 | 0.0938 | 0.578 | 0.699 |
| 10²¹ | +0.005 | 0.520 | 0.842 | 0.0817 | 0.481 | 0.565 |

For holes at 900 K the rates were summed on a 15×15×15 mesh. Its first doping is so light that it stands for the pure crystal, and a negative one means electrons. AMSET printed:

```
Average conductivity (σ), Seebeck (S) and mobility (μ) results:
  conc [cm⁻³]    temp [K]    σ [S/m]    S [µV/K]    μ [cm²/Vs]
-------------  ----------  ---------  ----------  ------------
     1.00e+15         900   5.03e-02   -6.03e+02           0.3
     3.00e+17         900   1.45e+00    9.06e+02           0.3
     1.00e+18         900   4.81e+00    8.04e+02           0.3
     3.00e+18         900   1.43e+01    7.10e+02           0.3
     1.00e+19         900   4.67e+01    6.07e+02           0.3
     3.00e+19         900   1.36e+02    5.14e+02           0.3
     1.00e+20         900   4.31e+02    4.12e+02           0.3
     3.00e+20         900   1.22e+03    3.20e+02           0.3
     1.00e+21         900   3.61e+03    2.23e+02           0.2
```

Without the dopants' scattering, the mobility that it returned for the pure crystal is, in cm²/(V s):

```
    0.33     0.33    -0.02
    0.33     0.53     0.02
   -0.02     0.02     0.06
```

Its mean is 0.305, and a coarser mesh of 13×13×11 gives 0.315. By how much the mobility falls as each cause's rates rise, the scattering is 96% by polar optical phonons and 4% by sound waves' deformation of the bands. With a mass of 4.75 mₑ the time between collisions is τ = μm/e = 0.82 fs. The thermal speed √(3kT/m) is 0.93 Å/fs, so the free path is 0.76 Å. That is no more than an atomic spacing, so the Boltzmann equation has failed here, and the value shows only that the mobility is low. AMSET's two meshes together took 1091 s on 16 CPUs (AMD EPYC).

| Holes per cm³ | Fermi level into the band (eV) | μ xx | μ yy | μ zz | Mean μ | Mean without the dopants' scattering |
| --- | --- | --- | --- | --- | --- | --- |
| 3×10¹⁷ | −0.688 | 0.323 | 0.527 | 0.0567 | 0.302 | 0.305 |
| 10¹⁸ | −0.595 | 0.321 | 0.524 | 0.0563 | 0.300 | 0.305 |
| 3×10¹⁸ | −0.509 | 0.317 | 0.519 | 0.0556 | 0.297 | 0.304 |
| 10¹⁹ | −0.416 | 0.311 | 0.509 | 0.0544 | 0.292 | 0.304 |
| 3×10¹⁹ | −0.330 | 0.302 | 0.493 | 0.0528 | 0.283 | 0.303 |
| 10²⁰ | −0.236 | 0.288 | 0.469 | 0.0505 | 0.269 | 0.298 |
| 3×10²⁰ | −0.148 | 0.272 | 0.440 | 0.0481 | 0.253 | 0.287 |
| 10²¹ | −0.045 | 0.243 | 0.388 | 0.0448 | 0.225 | 0.253 |

For electrons at 300 K the rates were summed on a 21×21×19 mesh. Its first doping is so light that it stands for the pure crystal, and a negative one means electrons. AMSET printed:

```
DOS parameters:
  ├── emin: -0.38 eV
  ├── emax: 1.41 eV
  ├── dos weight: 2
  └── n points: 415
Generating tetrahedral DOS:
  └── time: 0.6948 s
Intrinsic DOS Fermi level: 0.3231 eV
Calculated Fermi levels:
  conc [cm⁻³]    temp [K]    E_fermi [eV]
-------------  ----------  --------------
    -1.00e+15         300          0.3988
    -3.00e+17         300          0.5442
    -1.00e+18         300          0.5756
    -3.00e+18         300          0.6049
    -1.00e+19         300          0.6389
    -3.00e+19         300          0.6752
    -1.00e+20         300          0.7287
    -3.00e+20         300          0.7919
    -1.00e+21         300          0.8698
Calculated Fermi–Dirac cut-offs:
  ├── min: -0.158 eV
  └── max: 1.154 eV
Scattering mechanisms to be calculated: ADP, IMP, POP
Initializing deformation potential interpolator
Inverse screening length (β) and impurity concentration (Nᵢᵢ):
  conc [cm⁻³]    temp [K]    β² [a₀⁻²]    Nᵢᵢ [cm⁻³]
-------------  ----------  -----------  ------------
    -1.00e+15         300     1.52e-07      1.00e+15
    -3.00e+17         300     3.86e-05      3.00e+17
    -1.00e+18         300     1.27e-04      1.00e+18
    -3.00e+18         300     3.70e-04      3.00e+18
    -1.00e+19         300     1.12e-03      1.00e+19
    -3.00e+19         300     2.70e-03      3.00e+19
    -1.00e+20         300     6.35e-03      1.00e+20
    -3.00e+20         300     1.67e-02      3.00e+20
    -1.00e+21         300     4.63e-02      1.00e+21
Initializing POP scattering
  ├── average N_po: 0.0848
  ├── ω_po: 100.1 2π THz
  └── ħω: 0.0659 eV
Forking 16 processes to calculate scattering
  └── time: 0.4099 s
Scattering information:
  └── # ir k-points: 4190
Calculating rates for spin-up band 1
  ├── # k-points within Fermi–Dirac cut-offs: 5661
  └── time: 360.5658 s
Calculating rates for spin-up band 2
  ├── # k-points within Fermi–Dirac cut-offs: 8351
  └── time: 699.6872 s
Calculating rates for spin-up band 3
  ├── # k-points within Fermi–Dirac cut-offs: 4138
  └── time: 414.4177 s
Calculating rates for spin-up band 4
  ├── # k-points within Fermi–Dirac cut-offs: 56
  └── time: 7.1594 s
Interpolating missing scattering rates
  └── time: 0.1336 s
Filling scattering rates [s⁻¹] outside FD cutoffs with:
  conc [cm⁻³]    temp [K]       ADP       IMP       POP
-------------  ----------  --------  --------  --------
    -1.00e+15         300  8.16e+12  1.33e+11  4.93e+14
    -3.00e+17         300  8.16e+12  2.50e+12  4.93e+14
    -1.00e+18         300  8.16e+12  4.65e+12  4.93e+14
    -3.00e+18         300  8.16e+12  8.40e+12  4.93e+14
    -1.00e+19         300  8.16e+12  1.64e+13  4.92e+14
    -3.00e+19         300  8.16e+12  3.05e+13  4.92e+14
    -1.00e+20         300  8.16e+12  5.88e+13  4.90e+14
    -3.00e+20         300  8.16e+12  8.21e+13  4.85e+14
    -1.00e+21         300  8.16e+12  9.77e+13  4.68e+14
Calculating conductivity, Seebeck, and electronic thermal conductivity
  └── time: 0.4003 s
Calculating overall mobility
  └── time: 0.3217 s
Average conductivity (σ), Seebeck (S) and mobility (μ) results:
  conc [cm⁻³]    temp [K]    σ [S/m]    S [µV/K]    μ [cm²/Vs]
-------------  ----------  ---------  ----------  ------------
    -1.00e+15         300   5.60e-01   -9.54e+02          31.6
    -3.00e+17         300   1.39e+02   -5.08e+02          28.9
    -1.00e+18         300   4.32e+02   -4.07e+02          27.0
    -3.00e+18         300   1.17e+03   -3.16e+02          24.4
    -1.00e+19         300   3.24e+03   -2.20e+02          20.2
    -3.00e+19         300   7.27e+03   -1.43e+02          15.1
    -1.00e+20         300   1.54e+04   -8.95e+01           9.6
    -3.00e+20         300   3.07e+04   -6.67e+01           6.4
    -1.00e+21         300   5.16e+04   -3.86e+01           3.2
```

Without the dopants' scattering, the mobility that it returned for the pure crystal is, in cm²/(V s):

```
   23.23     2.17    -1.35
    2.17    40.64    -2.18
   -1.35    -2.18    31.63
```

Its mean is 31.8, and a coarser mesh of 17×17×15 gives 31.2. By how much the mobility falls as each cause's rates rise, the scattering is 98% by polar optical phonons and 2% by sound waves' deformation of the bands. With a mass of 0.865 mₑ the time between collisions is τ = μm/e = 16 fs. The thermal speed √(3kT/m) is 1.3 Å/fs, so the free path is 20 Å. AMSET's two meshes together took 2018 s on 16 CPUs (Intel Xeon @ 2.80GHz).

| Electrons per cm³ | Fermi level into the band (eV) | μ xx | μ yy | μ zz | Mean μ | Mean without the dopants' scattering |
| --- | --- | --- | --- | --- | --- | --- |
| 3×10¹⁷ | −0.102 | 21.1 | 36.9 | 28.7 | 28.9 | 31.6 |
| 10¹⁸ | −0.071 | 19.7 | 34.4 | 26.8 | 27.0 | 31.1 |
| 3×10¹⁸ | −0.041 | 17.8 | 31.0 | 24.2 | 24.4 | 29.9 |
| 10¹⁹ | −0.007 | 14.8 | 25.9 | 20.1 | 20.2 | 26.1 |
| 3×10¹⁹ | +0.029 | 11.1 | 19.5 | 14.8 | 15.1 | 19.4 |
| 10²⁰ | +0.082 | 7.30 | 12.2 | 9.22 | 9.58 | 11.6 |
| 3×10²⁰ | +0.146 | 4.72 | 8.14 | 6.30 | 6.39 | 7.79 |
| 10²¹ | +0.224 | 2.30 | 3.98 | 3.37 | 3.22 | 3.87 |

For electrons at 600 K the rates were summed on a 19×19×17 mesh. Its first doping is so light that it stands for the pure crystal, and a negative one means electrons. AMSET printed:

```
Average conductivity (σ), Seebeck (S) and mobility (μ) results:
  conc [cm⁻³]    temp [K]    σ [S/m]    S [µV/K]    μ [cm²/Vs]
-------------  ----------  ---------  ----------  ------------
    -1.00e+15         600   1.06e-01   -9.03e+02           3.5
    -3.00e+17         600   1.65e+01   -6.49e+02           3.4
    -1.00e+18         600   5.42e+01   -5.47e+02           3.4
    -3.00e+18         600   1.58e+02   -4.54e+02           3.3
    -1.00e+19         600   5.00e+02   -3.54e+02           3.1
    -3.00e+19         600   1.36e+03   -2.68e+02           2.8
    -1.00e+20         600   3.68e+03   -1.85e+02           2.3
    -3.00e+20         600   7.91e+03   -1.26e+02           1.6
    -1.00e+21         600   1.50e+04   -7.35e+01           0.9
```

Without the dopants' scattering, the mobility that it returned for the pure crystal is, in cm²/(V s):

```
    2.66     0.42    -0.19
    0.42     4.35    -0.03
   -0.19    -0.03     3.47
```

Its mean is 3.50, and a coarser mesh of 15×15×13 gives 3.57. By how much the mobility falls as each cause's rates rise, the scattering is 99% by polar optical phonons and 1% by sound waves' deformation of the bands. With a mass of 1.26 mₑ the time between collisions is τ = μm/e = 2.5 fs. The thermal speed √(3kT/m) is 1.5 Å/fs, so the free path is 3.7 Å. That is only a few atomic spacings, so band transport is doubtful here. AMSET's two meshes together took 1546 s on 16 CPUs (AMD EPYC).

| Electrons per cm³ | Fermi level into the band (eV) | μ xx | μ yy | μ zz | Mean μ | Mean without the dopants' scattering |
| --- | --- | --- | --- | --- | --- | --- |
| 3×10¹⁷ | −0.286 | 2.61 | 4.28 | 3.41 | 3.43 | 3.49 |
| 10¹⁸ | −0.223 | 2.57 | 4.21 | 3.36 | 3.38 | 3.48 |
| 3×10¹⁸ | −0.166 | 2.51 | 4.11 | 3.28 | 3.30 | 3.45 |
| 10¹⁹ | −0.103 | 2.37 | 3.89 | 3.11 | 3.12 | 3.34 |
| 3×10¹⁹ | −0.044 | 2.15 | 3.54 | 2.82 | 2.84 | 3.07 |
| 10²⁰ | +0.026 | 1.71 | 2.88 | 2.30 | 2.30 | 2.49 |
| 3×10²⁰ | +0.098 | 1.21 | 2.06 | 1.67 | 1.65 | 1.77 |
| 10²¹ | +0.189 | 0.670 | 1.14 | 0.987 | 0.934 | 1.01 |

For electrons at 900 K the rates were summed on a 17×17×17 mesh. Its first doping is so light that it stands for the pure crystal, and a negative one means electrons. AMSET printed:

```
Average conductivity (σ), Seebeck (S) and mobility (μ) results:
  conc [cm⁻³]    temp [K]    σ [S/m]    S [µV/K]    μ [cm²/Vs]
-------------  ----------  ---------  ----------  ------------
    -1.00e+15         900   5.98e-02   -7.93e+02           1.0
    -3.00e+17         900   4.65e+00   -7.52e+02           1.0
    -1.00e+18         900   1.54e+01   -6.49e+02           1.0
    -3.00e+18         900   4.57e+01   -5.55e+02           1.0
    -1.00e+19         900   1.49e+02   -4.53e+02           0.9
    -3.00e+19         900   4.28e+02   -3.61e+02           0.9
    -1.00e+20         900   1.29e+03   -2.65e+02           0.8
    -3.00e+20         900   3.18e+03   -1.87e+02           0.7
    -1.00e+21         900   7.06e+03   -1.15e+02           0.4
```

Without the dopants' scattering, the mobility that it returned for the pure crystal is, in cm²/(V s):

```
    0.73     0.16    -0.06
    0.16     1.20     0.03
   -0.06     0.03     0.99
```

Its mean is 0.974, and a coarser mesh of 13×13×13 gives 0.982. By how much the mobility falls as each cause's rates rise, the scattering is 99% by polar optical phonons and 1% by sound waves' deformation of the bands. With a mass of 2.07 mₑ the time between collisions is τ = μm/e = 1.1 fs. The thermal speed √(3kT/m) is 1.4 Å/fs, so the free path is 1.6 Å. That is no more than an atomic spacing, so the Boltzmann equation has failed here, and the value shows only that the mobility is low. AMSET's two meshes together took 1800 s on 16 CPUs (Intel Xeon @ 2.80GHz).

| Electrons per cm³ | Fermi level into the band (eV) | μ xx | μ yy | μ zz | Mean μ | Mean without the dopants' scattering |
| --- | --- | --- | --- | --- | --- | --- |
| 3×10¹⁷ | −0.520 | 0.722 | 1.20 | 0.984 | 0.967 | 0.974 |
| 10¹⁸ | −0.427 | 0.717 | 1.19 | 0.978 | 0.961 | 0.973 |
| 3×10¹⁸ | −0.341 | 0.709 | 1.18 | 0.967 | 0.951 | 0.970 |
| 10¹⁹ | −0.248 | 0.693 | 1.15 | 0.946 | 0.929 | 0.960 |
| 3×10¹⁹ | −0.162 | 0.663 | 1.10 | 0.908 | 0.890 | 0.933 |
| 10²⁰ | −0.065 | 0.597 | 0.993 | 0.826 | 0.805 | 0.853 |
| 3×10²⁰ | +0.027 | 0.486 | 0.813 | 0.689 | 0.663 | 0.704 |
| 10²¹ | +0.139 | 0.318 | 0.529 | 0.476 | 0.441 | 0.470 |

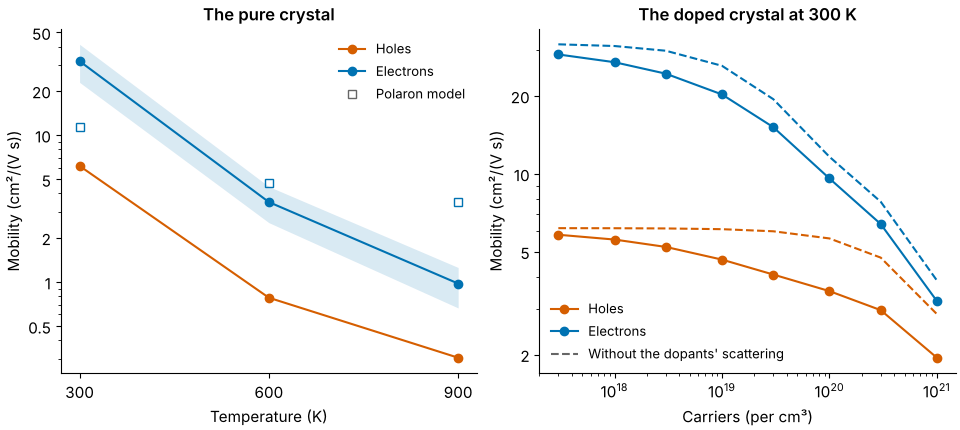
The mobility of holes and electrons in SrLi2ThO4 (F1), from the Boltzmann equation with calculated scattering rates. Lines are means over the three directions, and the shading on the left runs from the worst direction to the best. The holes have no shading, as their mass is over 3 along two axes. Open squares are the polaron model's values, which count polar phonons alone and keep the mass at 300 K. On the right each carrier comes from one singly charged dopant. The free path is too short for the Boltzmann equation for holes at 600 and 900 K, and for electrons at 900 K.

### Rates of scattering

A carrier can emit a polar phonon only once it has that much energy, so that rate steps up there. Dopants scatter slow carriers most.

At 300 K AMSET returned these rates for holes, per ps, averaged over the states in each range of energy. The dopants' are for 10¹⁹ per cm³.

| Energy from the edge (eV) | States | Deformation | Dopants | Polar phonons |
| --- | --- | --- | --- | --- |
| 0.005 | 67 | 9.26 | 110 | 94.3 |
| 0.014 | 86 | 15.7 | 80.3 | 91.8 |
| 0.024 | 152 | 16.9 | 51.2 | 88.4 |
| 0.035 | 136 | 13.6 | 37.4 | 85.3 |
| 0.044 | 168 | 13.4 | 73.4 | 81.7 |
| 0.053 | 186 | 15.7 | 32.0 | 77.9 |
| 0.063 | 278 | 15.9 | 19.7 | 82.8 |
| 0.073 | 230 | 15.0 | 17.4 | 388 |
| 0.082 | 208 | 15.0 | 15.6 | 479 |
| 0.092 | 220 | 15.8 | 14.7 | 507 |
| 0.102 | 264 | 14.4 | 11.7 | 625 |
| 0.112 | 284 | 13.7 | 9.66 | 912 |
| 0.121 | 274 | 14.2 | 10.5 | 937 |
| 0.131 | 236 | 11.8 | 12.1 | 807 |
| 0.141 | 226 | 11.7 | 16.7 | 842 |
| 0.150 | 208 | 9.15 | 23.1 | 848 |
| 0.160 | 236 | 6.28 | 6.50 | 859 |
| 0.170 | 252 | 5.79 | 5.22 | 852 |
| 0.180 | 234 | 5.30 | 9.37 | 749 |
| 0.190 | 286 | 5.48 | 36.7 | 577 |
| 0.199 | 310 | 5.99 | 20.2 | 566 |
| 0.209 | 320 | 6.22 | 18.9 | 552 |
| 0.218 | 374 | 6.25 | 24.8 | 476 |
| 0.227 | 392 | 6.46 | 25.3 | 463 |

At 300 K AMSET returned these rates for electrons, per ps, averaged over the states in each range of energy. The dopants' are for 10¹⁹ per cm³.

| Energy from the edge (eV) | States | Deformation | Dopants | Polar phonons |
| --- | --- | --- | --- | --- |
| 0.000 | 1 | 0.255 | 28.5 | 48.0 |
| 0.014 | 6 | 0.547 | 40.0 | 46.4 |
| 0.023 | 6 | 0.557 | 33.5 | 46.1 |
| 0.033 | 10 | 0.965 | 23.4 | 45.4 |
| 0.043 | 4 | 0.670 | 17.4 | 45.6 |
| 0.052 | 10 | 1.02 | 15.7 | 45.1 |
| 0.063 | 16 | 1.16 | 13.4 | 45.3 |
| 0.074 | 14 | 1.53 | 11.4 | 116 |
| 0.083 | 10 | 1.23 | 9.70 | 226 |
| 0.090 | 16 | 1.50 | 9.28 | 260 |
| 0.101 | 16 | 1.39 | 8.03 | 287 |
| 0.110 | 12 | 1.40 | 7.47 | 310 |
| 0.120 | 18 | 1.38 | 6.70 | 328 |
| 0.133 | 26 | 1.75 | 6.38 | 365 |
| 0.142 | 26 | 1.98 | 5.78 | 369 |
| 0.150 | 38 | 1.66 | 35.2 | 278 |
| 0.160 | 44 | 2.30 | 39.1 | 184 |
| 0.170 | 46 | 2.51 | 22.6 | 208 |
| 0.180 | 80 | 2.84 | 14.8 | 229 |
| 0.188 | 68 | 3.17 | 15.5 | 161 |
| 0.199 | 60 | 2.94 | 9.83 | 241 |
| 0.208 | 124 | 3.58 | 9.61 | 206 |
| 0.218 | 94 | 3.68 | 8.36 | 329 |
| 0.228 | 106 | 3.88 | 7.52 | 416 |

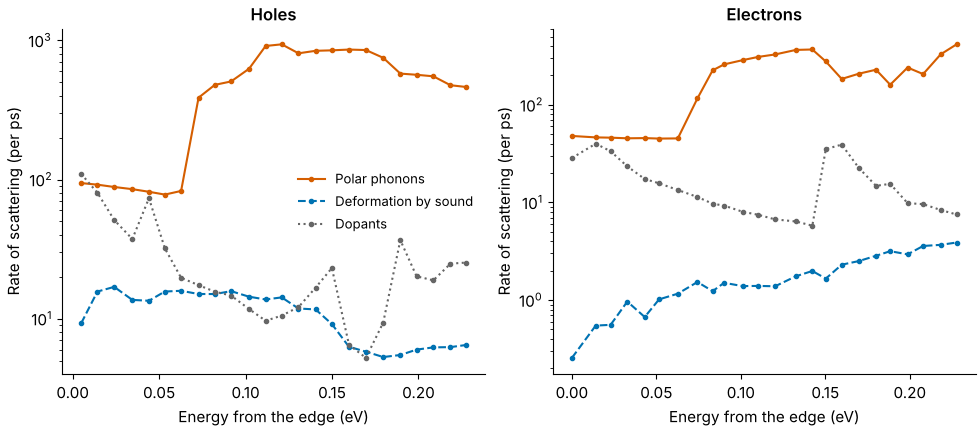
The rates at which holes and electrons in SrLi2ThO4 (F1) are scattered at 300 K, by cause, averaged over the states at each energy. The dopants' rate is for the doping that the table gives.

### The undoped crystal, and its dopants

A band holds carriers as N = 2(m kT/2πħ²)^(3/2) levels at its edge would, with m the density-of-states mass above. Heat then excites nᵢ = √(N_c N_v) exp(−E_g/2kT) of each kind. The gap is 4.544 + 2.229 = 6.773 eV, with the correction from the dielectric-dependent hybrid of r²SCAN, and is kept at its value for atoms at rest. The conductivity is nᵢe times the sum of the two mobilities. Hybrids differ in how much exact exchange they mix in, and so in the gap. In the calculation of this polymorph's optics, HSE06 widens it by 5.599 − 4.551 = 1.048 eV. That would multiply nᵢ at 300 K by exp((2.229 − 1.048) eV/2kT), which is about 8.3×10⁹, and shows how uncertain nᵢ is.

| T (K) | N_c (per cm³) | N_v (per cm³) | E_g/2kT | nᵢ (per cm³) | Fermi level above the valence top (eV) | Conductivity (S/cm) |
| --- | --- | --- | --- | --- | --- | --- |
| 300 | 1.92×10¹⁹ | 4.31×10²⁰ | 130.99 | 1.17×10⁻³⁷ | 3.427 | 7.12×10⁻⁵⁵ |
| 600 | 8.21×10¹⁹ | 1.19×10²¹ | 65.50 | 1.12×10⁻⁸ | 3.456 | 7.69×10⁻²⁷ |
| 900 | 2.54×10²⁰ | 2.12×10²¹ | 43.66 | 79.7 | 3.469 | 1.63×10⁻¹⁷ |

A singly charged acceptor that kept the band's shape would hold one of its holes as a hydrogen atom does. With the mean static permittivity of 15.15, it is bound by 13.606 eV × 2.47/15.15² = 147 meV, at a radius of 0.529 Å × 15.15/2.47 = 3.2 Å. That is under 5 Å, too small for this picture, so the real level depends on the dopant and is likely to be deep.

A singly charged donor that kept the band's shape would hold one of its electrons as a hydrogen atom does. With the mean static permittivity of 15.15, it is bound by 13.606 eV × 0.865/15.15² = 51.3 meV, at a radius of 0.529 Å × 15.15/0.865 = 9.3 Å.

Doping fills the band, which moves the absorption edge up once the Fermi level is inside it, and the free carriers reflect light below their plasma energy ħ√((σ/τ)/(ε_vac ε∞)), where ε_vac is the vacuum's permittivity. Carriers with a mass over 3 are left out. With a mean ε∞ of 3.74, at 300 K:

| Carriers | Per cm³ | Fermi level into the band (eV) | Mean σ/τ (10¹⁶ S/(m s)) | Plasma energy (eV) |
| --- | --- | --- | --- | --- |
| holes | 10¹⁸ | −0.157 | 1.14 | 0.0122 |
| holes | 10¹⁹ | −0.097 | 11.4 | 0.0386 |
| holes | 10²⁰ | −0.036 | 112 | 0.121 |
| holes | 10²¹ | +0.042 | 952 | 0.353 |
| electrons | 10¹⁸ | −0.076 | 3.25 | 0.0206 |
| electrons | 10¹⁹ | −0.012 | 32.1 | 0.0648 |
| electrons | 10²⁰ | +0.079 | 283 | 0.193 |
| electrons | 10²¹ | +0.222 | 1510 | 0.444 |

### The Hall effect

With one kind of carrier alone, a Hall measurement gives n/r in place of the carriers' density n. With one time between collisions, the factor r is 1 for a single parabolic band, and departs from it where bands are warped or where light and heavy carriers conduct together. The sums were taken on a mesh of 99×99×81. For each carrier, S is the sum of v²(−∂f/∂E) along an axis, in 1/mₑ, and A is that of the slopes times the band's curvature in the plane of two axes, in 1/mₑ². For a field along axis 3, r₃ = A₁₂/(S₁S₂), and likewise for the others. None is given where the carriers would have to move along an axis with a mass over 3, since they would hop. A time that changes with energy would raise r.

For electrons, axes 1, 2 and 3 lie along [1 2 0], (0.23, −0.09, −0.97) and (0.95, −0.17, 0.25).

| T (K) | Per cm³ | S₁ | S₂ | S₃ | A₂₃ | A₁₃ | A₁₂ | r₁ | r₂ | r₃ |
| --- | --- | --- | --- | --- | --- | --- | --- | --- | --- | --- |
| 300 | 10¹⁷ | 1.519 | 1.122 | 0.8270 | 0.9430 | 1.278 | 1.727 | 1.02 | 1.02 | 1.01 |
| 300 | 10¹⁹ | 1.500 | 1.106 | 0.8129 | 0.9153 | 1.244 | 1.684 | 1.02 | 1.02 | 1.01 |
| 300 | 10²⁰ | 1.339 | 0.9816 | 0.6967 | 0.7079 | 0.9767 | 1.356 | 1.04 | 1.05 | 1.03 |
| 600 | 10¹⁷ | 1.044 | 0.7966 | 0.5376 | 0.5138 | 0.7028 | 0.9946 | 1.20 | 1.26 | 1.20 |
| 600 | 10¹⁹ | 1.031 | 0.7876 | 0.5297 | 0.5020 | 0.6870 | 0.9744 | 1.20 | 1.26 | 1.20 |
| 600 | 10²⁰ | 0.9292 | 0.7191 | 0.4690 | 0.4151 | 0.5694 | 0.8241 | 1.23 | 1.31 | 1.23 |
| 900 | 10¹⁷ | 0.6260 | 0.5108 | 0.3150 | 0.2430 | 0.3350 | 0.4989 | 1.51 | 1.72 | 1.56 |
| 900 | 10¹⁹ | 0.6217 | 0.5078 | 0.3126 | 0.2399 | 0.3309 | 0.4934 | 1.51 | 1.72 | 1.56 |
| 900 | 10²⁰ | 0.5861 | 0.4837 | 0.2932 | 0.2153 | 0.2974 | 0.4490 | 1.52 | 1.76 | 1.58 |

### Limits

A mass's error bar is its largest change when a tenth of the k-points is left out of the fit. An error bar on a value with calculated scattering is its change on a coarser mesh. That covers the sampling alone, and not the functional or the model. The holes' coupling to polar phonons is α = 4.5, and AMSET's rates are only of the first order in it, so their mobility from the Boltzmann equation is rough. The electrons' coupling to polar phonons is α = 2.7, and AMSET's rates are only of the first order in it, so their mobility from the Boltzmann equation is rough. Along [2 −2 −1] and (0.36, −0.26, 0.90) the holes' mass is over 3, so their motion that way would be by hopping, and band transport's values along it aren't to be believed. At 600 and 900 K the holes' free path is no more than an atomic spacing, so the Boltzmann equation fails there, with all that rests on it. At 900 K the electrons' free path is no more than an atomic spacing, so the Boltzmann equation fails there, with all that rests on it. Scattering by optical phonons' short-range forces, by other defects and by grain boundaries is left out, which makes a mobility too high. AMSET counts each collision with a polar phonon in full, though most only deflect a carrier slightly, which makes it too low. These mobilities are of carriers that stay in their bands. One that traps itself on a site hops in every direction, and its band's mobility then doesn't apply. AMSET can't tell whether that happens. Whether the crystal can be doped is a question for its defects.

Further known sources of error: a numerical error that none of the above covers.

## Molecular dynamics of SrLi2ThO4, polymorph F1

Classical molecular dynamics in the open learned potential PET-MAD (pet-mad-s v1.6.0), which learned r²SCAN, by velocity Verlet with stochastic rescaling of the velocities and of the cell, which sample the constant-temperature, constant-pressure ensemble. It asks whether the structure survives heat, where it melts, and how its atoms move. The nuclei are classical, which overstates the heat capacity and the expansion of light or stiffly bound atoms near room temperature, and understates their motion. The potential has no explicit electrons. The runs last tens of picoseconds in small boxes, so surviving them shows that nothing happens quickly, and says nothing of slow decomposition. PET-MAD has no spin–orbit coupling, and no bar covers that. The atomic mass is taken as 232 for Th, and the heat and damage of radioactive decay are left out.

Polymorph F1 has several orderings. Only F1-1 was run, and it stands for orderings that have 100% of the weight at 300 K. No run is long enough for the orderings to come to equilibrium, so each keeps the one that it began with unless atoms are seen to move.

### The box

Relaxed again in the learned potential PET-MAD, the cell has 16 atoms, with a = 5.816, b = 5.823 and c = 6.244 Å, α = 90.2°, β = 93.8° and γ = 102.2°. Its volume is 12.888 Å³ per atom, 0.2% more than in r²SCAN+rVV10. This is the smallest cell with its shortest edges, and all directions below refer to it.

| Atom | Element | x | y | z |
| --- | --- | --- | --- | --- |
| 1 | Li | 0.9066 | 0.3771 | 0.6337 |
| 2 | Li | 0.0936 | 0.6229 | 0.3662 |
| 3 | Li | 0.2972 | 0.3259 | 0.8510 |
| 4 | Li | 0.7027 | 0.6741 | 0.1485 |
| 5 | O | 0.4928 | 0.0837 | 0.7880 |
| 6 | O | 0.9997 | 0.9145 | 0.2292 |
| 7 | O | 0.7524 | 0.4310 | 0.3599 |
| 8 | O | 0.8008 | 0.5592 | 0.8785 |
| 9 | O | 0.1991 | 0.4410 | 0.1219 |
| 10 | O | 0.2472 | 0.5689 | 0.6395 |
| 11 | O | 0.0007 | 0.0859 | 0.7711 |
| 12 | O | 0.5073 | 0.9161 | 0.2122 |
| 13 | Sr | 0.6700 | 0.7944 | 0.5731 |
| 14 | Sr | 0.3297 | 0.2055 | 0.4269 |
| 15 | Th | 0.1970 | 0.7976 | 0.9386 |
| 16 | Th | 0.8032 | 0.2022 | 0.0617 |

It was repeated 2×2×2 times, which gives 128 atoms and a box 11.3 Å wide at its narrowest. The time step was 2 fs, set by the lightest atom.

### Heating until it flows

Three independent runs began at 100 K and were heated at 20 K/ps at zero pressure, with the cell free to change size and shape. The first run's table has every element. Each row is a mean over 2 ps. An element's order is the projection of its 20 strongest Bragg amplitudes on those of the crystal at rest, Re Σ F(hkl) F₀(hkl)* / Σ |F₀(hkl)|². Vibration lowers it gently, and melting takes it to 0. Its move is the mean squared shift, in Å², of its atoms' mean positions since two rows before. The order counts as lost from where its mean over the atoms stays under 0.25, which sliding layers or turning groups can bring about too. The box flows from where every element's move stays over 1.5 Å².

| T (K) | Enthalpy (meV/atom) | V (Å³/atom) | Li order | O order | Sr order | Th order | Mean order | Li move | O move | Sr move | Th move |
| --- | --- | --- | --- | --- | --- | --- | --- | --- | --- | --- | --- |
| 120 | 0.0 | 12.920 | 0.99 | 0.99 | 1.00 | 1.00 | 0.99 | 0.00 | 0.00 | 0.00 | 0.00 |
| 160 | 9.1 | 12.946 | 0.98 | 0.99 | 0.99 | 1.00 | 0.99 | 0.00 | 0.00 | 0.00 | 0.00 |
| 200 | 19.6 | 13.052 | 0.98 | 0.98 | 0.99 | 0.99 | 0.99 | 0.00 | 0.00 | 0.00 | 0.00 |
| 240 | 27.1 | 12.985 | 0.98 | 0.99 | 0.99 | 1.00 | 0.99 | 0.00 | 0.00 | 0.00 | 0.00 |
| 280 | 38.8 | 12.997 | 0.96 | 0.98 | 0.99 | 0.99 | 0.98 | 0.01 | 0.00 | 0.00 | 0.00 |
| 320 | 46.8 | 12.955 | 0.95 | 0.98 | 0.98 | 0.99 | 0.97 | 0.00 | 0.00 | 0.00 | 0.00 |
| 360 | 57.4 | 13.100 | 0.95 | 0.98 | 0.98 | 0.99 | 0.97 | 0.00 | 0.00 | 0.00 | 0.00 |
| 400 | 75.5 | 13.075 | 0.94 | 0.97 | 0.98 | 0.99 | 0.97 | 0.00 | 0.00 | 0.00 | 0.00 |
| 440 | 80.7 | 13.024 | 0.93 | 0.97 | 0.98 | 0.99 | 0.96 | 0.00 | 0.00 | 0.00 | 0.00 |
| 480 | 90.6 | 13.041 | 0.93 | 0.97 | 0.98 | 0.99 | 0.96 | 0.00 | 0.00 | 0.00 | 0.00 |
| 520 | 97.5 | 13.048 | 0.91 | 0.96 | 0.98 | 0.99 | 0.95 | 0.00 | 0.00 | 0.00 | 0.00 |
| 560 | 111.6 | 13.079 | 0.92 | 0.96 | 0.97 | 0.99 | 0.95 | 0.00 | 0.00 | 0.00 | 0.00 |
| 600 | 129.4 | 13.190 | 0.89 | 0.95 | 0.97 | 0.98 | 0.94 | 0.00 | 0.00 | 0.00 | 0.00 |
| 640 | 136.1 | 13.200 | 0.89 | 0.95 | 0.97 | 0.98 | 0.94 | 0.00 | 0.00 | 0.00 | 0.00 |
| 680 | 147.7 | 13.176 | 0.87 | 0.94 | 0.97 | 0.99 | 0.93 | 0.01 | 0.00 | 0.00 | 0.00 |
| 720 | 162.6 | 13.234 | 0.85 | 0.94 | 0.95 | 0.98 | 0.92 | 0.01 | 0.00 | 0.00 | 0.00 |
| 760 | 169.7 | 13.335 | 0.86 | 0.94 | 0.96 | 0.98 | 0.93 | 0.00 | 0.00 | 0.00 | 0.00 |
| 800 | 181.9 | 13.443 | 0.87 | 0.92 | 0.96 | 0.98 | 0.92 | 0.01 | 0.00 | 0.00 | 0.00 |
| 840 | 197.6 | 13.379 | 0.85 | 0.93 | 0.95 | 0.98 | 0.92 | 0.01 | 0.00 | 0.00 | 0.00 |
| 880 | 214.6 | 13.439 | 0.83 | 0.92 | 0.95 | 0.97 | 0.91 | 0.01 | 0.00 | 0.00 | 0.00 |
| 920 | 208.5 | 13.307 | 0.83 | 0.91 | 0.95 | 0.97 | 0.90 | 0.01 | 0.00 | 0.00 | 0.00 |
| 960 | 219.7 | 13.366 | 0.81 | 0.92 | 0.95 | 0.97 | 0.90 | 0.01 | 0.00 | 0.00 | 0.00 |
| 1000 | 240.6 | 13.396 | 0.80 | 0.92 | 0.95 | 0.98 | 0.90 | 0.01 | 0.00 | 0.00 | 0.00 |
| 1040 | 233.8 | 13.364 | 0.80 | 0.91 | 0.94 | 0.98 | 0.90 | 0.00 | 0.00 | 0.00 | 0.00 |
| 1080 | 242.9 | 13.463 | 0.81 | 0.91 | 0.95 | 0.98 | 0.90 | 0.01 | 0.00 | 0.00 | 0.00 |
| 1120 | 260.6 | 13.558 | 0.79 | 0.90 | 0.94 | 0.97 | 0.89 | 0.01 | 0.00 | 0.00 | 0.00 |
| 1160 | 274.9 | 13.507 | 0.81 | 0.90 | 0.94 | 0.97 | 0.89 | 0.01 | 0.00 | 0.00 | 0.00 |
| 1200 | 288.7 | 13.574 | 0.76 | 0.89 | 0.92 | 0.96 | 0.87 | 0.01 | 0.00 | 0.00 | 0.00 |
| 1240 | 305.3 | 13.661 | 0.76 | 0.88 | 0.93 | 0.96 | 0.87 | 0.01 | 0.00 | 0.00 | 0.00 |
| 1280 | 321.1 | 13.694 | 0.76 | 0.88 | 0.93 | 0.97 | 0.87 | 0.01 | 0.00 | 0.00 | 0.00 |
| 1320 | 339.2 | 13.717 | 0.78 | 0.85 | 0.91 | 0.95 | 0.85 | 0.01 | 0.00 | 0.00 | 0.00 |
| 1360 | 347.4 | 13.730 | 0.75 | 0.86 | 0.92 | 0.95 | 0.85 | 0.01 | 0.00 | 0.00 | 0.00 |
| 1400 | 358.5 | 13.801 | 0.73 | 0.86 | 0.90 | 0.95 | 0.85 | 0.02 | 0.01 | 0.01 | 0.00 |
| 1440 | 391.6 | 13.794 | 0.71 | 0.85 | 0.90 | 0.96 | 0.83 | 0.01 | 0.00 | 0.01 | 0.00 |
| 1480 | 388.2 | 13.761 | 0.72 | 0.84 | 0.90 | 0.95 | 0.83 | 0.01 | 0.00 | 0.00 | 0.00 |
| 1520 | 387.8 | 13.862 | 0.73 | 0.86 | 0.91 | 0.95 | 0.84 | 0.01 | 0.00 | 0.01 | 0.00 |
| 1560 | 380.5 | 13.930 | 0.74 | 0.83 | 0.90 | 0.94 | 0.83 | 0.01 | 0.01 | 0.00 | 0.00 |
| 1600 | 401.4 | 13.877 | 0.70 | 0.84 | 0.88 | 0.95 | 0.82 | 0.02 | 0.01 | 0.01 | 0.00 |
| 1640 | 429.9 | 13.904 | 0.68 | 0.84 | 0.89 | 0.96 | 0.82 | 0.02 | 0.01 | 0.01 | 0.00 |
| 1680 | 426.0 | 13.979 | 0.67 | 0.83 | 0.88 | 0.94 | 0.81 | 0.01 | 0.00 | 0.01 | 0.00 |
| 1720 | 448.3 | 14.057 | 0.65 | 0.82 | 0.89 | 0.94 | 0.80 | 0.02 | 0.01 | 0.01 | 0.00 |
| 1760 | 457.6 | 14.055 | 0.68 | 0.81 | 0.89 | 0.93 | 0.80 | 0.02 | 0.01 | 0.01 | 0.00 |
| 1800 | 466.1 | 14.092 | 0.67 | 0.81 | 0.89 | 0.93 | 0.80 | 0.15 | 0.01 | 0.01 | 0.00 |
| 1840 | 495.4 | 14.139 | 0.62 | 0.79 | 0.87 | 0.93 | 0.77 | 1.40 | 0.02 | 0.02 | 0.01 |
| 1880 | 520.1 | 14.510 | 0.54 | 0.70 | 0.81 | 0.90 | 0.70 | 1.18 | 0.06 | 0.04 | 0.02 |
| 1920 | 554.6 | 14.896 | 0.45 | 0.64 | 0.76 | 0.87 | 0.63 | 2.96 | 0.79 | 0.10 | 0.04 |
| 1960 | 569.6 | 14.688 | 0.48 | 0.67 | 0.72 | 0.88 | 0.65 | 3.94 | 0.57 | 0.60 | 0.05 |
| 2000 | 563.1 | 14.498 | 0.54 | 0.73 | 0.78 | 0.91 | 0.71 | 2.70 | 0.07 | 0.46 | 0.05 |
| 2040 | 561.7 | 14.558 | 0.55 | 0.69 | 0.79 | 0.87 | 0.69 | 3.06 | 0.13 | 0.10 | 0.02 |
| 2080 | 641.8 | 15.101 | 0.33 | 0.51 | 0.55 | 0.72 | 0.50 | 3.00 | 0.19 | 0.71 | 0.26 |
| 2120 | 689.7 | 16.139 | 0.11 | 0.17 | 0.27 | 0.50 | 0.21 | 10.70 | 2.41 | 2.77 | 0.90 |
| 2160 | 697.5 | 16.730 | 0.04 | 0.05 | 0.12 | 0.23 | 0.08 | 16.95 | 7.68 | 4.16 | 2.48 |
| 2200 | 770.8 | 17.206 | 0.01 | 0.04 | 0.03 | 0.12 | 0.04 | 20.62 | 8.61 | 7.26 | 1.98 |
| 2240 | 809.4 | 16.958 | 0.01 | 0.03 | 0.08 | 0.07 | 0.04 | 20.78 | 10.24 | 6.10 | 2.05 |
| 2280 | 752.9 | 15.966 | 0.05 | 0.00 | 0.04 | 0.04 | 0.02 | 32.28 | 11.90 | 5.23 | 4.59 |
| 2320 | 771.7 | 15.864 | 0.02 | 0.05 | -0.02 | 0.04 | 0.03 | 27.45 | 11.12 | 5.83 | 5.35 |

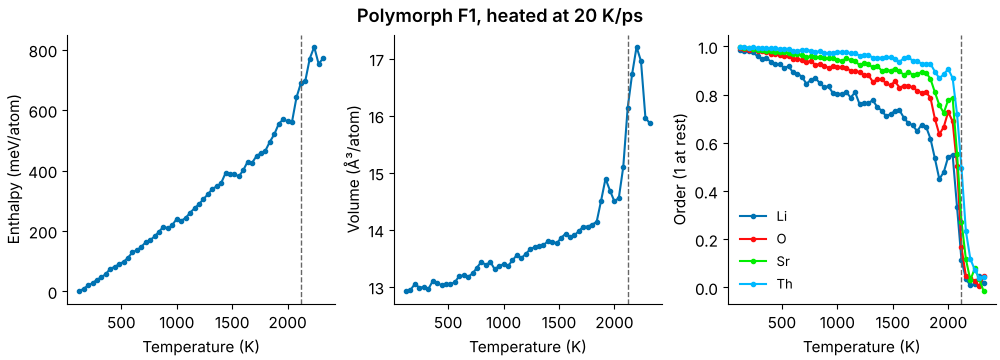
The enthalpy (from the first point), volume and each element's order as polymorph F1 is heated at 20 K/ps in the learned potential PET-MAD. The dashed line, at 2120 K, is where the order's mean over the atoms falls under 0.25 for good.

Heated at 20 K/ps, the crystal lost its order at about 2120 K, and all its atoms flowed from about 2160 K. A perfect crystal with no surface superheats at this rate, so it would melt below where it flowed.

Another run, with the order's mean over the atoms, and the least move among the elements:

| T (K) | Enthalpy (meV/atom) | V (Å³/atom) | Mean order | Move |
| --- | --- | --- | --- | --- |
| 120 | 0.0 | 12.967 | 0.99 | 0.00 |
| 160 | 10.0 | 13.003 | 0.99 | 0.00 |
| 200 | 17.6 | 12.969 | 0.99 | 0.00 |
| 240 | 28.9 | 12.955 | 0.98 | 0.00 |
| 280 | 36.7 | 12.937 | 0.98 | 0.00 |
| 320 | 51.5 | 13.072 | 0.98 | 0.00 |
| 360 | 60.7 | 13.117 | 0.97 | 0.00 |
| 400 | 71.1 | 13.085 | 0.97 | 0.00 |
| 440 | 82.8 | 13.131 | 0.96 | 0.00 |
| 480 | 93.6 | 13.129 | 0.96 | 0.00 |
| 520 | 104.8 | 13.155 | 0.95 | 0.00 |
| 560 | 109.5 | 13.095 | 0.94 | 0.00 |
| 600 | 129.4 | 13.097 | 0.93 | 0.00 |
| 640 | 132.6 | 13.098 | 0.93 | 0.00 |
| 680 | 146.9 | 13.199 | 0.93 | 0.00 |
| 720 | 164.6 | 13.286 | 0.93 | 0.00 |
| 760 | 164.9 | 13.281 | 0.92 | 0.00 |
| 800 | 188.9 | 13.263 | 0.92 | 0.00 |
| 840 | 196.8 | 13.298 | 0.91 | 0.00 |
| 880 | 205.8 | 13.296 | 0.91 | 0.00 |
| 920 | 203.6 | 13.328 | 0.91 | 0.00 |
| 960 | 222.5 | 13.357 | 0.91 | 0.00 |
| 1000 | 238.9 | 13.534 | 0.90 | 0.00 |
| 1040 | 255.6 | 13.459 | 0.88 | 0.00 |
| 1080 | 255.6 | 13.440 | 0.89 | 0.00 |
| 1120 | 263.7 | 13.497 | 0.87 | 0.00 |
| 1160 | 300.4 | 13.544 | 0.86 | 0.00 |
| 1200 | 287.6 | 13.548 | 0.88 | 0.00 |
| 1240 | 296.2 | 13.692 | 0.87 | 0.00 |
| 1280 | 320.0 | 13.504 | 0.87 | 0.00 |
| 1320 | 326.6 | 13.535 | 0.87 | 0.00 |
| 1360 | 340.5 | 13.650 | 0.85 | 0.00 |
| 1400 | 354.0 | 13.652 | 0.85 | 0.00 |
| 1440 | 357.7 | 13.779 | 0.84 | 0.00 |
| 1480 | 381.2 | 13.732 | 0.84 | 0.00 |
| 1520 | 400.9 | 13.929 | 0.83 | 0.00 |
| 1560 | 398.0 | 13.891 | 0.82 | 0.00 |
| 1600 | 398.0 | 13.742 | 0.83 | 0.00 |
| 1640 | 435.5 | 13.978 | 0.80 | 0.00 |
| 1680 | 460.2 | 14.263 | 0.78 | 0.00 |
| 1720 | 447.5 | 14.010 | 0.82 | 0.00 |
| 1760 | 468.4 | 14.119 | 0.79 | 0.01 |
| 1800 | 455.6 | 13.914 | 0.79 | 0.01 |
| 1840 | 495.4 | 14.190 | 0.77 | 0.01 |
| 1880 | 531.3 | 14.335 | 0.74 | 0.01 |
| 1920 | 549.1 | 14.445 | 0.74 | 0.02 |
| 1960 | 552.4 | 14.604 | 0.69 | 0.01 |
| 2000 | 598.0 | 14.966 | 0.60 | 0.04 |
| 2040 | 665.7 | 15.754 | 0.35 | 0.21 |
| 2080 | 703.5 | 15.974 | 0.19 | 0.61 |
| 2120 | 741.8 | 16.888 | 0.03 | 3.38 |
| 2160 | 728.2 | 16.826 | -0.01 | 4.32 |
| 2200 | 788.2 | 17.009 | -0.02 | 2.64 |
| 2240 | 814.9 | 17.023 | -0.01 | 3.19 |
| 2280 | 855.3 | 17.795 | 0.00 | 2.60 |

Another run, with the order's mean over the atoms, and the least move among the elements:

| T (K) | Enthalpy (meV/atom) | V (Å³/atom) | Mean order | Move |
| --- | --- | --- | --- | --- |
| 120 | 0.0 | 12.964 | 0.99 | 0.00 |
| 160 | 9.3 | 12.954 | 0.99 | 0.00 |
| 200 | 21.5 | 12.984 | 0.99 | 0.00 |
| 240 | 28.3 | 12.991 | 0.98 | 0.00 |
| 280 | 42.4 | 13.020 | 0.98 | 0.00 |
| 320 | 51.2 | 13.054 | 0.98 | 0.00 |
| 360 | 61.1 | 13.037 | 0.97 | 0.00 |
| 400 | 71.7 | 13.102 | 0.97 | 0.00 |
| 440 | 84.2 | 13.024 | 0.96 | 0.00 |
| 480 | 97.8 | 13.065 | 0.95 | 0.00 |
| 520 | 107.0 | 13.119 | 0.95 | 0.00 |
| 560 | 124.6 | 13.195 | 0.94 | 0.00 |
| 600 | 134.1 | 13.119 | 0.93 | 0.00 |
| 640 | 138.5 | 13.179 | 0.94 | 0.00 |
| 680 | 157.3 | 13.275 | 0.93 | 0.00 |
| 720 | 151.1 | 13.143 | 0.93 | 0.00 |
| 760 | 169.6 | 13.189 | 0.93 | 0.00 |
| 800 | 175.7 | 13.289 | 0.92 | 0.00 |
| 840 | 197.0 | 13.331 | 0.91 | 0.00 |
| 880 | 204.5 | 13.353 | 0.91 | 0.00 |
| 920 | 219.1 | 13.424 | 0.90 | 0.00 |
| 960 | 232.9 | 13.453 | 0.90 | 0.00 |
| 1000 | 227.6 | 13.372 | 0.90 | 0.00 |
| 1040 | 245.2 | 13.508 | 0.89 | 0.00 |
| 1080 | 260.9 | 13.527 | 0.88 | 0.00 |
| 1120 | 273.9 | 13.571 | 0.88 | 0.00 |
| 1160 | 282.8 | 13.533 | 0.88 | 0.00 |
| 1200 | 294.8 | 13.520 | 0.87 | 0.00 |
| 1240 | 315.3 | 13.560 | 0.88 | 0.00 |
| 1280 | 324.0 | 13.597 | 0.86 | 0.00 |
| 1320 | 341.8 | 13.714 | 0.86 | 0.00 |
| 1360 | 327.4 | 13.618 | 0.85 | 0.00 |
| 1400 | 343.5 | 13.724 | 0.83 | 0.00 |
| 1440 | 364.9 | 13.840 | 0.85 | 0.00 |
| 1480 | 368.5 | 13.823 | 0.84 | 0.00 |
| 1520 | 402.0 | 13.946 | 0.82 | 0.00 |
| 1560 | 403.3 | 14.014 | 0.82 | 0.00 |
| 1600 | 409.6 | 13.951 | 0.82 | 0.00 |
| 1640 | 459.5 | 14.086 | 0.80 | 0.01 |
| 1680 | 429.8 | 13.979 | 0.80 | 0.00 |
| 1720 | 441.7 | 13.883 | 0.80 | 0.01 |
| 1760 | 468.6 | 14.181 | 0.77 | 0.00 |
| 1800 | 489.0 | 14.207 | 0.77 | 0.00 |
| 1840 | 491.4 | 14.167 | 0.79 | 0.01 |
| 1880 | 492.8 | 14.169 | 0.77 | 0.01 |
| 1920 | 514.7 | 14.325 | 0.76 | 0.01 |
| 1960 | 511.2 | 14.219 | 0.77 | 0.00 |
| 2000 | 546.6 | 14.276 | 0.75 | 0.01 |
| 2040 | 553.8 | 14.493 | 0.74 | 0.01 |
| 2080 | 580.2 | 14.833 | 0.69 | 0.01 |
| 2120 | 596.7 | 14.723 | 0.66 | 0.02 |
| 2160 | 603.2 | 14.921 | 0.63 | 0.08 |
| 2200 | 738.3 | 15.753 | 0.31 | 0.69 |
| 2240 | 795.8 | 16.927 | 0.07 | 2.40 |
| 2280 | 817.6 | 16.976 | 0.02 | 5.20 |
| 2320 | 791.8 | 16.643 | -0.02 | 4.82 |
| 2360 | 805.3 | 17.244 | 0.00 | 5.89 |
| 2400 | 878.5 | 17.203 | 0.00 | 6.17 |

Read in the same way, the runs give:

| Run | Order lost (K) | Flows (K) |
| --- | --- | --- |
| 1 | 2120 | 2160 |
| 2 | 2080 | 2120 |
| 3 | 2240 | 2240 |

Over 3 independent heating runs the order was lost at 2147 ± 48 K. That error is the runs' scatter, and leaves out the potential's own. It is the standard error of the mean, or half the step between rows if that is larger.

### The crystal beside its own melt

A second copy of the box was melted, and cooled to 1520 K. That melt and the crystal were each followed there for 4 ps at zero pressure. The enthalpy is from the crystal at rest. Errors are from five blocks, and are doubled, since blocks so short are correlated.

|  | Enthalpy (meV/atom) | V (Å³/atom) |
| --- | --- | --- |
| Crystal | 413.2 ± 8.2 | 13.782 ± 0.097 |
| Melt | 558.1 ± 19.4 | 15.482 ± 0.133 |

So the heat of melting at that temperature is 558.1 − 413.2 = 145 ± 21 meV per atom, and the volume changes by 15.482/13.782 − 1 = 12%. A melt that is thick at that temperature may not have had time to settle, which those errors leave out.

A surface takes away the barrier to melting, so such a melt was stacked on a slab of the crystal 23.4 Å thick, cut across the b axis where that leaves the least dipole. That gave 384 atoms, 37.3 Å long, with two interfaces of 152 Å². Copies settled for 2 ps at each temperature and then ran for 20 ps at zero pressure. Melting takes up heat and freezing gives it out, so the enthalpy shows which side grows. The table has it in meV per atom, from the mean of each run's first three values.

| Time (ps) | 1210 K | 1360 K | 1510 K | 1660 K | 1810 K | 1970 K |
| --- | --- | --- | --- | --- | --- | --- |
| 0.5 | 5.9 | -0.7 | 6.7 | -1.1 | -12.0 | -15.1 |
| 1.5 | -2.7 | 3.8 | -7.8 | -0.3 | 7.0 | -3.2 |
| 2.5 | -3.2 | -3.1 | 1.2 | 1.4 | 4.9 | 18.2 |
| 3.5 | -8.9 | -9.0 | 17.1 | 11.9 | -3.2 | 22.1 |
| 4.5 | -11.1 | -4.3 | 2.1 | 6.3 | 16.5 | 51.4 |
| 5.5 | 3.4 | -7.3 | -6.9 | 6.2 | 25.1 | 31.2 |
| 6.5 | 1.1 | -5.3 | -5.6 | 30.1 | 27.1 | 18.5 |
| 7.5 | 5.7 | -7.3 | -0.9 | 15.6 | 36.8 | 26.7 |
| 8.5 | 0.2 | 2.7 | -18.8 | 8.9 | 40.4 | 58.5 |
| 9.5 | -10.4 | -11.0 | -10.8 | 9.5 | 40.0 | 47.8 |
| 10.5 | -12.4 | -22.0 | 4.4 | 9.1 | 51.8 | 46.6 |
| 11.5 | -9.6 | -15.7 | -13.4 | 38.9 | 61.7 | 26.0 |
| 12.5 | -16.4 | -24.3 | -5.2 | 20.8 | 48.2 | 36.3 |
| 13.5 | -10.5 | -20.6 | 11.1 | 13.6 | 33.3 | 45.7 |
| 14.5 | -8.7 | -4.0 | 8.4 | 34.4 | 45.9 | 52.2 |
| 15.5 | -2.2 | -2.8 | 19.5 | 18.5 | 60.7 | 42.6 |
| 16.5 | 5.2 | -9.6 | -1.3 | 24.9 | 54.2 | 34.7 |
| 17.5 | -1.6 | 5.3 | -4.4 | 21.8 | 59.0 | 44.5 |
| 18.5 | -9.1 | -0.6 | -2.5 | 32.0 | 70.8 | 37.3 |
| 19.5 | -10.2 | -8.7 | 2.7 | 22.9 | 59.2 | 49.7 |

The mean of the last three values, over the heat of melting of 145 meV per atom, is the run's rise, which is about the share of the box that melted between those times. It misses what melted sooner, so it can be small in a hot run whose slab has gone. Its error is from the scatter between successive values, taken 1.6 times since they are correlated. The table also gives the share of each element's atoms in the slab that ended within 1.5 Å of where they began, and the share of the melt's atoms within 0.7 Å of the crystal's lattice, carried on beyond its faces, at the start and at the end. A run melts if its rise is over 6% and over twice its error. If instead no element kept 30% of its places, its slab counts as gone, by melting while it settled, provided that a colder run melted. Otherwise it has only left its places, as sliding would do too. It grows if half the melt ends on the lattice, or if the enthalpy fell by 6% and the share on the lattice rose by 10 points, since a cold melt also gives out heat by relaxing.

| T (K) | Rise (%) | Li kept (%) | O kept (%) | Sr kept (%) | Th kept (%) | Melt on the lattice (%) | Verdict |
| --- | --- | --- | --- | --- | --- | --- | --- |
| 1210 | -5 ± 4 | 84 | 94 | 78 | 100 | 8 to 6 | steady |
| 1360 | -1 ± 5 | 72 | 91 | 75 | 97 | 5 to 4 | steady |
| 1510 | -1 ± 8 | 61 | 80 | 81 | 91 | 5 to 5 | steady |
| 1660 | 18 ± 8 | 22 | 59 | 59 | 72 | 3 to 5 | melts |
| 1810 | 43 ± 7 | 6 | 5 | 3 | 9 | 3 to 3 | melts |
| 1970 | 30 ± 9 | 0 | 2 | 0 | 0 | 5 to 5 | melts |

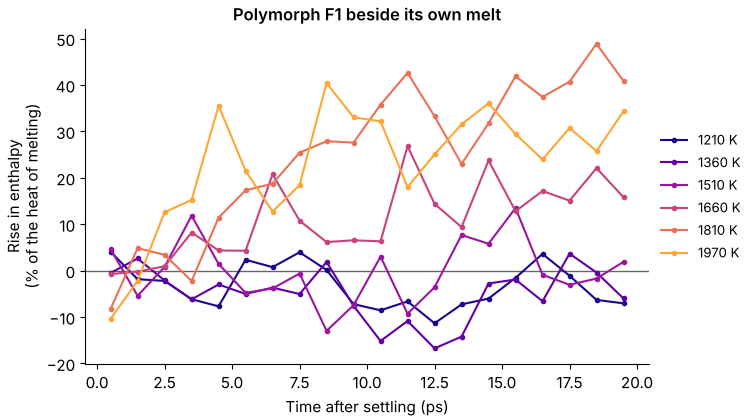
The enthalpy of a box of polymorph F1 and its melt against time, at 6 temperatures, from each run's start and as a share of the heat of melting. A rising line is melting, and a falling one is growth or a relaxing melt. A level line is a slab that neither melts nor grows, or one that has already gone.

Beside its own melt it melted from 1660 K, and at 1510 K did not clearly melt in 20 ps. It was never seen to grow, so the melting point may be well below 1660 K, and below runs in which the slab stood. A complex crystal grows far more slowly than it melts, and a slab this thin can melt a little below the bulk. This is melting to a liquid of the same composition, and a real sample may first split into other compounds, which takes longer than any of these runs.

### Runs at fixed temperatures

Independent runs began from the crystal at rest. Each settled for 5 ps and was measured for 10 ps at zero pressure, and then ran for 10 ps in its mean cell with a weak thermostat, so that the vibrations are undisturbed. The temperatures were chosen from the runs above. The enthalpy is measured from the crystal at rest, and errors are from five blocks, taken 1.5 times since blocks so short are correlated.

| T set (K) | T found (K) | Enthalpy (meV/atom) | V (Å³/atom) | a (Å) | b (Å) | c (Å) | α (°) | β (°) | γ (°) |
| --- | --- | --- | --- | --- | --- | --- | --- | --- | --- |
| 300 | 309 | 81.3 ± 1.4 | 13.050 ± 0.012 | 5.848 ± 0.012 | 5.844 ± 0.009 | 6.267 ± 0.005 | 89.88 ± 0.18 | 93.72 ± 0.17 | 102.28 ± 0.10 |
| 600 | 616 | 164.6 ± 4.9 | 13.205 ± 0.036 | 5.851 ± 0.017 | 5.887 ± 0.013 | 6.303 ± 0.016 | 89.66 ± 0.13 | 93.26 ± 0.49 | 102.83 ± 0.33 |
| 900 | 911 | 245.2 ± 9.5 | 13.358 ± 0.056 | 5.869 ± 0.023 | 5.923 ± 0.013 | 6.314 ± 0.013 | 89.86 ± 0.27 | 92.58 ± 0.19 | 102.85 ± 0.15 |
| 1225 | 1223 | 333.3 ± 4.9 | 13.568 ± 0.052 | 5.881 ± 0.025 | 5.992 ± 0.018 | 6.341 ± 0.013 | 89.48 ± 0.28 | 92.35 ± 0.37 | 103.41 ± 0.42 |
| 1525 | 1520 | 422.0 ± 9.7 | 13.852 ± 0.086 | 5.953 ± 0.017 | 6.050 ± 0.036 | 6.334 ± 0.018 | 90.41 ± 0.64 | 91.13 ± 0.77 | 103.47 ± 0.53 |

A run that is still changing shows a drift. These are successive tenths of each measured stretch, as the enthalpy in meV per atom and V in Å³ per atom.

| Tenth | 300 K | 600 K | 900 K | 1225 K | 1525 K |
| --- | --- | --- | --- | --- | --- |
| 1 | 77.3, 13.024 | 157.8, 13.224 | 222.3, 13.335 | 339.4, 13.565 | 423.0, 14.049 |
| 2 | 84.1, 13.042 | 172.3, 13.305 | 239.9, 13.263 | 331.0, 13.322 | 441.7, 14.105 |
| 3 | 81.5, 13.070 | 176.3, 13.214 | 266.6, 13.373 | 321.5, 13.596 | 446.2, 13.852 |
| 4 | 86.4, 13.027 | 176.9, 13.308 | 265.3, 13.430 | 328.7, 13.517 | 410.4, 13.688 |
| 5 | 82.8, 13.084 | 162.0, 13.164 | 259.7, 13.446 | 310.9, 13.542 | 401.3, 13.851 |
| 6 | 82.8, 13.076 | 162.6, 13.203 | 246.7, 13.519 | 343.7, 13.627 | 392.5, 13.786 |
| 7 | 80.9, 13.052 | 162.6, 13.175 | 237.8, 13.334 | 338.5, 13.630 | 432.0, 13.758 |
| 8 | 79.2, 13.040 | 160.5, 13.135 | 235.9, 13.224 | 333.2, 13.607 | 413.1, 13.886 |
| 9 | 80.0, 13.034 | 156.4, 13.179 | 241.7, 13.268 | 344.9, 13.696 | 443.9, 13.800 |
| 10 | 78.0, 13.055 | 158.2, 13.142 | 236.6, 13.385 | 341.5, 13.583 | 415.8, 13.748 |

Straight lines were put through the runs at 300, 600, 900, 1225 and 1525 K. They take the two coldest runs, and further ones for as long as the framework stands, no element diffuses and the relaxed frame stays within 3 meV per atom of the coldest's (below). A line's slope is Σ (T − T̄) y / Σ (T − T̄)², where T is the temperature found and Σ (T − T̄)² = 917539 K². With y = ln V, the volume's expansion is 44.352/917539 = 48 ± 4 × 10⁻⁶/K. The same for a, b and c gives 13 ± 4, 29 ± 4 and 9 ± 2 × 10⁻⁶/K. With y the enthalpy in meV, the heat capacity is 257526/917539 = 0.2807 meV/K per atom, or 3.26 ± 0.08 k. The errors are from the blocks' errors, or from the points' scatter about the line where that is larger. These are means over that range with classical nuclei, and a classical harmonic crystal has exactly 3 k.

### Whether it survives

The last frame of each run was relaxed at 0 K, cell and all. A crystal that only vibrated returns to its starting energy, one that gathered defects ends above it, and an end below it is a lower structure or distortion that this box can hold. The framework counts as standing if the order's mean over the atoms is over 0.2 and some element's is over 0.3.

| T (K) | Li order | O order | Sr order | Th order | Mean order | Relaxed energy (meV/atom) | Relaxed V (Å³/atom) | Atoms off their sites |
| --- | --- | --- | --- | --- | --- | --- | --- | --- |
| 300 | 0.96 | 0.98 | 0.99 | 0.99 | 0.98 | 0.0 | 12.886 | 0 |
| 600 | 0.90 | 0.95 | 0.97 | 0.98 | 0.94 | 0.0 | 12.887 | 0 |
| 900 | 0.83 | 0.92 | 0.95 | 0.98 | 0.91 | 0.0 | 12.889 | 0 |
| 1225 | 0.77 | 0.88 | 0.93 | 0.96 | 0.87 | 0.0 | 12.888 | 0 |
| 1525 | 0.68 | 0.82 | 0.90 | 0.94 | 0.81 | 0.0 | 12.888 | 0 |

The framework stood for 25 ps at 300, 600, 900, 1225 and 1525 K. Relaxed at 0 K, the last frame from 300, 600, 900, 1225 and 1525 K returned to the starting structure. No element's own diffusion was resolved while the framework stood.

### Thermal motion

The atoms' paths were followed over the last 20 ps of each run.

The mean squared displacement of Li, in Å²:

| Time (ps) | 300 K | 600 K | 900 K | 1225 K | 1525 K |
| --- | --- | --- | --- | --- | --- |
| 0.05 | 0.077 | 0.169 | 0.257 | 0.355 | 0.488 |
| 0.10 | 0.066 | 0.180 | 0.282 | 0.389 | 0.545 |
| 0.15 | 0.068 | 0.182 | 0.289 | 0.409 | 0.589 |
| 0.20 | 0.070 | 0.192 | 0.306 | 0.430 | 0.625 |
| 0.30 | 0.068 | 0.179 | 0.286 | 0.405 | 0.596 |
| 0.50 | 0.063 | 0.174 | 0.272 | 0.382 | 0.582 |
| 0.80 | 0.066 | 0.171 | 0.273 | 0.383 | 0.581 |
| 1.25 | 0.064 | 0.175 | 0.279 | 0.397 | 0.590 |
| 2.00 | 0.064 | 0.174 | 0.281 | 0.390 | 0.572 |
| 3.00 | 0.069 | 0.179 | 0.270 | 0.410 | 0.566 |
| 4.00 | 0.065 | 0.180 | 0.284 | 0.381 | 0.596 |
| 5.00 | 0.065 | 0.183 | 0.292 | 0.377 | 0.594 |
| 6.00 | 0.064 | 0.177 | 0.265 | 0.399 | 0.576 |
| 7.00 | 0.065 | 0.168 | 0.289 | 0.388 | 0.556 |
| 8.00 | 0.065 | 0.177 | 0.278 | 0.398 | 0.624 |

The mean squared displacement of O, in Å²:

| Time (ps) | 300 K | 600 K | 900 K | 1225 K | 1525 K |
| --- | --- | --- | --- | --- | --- |
| 0.05 | 0.048 | 0.099 | 0.146 | 0.203 | 0.269 |
| 0.10 | 0.030 | 0.074 | 0.119 | 0.185 | 0.264 |
| 0.15 | 0.035 | 0.079 | 0.123 | 0.182 | 0.258 |
| 0.20 | 0.043 | 0.094 | 0.143 | 0.207 | 0.284 |
| 0.30 | 0.036 | 0.082 | 0.132 | 0.196 | 0.285 |
| 0.50 | 0.034 | 0.079 | 0.123 | 0.182 | 0.267 |
| 0.80 | 0.035 | 0.079 | 0.126 | 0.184 | 0.262 |
| 1.25 | 0.035 | 0.081 | 0.126 | 0.189 | 0.273 |
| 2.00 | 0.036 | 0.081 | 0.125 | 0.183 | 0.264 |
| 3.00 | 0.037 | 0.080 | 0.126 | 0.189 | 0.272 |
| 4.00 | 0.036 | 0.081 | 0.124 | 0.183 | 0.267 |
| 5.00 | 0.035 | 0.081 | 0.127 | 0.181 | 0.268 |
| 6.00 | 0.034 | 0.084 | 0.123 | 0.188 | 0.260 |
| 7.00 | 0.037 | 0.085 | 0.127 | 0.192 | 0.255 |
| 8.00 | 0.035 | 0.078 | 0.131 | 0.185 | 0.268 |

The mean squared displacement of Sr, in Å²:

| Time (ps) | 300 K | 600 K | 900 K | 1225 K | 1525 K |
| --- | --- | --- | --- | --- | --- |
| 0.05 | 0.018 | 0.038 | 0.059 | 0.075 | 0.096 |
| 0.10 | 0.046 | 0.099 | 0.154 | 0.204 | 0.260 |
| 0.15 | 0.052 | 0.118 | 0.190 | 0.265 | 0.346 |
| 0.20 | 0.039 | 0.097 | 0.161 | 0.241 | 0.331 |
| 0.30 | 0.029 | 0.065 | 0.110 | 0.161 | 0.241 |
| 0.50 | 0.035 | 0.080 | 0.121 | 0.172 | 0.235 |
| 0.80 | 0.032 | 0.074 | 0.124 | 0.176 | 0.249 |
| 1.25 | 0.028 | 0.075 | 0.123 | 0.177 | 0.244 |
| 2.00 | 0.031 | 0.076 | 0.128 | 0.178 | 0.258 |
| 3.00 | 0.034 | 0.075 | 0.118 | 0.179 | 0.239 |
| 4.00 | 0.033 | 0.078 | 0.125 | 0.172 | 0.271 |
| 5.00 | 0.031 | 0.069 | 0.118 | 0.163 | 0.255 |
| 6.00 | 0.029 | 0.075 | 0.121 | 0.179 | 0.243 |
| 7.00 | 0.034 | 0.075 | 0.111 | 0.174 | 0.235 |
| 8.00 | 0.034 | 0.079 | 0.129 | 0.183 | 0.270 |

The mean squared displacement of Th, in Å²:

| Time (ps) | 300 K | 600 K | 900 K | 1225 K | 1525 K |
| --- | --- | --- | --- | --- | --- |
| 0.05 | 0.007 | 0.017 | 0.024 | 0.032 | 0.040 |
| 0.10 | 0.019 | 0.046 | 0.067 | 0.092 | 0.113 |
| 0.15 | 0.026 | 0.066 | 0.099 | 0.139 | 0.175 |
| 0.20 | 0.028 | 0.071 | 0.111 | 0.158 | 0.205 |
| 0.30 | 0.021 | 0.053 | 0.093 | 0.134 | 0.189 |
| 0.50 | 0.016 | 0.043 | 0.064 | 0.091 | 0.138 |
| 0.80 | 0.018 | 0.043 | 0.073 | 0.108 | 0.140 |
| 1.25 | 0.016 | 0.044 | 0.070 | 0.111 | 0.155 |
| 2.00 | 0.019 | 0.048 | 0.077 | 0.104 | 0.147 |
| 3.00 | 0.023 | 0.044 | 0.070 | 0.110 | 0.153 |
| 4.00 | 0.022 | 0.050 | 0.078 | 0.110 | 0.157 |
| 5.00 | 0.018 | 0.051 | 0.072 | 0.108 | 0.142 |
| 6.00 | 0.019 | 0.048 | 0.075 | 0.114 | 0.143 |
| 7.00 | 0.018 | 0.044 | 0.065 | 0.116 | 0.146 |
| 8.00 | 0.019 | 0.046 | 0.082 | 0.113 | 0.166 |

U is the variance of an atom's position along one direction, for the atoms that kept to one site, with their mean position over each picosecond within 1 Å of it, and B = 8π²U is the thermal factor that diffraction would measure. Their errors are from the scatter among copies of one site, and from how far the run was off its temperature, and are doubled, since the copies don't move independently. The counts and the furthest move compare an atom's mean position in the last picosecond with that in the first, so they leave out vibration and fast turning. D is a sixth of the slope of the mean squared displacement, between a tenth and four tenths of the run. It is resolved if it's over three times its error, from resampling the atoms, and ten atoms went beyond 2 Å, or if it's over twice its error and five went beyond 6 Å. The element then diffuses if two went beyond 6 Å, and otherwise D is an upper limit. Short of that, it changes place if any atom went beyond 2 Å, and strays if over a quarter of its atoms didn't keep to one site. Otherwise it vibrates, off its site if half its atoms ended over 0.5 Å from any.

| T (K) | Element | Atoms | Kept one site | Median from a site (Å) | U (Å²) | B (Å²) | Over 2 Å | Over 6 Å | Furthest (Å) | D (cm²/s) | Verdict |
| --- | --- | --- | --- | --- | --- | --- | --- | --- | --- | --- | --- |
| 300 | Li | 32 | 32 | 0.04 | 0.0110 ± 0.0007 | 0.87 ± 0.06 | 0 | 0 | 0.1 | not resolved | vibrates |
| 300 | O | 64 | 64 | 0.01 | 0.0059 ± 0.0003 | 0.47 ± 0.03 | 0 | 0 | 0.0 | not resolved | vibrates |
| 300 | Sr | 16 | 16 | 0.01 | 0.0055 ± 0.0003 | 0.43 ± 0.03 | 0 | 0 | 0.0 | not resolved | vibrates |
| 300 | Th | 16 | 16 | 0.01 | 0.0031 ± 0.0002 | 0.24 ± 0.02 | 0 | 0 | 0.0 | not resolved | vibrates |
| 600 | Li | 32 | 32 | 0.11 | 0.0296 ± 0.0017 | 2.34 ± 0.13 | 0 | 0 | 0.2 | not resolved | vibrates |
| 600 | O | 64 | 64 | 0.04 | 0.0135 ± 0.0007 | 1.06 ± 0.06 | 0 | 0 | 0.1 | not resolved | vibrates |
| 600 | Sr | 16 | 16 | 0.04 | 0.0126 ± 0.0008 | 1.00 ± 0.06 | 0 | 0 | 0.1 | not resolved | vibrates |
| 600 | Th | 16 | 16 | 0.03 | 0.0078 ± 0.0006 | 0.62 ± 0.04 | 0 | 0 | 0.0 | not resolved | vibrates |
| 900 | Li | 32 | 32 | 0.18 | 0.0466 ± 0.0014 | 3.68 ± 0.11 | 0 | 0 | 0.1 | not resolved | vibrates |
| 900 | O | 64 | 64 | 0.05 | 0.0211 ± 0.0006 | 1.67 ± 0.04 | 0 | 0 | 0.1 | not resolved | vibrates |
| 900 | Sr | 16 | 16 | 0.06 | 0.0206 ± 0.0010 | 1.62 ± 0.08 | 0 | 0 | 0.1 | not resolved | vibrates |
| 900 | Th | 16 | 16 | 0.04 | 0.0125 ± 0.0006 | 0.99 ± 0.05 | 0 | 0 | 0.1 | not resolved | vibrates |
| 1225 | Li | 32 | 32 | 0.21 | 0.0652 ± 0.0015 | 5.15 ± 0.12 | 0 | 0 | 0.2 | not resolved | vibrates |
| 1225 | O | 64 | 64 | 0.08 | 0.0312 ± 0.0004 | 2.46 ± 0.03 | 0 | 0 | 0.1 | not resolved | vibrates |
| 1225 | Sr | 16 | 16 | 0.09 | 0.0292 ± 0.0009 | 2.30 ± 0.07 | 0 | 0 | 0.1 | not resolved | vibrates |
| 1225 | Th | 16 | 16 | 0.05 | 0.0178 ± 0.0006 | 1.40 ± 0.05 | 0 | 0 | 0.1 | not resolved | vibrates |
| 1525 | Li | 32 | 31 | 0.28 | 0.0956 ± 0.0025 | 7.55 ± 0.20 | 0 | 0 | 0.3 | not resolved | vibrates |
| 1525 | O | 64 | 64 | 0.09 | 0.0446 ± 0.0007 | 3.52 ± 0.06 | 0 | 0 | 0.2 | not resolved | vibrates |
| 1525 | Sr | 16 | 16 | 0.11 | 0.0407 ± 0.0015 | 3.22 ± 0.11 | 0 | 0 | 0.2 | not resolved | vibrates |
| 1525 | Th | 16 | 16 | 0.06 | 0.0245 ± 0.0008 | 1.93 ± 0.07 | 0 | 0 | 0.1 | not resolved | vibrates |

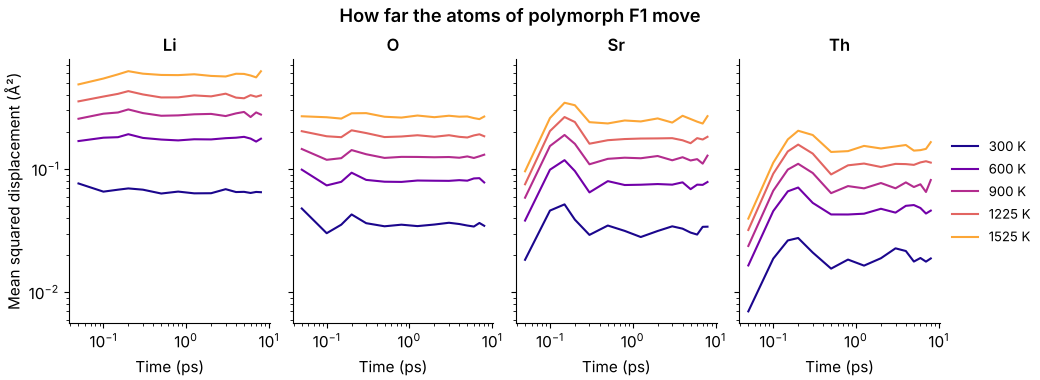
Each element's mean squared displacement against time in polymorph F1, with no defects put in. A level line is bounded motion, such as vibration or a group's turning, and one that keeps rising is hopping, diffusion or the sliding of layers or chains.

### Radial distributions

g(r) is the density of one element's atoms at a distance r from another's, over their mean density. It was gathered in the mean cell in steps of 0.05 Å, and is printed in steps of 0.1 Å from the first that isn't empty.

At 300 K:

| r (Å) | Li–Li | Li–O | Li–Sr | Li–Th | O–O | O–Sr | O–Th | Sr–Sr | Sr–Th | Th–Th |
| --- | --- | --- | --- | --- | --- | --- | --- | --- | --- | --- |
| 1.65 | 0 | 0.01 | 0 | 0 | 0 | 0 | 0 | 0 | 0 | 0 |
| 1.75 | 0 | 0.23 | 0 | 0 | 0 | 0 | 0 | 0 | 0 | 0 |
| 1.85 | 0 | 2.59 | 0 | 0 | 0 | 0 | 0 | 0 | 0 | 0 |
| 1.95 | 0 | 6.15 | 0 | 0 | 0 | 0 | 0 | 0 | 0 | 0 |
| 2.05 | 0 | 6.50 | 0 | 0 | 0 | 0 | 0 | 0 | 0 | 0 |
| 2.15 | 0.07 | 3.03 | 0 | 0 | 0 | 0 | 0.01 | 0 | 0 | 0 |
| 2.25 | 0.53 | 1.14 | 0 | 0 | 0 | 0.01 | 2.62 | 0 | 0 | 0 |
| 2.35 | 1.32 | 0.37 | 0 | 0 | 0 | 0.65 | 10.84 | 0 | 0 | 0 |
| 2.45 | 1.30 | 0.18 | 0 | 0 | 0 | 3.90 | 9.40 | 0 | 0 | 0 |
| 2.55 | 1.58 | 0.17 | 0.13 | 0 | 0 | 7.01 | 2.15 | 0 | 0 | 0 |
| 2.65 | 1.84 | 0.20 | 0.78 | 0.04 | 0.02 | 5.19 | 0.25 | 0 | 0 | 0 |
| 2.75 | 1.33 | 0.38 | 2.37 | 0.33 | 0.52 | 1.87 | 0.01 | 0 | 0 | 0 |
| 2.85 | 1.09 | 0.57 | 1.86 | 2.18 | 1.72 | 0.90 | 0 | 0 | 0 | 0 |
| 2.95 | 0.41 | 0.62 | 1.59 | 4.64 | 2.92 | 0.78 | 0 | 0 | 0 | 0 |
| 3.05 | 0.36 | 0.34 | 2.61 | 5.27 | 3.40 | 0.56 | 0 | 0 | 0 | 0 |
| 3.15 | 0.42 | 0.17 | 2.49 | 4.46 | 2.67 | 0.24 | 0 | 0 | 0 | 0 |
| 3.25 | 0.49 | 0.21 | 2.50 | 3.76 | 1.69 | 0.05 | 0 | 0 | 0 | 0 |
| 3.35 | 0.39 | 0.42 | 2.96 | 2.87 | 1.29 | 0 | 0 | 0.62 | 0 | 0 |
| 3.45 | 0.41 | 0.81 | 2.77 | 1.53 | 1.30 | 0 | 0 | 2.36 | 0.07 | 0 |
| 3.55 | 0.57 | 0.93 | 2.69 | 0.95 | 1.43 | 0.03 | 0 | 3.95 | 0.85 | 0.07 |
| 3.65 | 1.25 | 0.93 | 2.37 | 1.07 | 1.57 | 0.15 | 0.01 | 3.18 | 4.99 | 1.51 |
| 3.75 | 1.55 | 0.89 | 1.49 | 1.09 | 1.36 | 0.56 | 0.12 | 1.99 | 7.12 | 5.63 |
| 3.85 | 1.52 | 0.97 | 0.56 | 0.33 | 0.83 | 1.01 | 0.41 | 0.65 | 4.41 | 7.38 |
| 3.95 | 1.38 | 1.10 | 0.09 | 0.01 | 0.57 | 1.02 | 0.83 | 0.16 | 2.90 | 2.36 |
| 4.05 | 1.05 | 1.25 | 0.01 | 0 | 0.65 | 0.87 | 1.22 | 0.50 | 1.99 | 0.18 |
| 4.15 | 0.60 | 1.19 | 0.01 | 0.02 | 0.69 | 0.84 | 1.48 | 1.28 | 0.54 | 0 |
| 4.25 | 0.22 | 0.91 | 0.08 | 0.06 | 0.61 | 0.93 | 0.77 | 1.59 | 0.08 | 0 |
| 4.35 | 0.04 | 0.70 | 0.40 | 0.39 | 0.55 | 1.16 | 0.17 | 0.92 | 0.01 | 0 |
| 4.45 | 0.02 | 0.75 | 1.11 | 0.83 | 0.66 | 0.90 | 0.35 | 0.21 | 0.07 | 0 |
| 4.55 | 0.03 | 1.04 | 1.75 | 0.57 | 0.99 | 0.82 | 1.38 | 0.06 | 0.55 | 0 |
| 4.65 | 0.17 | 1.35 | 1.34 | 0.18 | 1.12 | 1.20 | 1.78 | 0 | 1.85 | 0 |
| 4.75 | 0.60 | 1.57 | 0.63 | 0.03 | 0.90 | 1.54 | 1.95 | 0 | 3.12 | 0 |
| 4.85 | 0.96 | 1.66 | 0.43 | 0.04 | 0.67 | 1.35 | 2.24 | 0 | 2.55 | 0 |
| 4.95 | 1.34 | 1.39 | 0.28 | 0.14 | 0.61 | 1.14 | 2.02 | 0 | 2.02 | 0 |
| 5.05 | 1.64 | 1.29 | 0.47 | 0.54 | 0.48 | 1.22 | 1.34 | 0 | 1.19 | 0 |
| 5.15 | 1.50 | 1.28 | 1.00 | 0.95 | 0.43 | 1.35 | 0.76 | 0 | 1.25 | 0 |
| 5.25 | 1.39 | 1.42 | 1.19 | 1.41 | 0.66 | 1.60 | 0.56 | 0 | 0.98 | 0.06 |
| 5.35 | 1.26 | 1.42 | 1.00 | 1.47 | 0.70 | 1.99 | 0.73 | 0 | 0.28 | 0.20 |
| 5.45 | 1.28 | 1.32 | 0.73 | 1.38 | 0.84 | 1.80 | 0.90 | 0.01 | 0.04 | 1.20 |
| 5.55 | 1.51 | 1.02 | 0.69 | 1.36 | 0.97 | 1.28 | 1.06 | 0.13 | 0.01 | 0.94 |
| 5.65 | 2.08 | 0.97 | 0.79 | 1.30 | 1.21 | 0.88 | 1.36 | 1.29 | 0 | 0.53 |

At 600 K:

| r (Å) | Li–Li | Li–O | Li–Sr | Li–Th | O–O | O–Sr | O–Th | Sr–Sr | Sr–Th | Th–Th |
| --- | --- | --- | --- | --- | --- | --- | --- | --- | --- | --- |
| 1.65 | 0 | 0.08 | 0 | 0 | 0 | 0 | 0 | 0 | 0 | 0 |
| 1.75 | 0 | 0.83 | 0 | 0 | 0 | 0 | 0 | 0 | 0 | 0 |
| 1.85 | 0 | 3.20 | 0 | 0 | 0 | 0 | 0 | 0 | 0 | 0 |
| 1.95 | 0 | 4.95 | 0 | 0 | 0 | 0 | 0 | 0 | 0 | 0 |
| 2.05 | 0.05 | 4.50 | 0 | 0 | 0 | 0 | 0.02 | 0 | 0 | 0 |
| 2.15 | 0.14 | 3.00 | 0 | 0 | 0 | 0.01 | 0.59 | 0 | 0 | 0 |
| 2.25 | 0.41 | 1.83 | 0 | 0 | 0 | 0.22 | 4.17 | 0 | 0 | 0 |
| 2.35 | 1.20 | 1.11 | 0 | 0 | 0 | 1.46 | 8.57 | 0 | 0 | 0 |
| 2.45 | 1.17 | 0.59 | 0.04 | 0 | 0 | 3.98 | 7.20 | 0 | 0 | 0 |
| 2.55 | 1.04 | 0.40 | 0.24 | 0 | 0.03 | 5.13 | 3.43 | 0 | 0 | 0 |
| 2.65 | 1.46 | 0.39 | 0.83 | 0.12 | 0.13 | 4.45 | 1.05 | 0 | 0 | 0 |
| 2.75 | 1.34 | 0.44 | 1.80 | 0.82 | 0.69 | 2.62 | 0.29 | 0 | 0 | 0 |
| 2.85 | 1.24 | 0.42 | 2.21 | 1.84 | 1.73 | 1.57 | 0.08 | 0 | 0 | 0 |
| 2.95 | 0.93 | 0.37 | 2.14 | 3.97 | 2.48 | 1.00 | 0.02 | 0 | 0 | 0 |
| 3.05 | 0.78 | 0.32 | 2.61 | 4.56 | 3.07 | 0.48 | 0 | 0 | 0 | 0 |
| 3.15 | 0.71 | 0.21 | 2.36 | 4.22 | 2.42 | 0.18 | 0 | 0 | 0 | 0 |
| 3.25 | 0.65 | 0.22 | 2.88 | 3.97 | 1.90 | 0.16 | 0 | 0.12 | 0 | 0 |
| 3.35 | 0.47 | 0.41 | 2.74 | 2.46 | 1.65 | 0.03 | 0 | 1.05 | 0 | 0 |
| 3.45 | 0.49 | 0.65 | 2.54 | 2.18 | 1.41 | 0.05 | 0 | 1.93 | 0.32 | 0.03 |
| 3.55 | 0.77 | 0.82 | 2.26 | 1.26 | 1.38 | 0.11 | 0 | 2.67 | 1.51 | 0.23 |
| 3.65 | 0.97 | 0.95 | 2.13 | 1.11 | 1.45 | 0.24 | 0.03 | 2.62 | 4.19 | 1.82 |
| 3.75 | 1.28 | 0.99 | 1.42 | 0.95 | 1.25 | 0.55 | 0.18 | 2.63 | 5.79 | 4.96 |
| 3.85 | 1.33 | 1.17 | 0.77 | 0.65 | 1.01 | 0.83 | 0.43 | 1.53 | 4.80 | 6.46 |
| 3.95 | 1.09 | 1.13 | 0.35 | 0.23 | 0.73 | 0.94 | 0.79 | 1.02 | 3.43 | 2.98 |
| 4.05 | 0.88 | 1.14 | 0.16 | 0.04 | 0.66 | 0.78 | 1.08 | 0.84 | 1.81 | 0.72 |
| 4.15 | 0.67 | 1.03 | 0.08 | 0.07 | 0.64 | 0.82 | 1.16 | 1.10 | 0.93 | 0.05 |
| 4.25 | 0.43 | 0.83 | 0.18 | 0.19 | 0.59 | 0.86 | 0.84 | 1.16 | 0.28 | 0 |
| 4.35 | 0.19 | 0.78 | 0.55 | 0.29 | 0.61 | 0.95 | 0.56 | 0.60 | 0.07 | 0 |
| 4.45 | 0.07 | 0.77 | 0.87 | 0.59 | 0.70 | 1.12 | 0.55 | 0.30 | 0.20 | 0 |
| 4.55 | 0.11 | 1.05 | 1.12 | 0.51 | 0.94 | 1.03 | 1.05 | 0.04 | 0.58 | 0 |
| 4.65 | 0.25 | 1.30 | 1.07 | 0.42 | 1.03 | 1.19 | 1.66 | 0 | 1.29 | 0 |
| 4.75 | 0.57 | 1.52 | 0.91 | 0.26 | 0.92 | 1.37 | 1.97 | 0 | 2.38 | 0 |
| 4.85 | 0.64 | 1.59 | 0.69 | 0.29 | 0.83 | 1.46 | 2.12 | 0 | 2.45 | 0 |
| 4.95 | 1.30 | 1.56 | 0.48 | 0.39 | 0.57 | 1.19 | 1.84 | 0 | 2.33 | 0 |
| 5.05 | 1.42 | 1.48 | 0.59 | 0.59 | 0.49 | 1.14 | 1.50 | 0 | 1.76 | 0 |
| 5.15 | 1.54 | 1.46 | 0.78 | 0.84 | 0.46 | 1.38 | 0.99 | 0 | 1.46 | 0.02 |
| 5.25 | 1.58 | 1.32 | 0.93 | 1.30 | 0.58 | 1.65 | 0.63 | 0 | 0.92 | 0.03 |
| 5.35 | 1.67 | 1.27 | 0.97 | 1.21 | 0.68 | 1.74 | 0.73 | 0.03 | 0.37 | 0.26 |
| 5.45 | 1.38 | 1.16 | 0.88 | 1.16 | 0.81 | 1.58 | 0.88 | 0.14 | 0.11 | 0.49 |
| 5.55 | 1.61 | 1.02 | 0.84 | 1.14 | 0.93 | 1.39 | 1.05 | 0.48 | 0.03 | 0.92 |

At 900 K:

| r (Å) | Li–Li | Li–O | Li–Sr | Li–Th | O–O | O–Sr | O–Th | Sr–Sr | Sr–Th | Th–Th |
| --- | --- | --- | --- | --- | --- | --- | --- | --- | --- | --- |
| 1.65 | 0 | 0.27 | 0 | 0 | 0 | 0 | 0 | 0 | 0 | 0 |
| 1.75 | 0 | 1.41 | 0 | 0 | 0 | 0 | 0 | 0 | 0 | 0 |
| 1.85 | 0 | 3.21 | 0 | 0 | 0 | 0 | 0 | 0 | 0 | 0 |
| 1.95 | 0 | 3.76 | 0 | 0 | 0 | 0 | 0 | 0 | 0 | 0 |
| 2.05 | 0.05 | 3.97 | 0 | 0 | 0 | 0 | 0.09 | 0 | 0 | 0 |
| 2.15 | 0.11 | 3.05 | 0 | 0 | 0 | 0.09 | 1.12 | 0 | 0 | 0 |
| 2.25 | 0.29 | 1.99 | 0.02 | 0 | 0 | 0.50 | 4.80 | 0 | 0 | 0 |
| 2.35 | 0.63 | 1.29 | 0.02 | 0 | 0 | 1.92 | 7.60 | 0 | 0 | 0 |
| 2.45 | 0.78 | 0.81 | 0.07 | 0 | 0.01 | 3.52 | 6.43 | 0 | 0 | 0 |
| 2.55 | 1.11 | 0.64 | 0.38 | 0 | 0.09 | 4.23 | 3.40 | 0 | 0 | 0 |
| 2.65 | 1.50 | 0.48 | 1.07 | 0.46 | 0.30 | 4.01 | 1.47 | 0 | 0 | 0 |
| 2.75 | 1.13 | 0.45 | 1.75 | 0.98 | 0.84 | 2.84 | 0.49 | 0 | 0 | 0 |
| 2.85 | 1.18 | 0.37 | 1.98 | 2.10 | 1.51 | 1.90 | 0.21 | 0 | 0 | 0 |
| 2.95 | 1.28 | 0.35 | 2.73 | 3.52 | 2.51 | 1.16 | 0.05 | 0 | 0 | 0 |
| 3.05 | 1.08 | 0.31 | 2.62 | 3.62 | 2.46 | 0.60 | 0.01 | 0 | 0 | 0 |
| 3.15 | 0.76 | 0.29 | 2.74 | 4.01 | 2.39 | 0.36 | 0.01 | 0.08 | 0 | 0 |
| 3.25 | 0.86 | 0.30 | 2.43 | 3.35 | 2.00 | 0.13 | 0 | 0.24 | 0 | 0 |
| 3.35 | 0.79 | 0.39 | 2.50 | 2.84 | 1.73 | 0.12 | 0 | 0.34 | 0.09 | 0 |
| 3.45 | 0.75 | 0.54 | 2.53 | 2.09 | 1.61 | 0.13 | 0 | 1.46 | 0.50 | 0.11 |
| 3.55 | 0.78 | 0.78 | 2.20 | 1.67 | 1.47 | 0.14 | 0 | 2.28 | 1.99 | 0.54 |
| 3.65 | 1.00 | 0.97 | 1.66 | 1.37 | 1.33 | 0.30 | 0.10 | 2.87 | 3.41 | 2.10 |
| 3.75 | 1.16 | 1.16 | 1.42 | 1.01 | 1.21 | 0.47 | 0.16 | 2.45 | 4.84 | 4.35 |
| 3.85 | 0.98 | 1.05 | 0.99 | 0.74 | 0.97 | 0.67 | 0.36 | 2.32 | 4.79 | 5.17 |
| 3.95 | 0.96 | 1.08 | 0.50 | 0.33 | 0.77 | 0.81 | 0.64 | 1.34 | 3.63 | 3.20 |
| 4.05 | 0.92 | 1.08 | 0.26 | 0.19 | 0.74 | 0.79 | 0.99 | 1.14 | 2.14 | 1.25 |
| 4.15 | 0.64 | 0.95 | 0.17 | 0.12 | 0.71 | 0.93 | 0.96 | 1.28 | 1.25 | 0.57 |
| 4.25 | 0.44 | 0.87 | 0.23 | 0.22 | 0.62 | 0.88 | 0.85 | 0.66 | 0.40 | 0.07 |
| 4.35 | 0.20 | 0.87 | 0.40 | 0.33 | 0.59 | 0.97 | 0.71 | 0.63 | 0.20 | 0 |
| 4.45 | 0.20 | 0.89 | 0.76 | 0.43 | 0.73 | 0.99 | 0.78 | 0.32 | 0.17 | 0 |
| 4.55 | 0.17 | 1.04 | 0.87 | 0.55 | 0.89 | 1.07 | 1.02 | 0.08 | 0.50 | 0 |
| 4.65 | 0.32 | 1.30 | 0.86 | 0.44 | 0.97 | 1.26 | 1.52 | 0.04 | 1.33 | 0 |
| 4.75 | 0.56 | 1.46 | 0.77 | 0.52 | 0.97 | 1.31 | 1.88 | 0 | 1.94 | 0 |
| 4.85 | 0.76 | 1.46 | 0.74 | 0.40 | 0.75 | 1.32 | 2.02 | 0.02 | 2.41 | 0 |
| 4.95 | 1.09 | 1.49 | 0.62 | 0.55 | 0.62 | 1.24 | 1.86 | 0 | 2.62 | 0 |
| 5.05 | 1.45 | 1.59 | 0.71 | 0.71 | 0.55 | 1.28 | 1.57 | 0 | 2.04 | 0 |
| 5.15 | 1.47 | 1.45 | 0.90 | 0.78 | 0.48 | 1.41 | 1.08 | 0 | 1.50 | 0 |
| 5.25 | 1.57 | 1.35 | 0.86 | 1.03 | 0.61 | 1.59 | 0.86 | 0.06 | 0.76 | 0.03 |
| 5.35 | 1.54 | 1.26 | 0.86 | 0.98 | 0.68 | 1.45 | 0.81 | 0.09 | 0.44 | 0.16 |
| 5.45 | 1.49 | 1.11 | 0.83 | 1.06 | 0.78 | 1.52 | 0.86 | 0.33 | 0.17 | 0.33 |
| 5.55 | 1.57 | 0.99 | 0.79 | 1.16 | 0.92 | 1.34 | 1.13 | 0.77 | 0.06 | 0.94 |
| 5.65 | 1.59 | 0.93 | 0.93 | 1.06 | 1.11 | 0.98 | 1.14 | 1.32 | 0.01 | 1.13 |

At 1225 K:

| r (Å) | Li–Li | Li–O | Li–Sr | Li–Th | O–O | O–Sr | O–Th | Sr–Sr | Sr–Th | Th–Th |
| --- | --- | --- | --- | --- | --- | --- | --- | --- | --- | --- |
| 1.55 | 0 | 0.04 | 0 | 0 | 0 | 0 | 0 | 0 | 0 | 0 |
| 1.65 | 0 | 0.40 | 0 | 0 | 0 | 0 | 0 | 0 | 0 | 0 |
| 1.75 | 0 | 1.77 | 0 | 0 | 0 | 0 | 0 | 0 | 0 | 0 |
| 1.85 | 0 | 2.92 | 0 | 0 | 0 | 0 | 0 | 0 | 0 | 0 |
| 1.95 | 0 | 3.76 | 0 | 0 | 0 | 0 | 0 | 0 | 0 | 0 |
| 2.05 | 0.05 | 3.60 | 0 | 0 | 0 | 0 | 0.20 | 0 | 0 | 0 |
| 2.15 | 0.35 | 2.63 | 0 | 0 | 0 | 0.18 | 1.92 | 0 | 0 | 0 |
| 2.25 | 0.53 | 1.93 | 0 | 0 | 0 | 0.74 | 4.49 | 0 | 0 | 0 |
| 2.35 | 0.57 | 1.33 | 0.04 | 0 | 0 | 2.13 | 6.43 | 0 | 0 | 0 |
| 2.45 | 0.92 | 1.11 | 0.21 | 0 | 0.02 | 3.31 | 5.78 | 0 | 0 | 0 |
| 2.55 | 1.04 | 0.71 | 0.38 | 0.12 | 0.09 | 3.92 | 3.39 | 0 | 0 | 0 |
| 2.65 | 0.95 | 0.57 | 0.95 | 0.35 | 0.45 | 3.67 | 1.94 | 0 | 0 | 0 |
| 2.75 | 1.31 | 0.49 | 1.60 | 0.91 | 0.90 | 2.67 | 0.93 | 0 | 0 | 0 |
| 2.85 | 1.38 | 0.50 | 2.21 | 1.89 | 1.44 | 1.91 | 0.39 | 0 | 0 | 0 |
| 2.95 | 1.02 | 0.41 | 2.34 | 3.08 | 2.11 | 1.39 | 0.16 | 0 | 0 | 0 |
| 3.05 | 1.15 | 0.30 | 2.74 | 3.43 | 2.32 | 0.77 | 0.08 | 0.05 | 0 | 0 |
| 3.15 | 0.83 | 0.34 | 2.76 | 4.01 | 2.40 | 0.41 | 0.04 | 0.17 | 0 | 0 |
| 3.25 | 0.81 | 0.34 | 2.64 | 3.27 | 2.01 | 0.30 | 0.01 | 0.33 | 0.06 | 0 |
| 3.35 | 0.80 | 0.41 | 2.50 | 2.80 | 1.92 | 0.19 | 0 | 0.77 | 0.21 | 0 |
| 3.45 | 0.85 | 0.54 | 2.43 | 2.29 | 1.61 | 0.19 | 0.02 | 0.98 | 0.71 | 0.11 |
| 3.55 | 0.72 | 0.67 | 1.95 | 1.64 | 1.44 | 0.19 | 0.03 | 1.68 | 1.74 | 0.68 |
| 3.65 | 1.02 | 0.86 | 1.71 | 1.66 | 1.28 | 0.38 | 0.10 | 1.91 | 3.44 | 1.97 |
| 3.75 | 1.01 | 1.00 | 1.42 | 1.11 | 1.18 | 0.49 | 0.20 | 2.58 | 4.22 | 3.99 |
| 3.85 | 1.04 | 1.08 | 0.82 | 0.86 | 0.99 | 0.61 | 0.36 | 2.65 | 4.87 | 4.84 |
| 3.95 | 0.82 | 1.05 | 0.78 | 0.45 | 0.88 | 0.64 | 0.66 | 2.05 | 3.64 | 2.97 |
| 4.05 | 0.92 | 1.05 | 0.37 | 0.26 | 0.79 | 0.71 | 0.68 | 1.45 | 2.22 | 1.63 |
| 4.15 | 0.66 | 1.00 | 0.30 | 0.18 | 0.71 | 0.85 | 0.83 | 1.26 | 1.32 | 0.80 |
| 4.25 | 0.45 | 0.96 | 0.38 | 0.22 | 0.71 | 0.86 | 0.89 | 0.96 | 0.71 | 0.29 |
| 4.35 | 0.35 | 0.93 | 0.54 | 0.40 | 0.68 | 0.90 | 0.89 | 0.48 | 0.25 | 0.16 |
| 4.45 | 0.28 | 0.95 | 0.56 | 0.44 | 0.76 | 0.94 | 0.95 | 0.18 | 0.28 | 0 |
| 4.55 | 0.24 | 1.04 | 0.77 | 0.50 | 0.84 | 1.21 | 1.03 | 0.10 | 0.58 | 0 |
| 4.65 | 0.38 | 1.26 | 0.69 | 0.52 | 0.92 | 1.26 | 1.38 | 0.04 | 1.03 | 0 |
| 4.75 | 0.57 | 1.36 | 0.80 | 0.64 | 0.89 | 1.25 | 1.68 | 0 | 1.60 | 0 |
| 4.85 | 0.77 | 1.47 | 0.86 | 0.45 | 0.80 | 1.41 | 1.93 | 0.04 | 2.13 | 0 |
| 4.95 | 0.99 | 1.51 | 0.67 | 0.51 | 0.69 | 1.34 | 1.73 | 0 | 2.21 | 0 |
| 5.05 | 1.33 | 1.51 | 0.70 | 0.70 | 0.59 | 1.29 | 1.49 | 0 | 2.19 | 0 |
| 5.15 | 1.48 | 1.45 | 0.66 | 0.81 | 0.51 | 1.35 | 1.28 | 0.02 | 1.76 | 0 |
| 5.25 | 1.43 | 1.36 | 0.88 | 0.84 | 0.57 | 1.48 | 0.99 | 0.09 | 1.21 | 0.11 |
| 5.35 | 1.50 | 1.28 | 0.87 | 1.08 | 0.65 | 1.54 | 0.90 | 0.21 | 0.52 | 0.11 |
| 5.45 | 1.61 | 1.14 | 0.92 | 0.97 | 0.78 | 1.38 | 0.98 | 0.46 | 0.36 | 0.46 |
| 5.55 | 1.47 | 0.95 | 0.86 | 0.97 | 0.93 | 1.22 | 1.08 | 0.69 | 0.15 | 0.63 |
| 5.65 | 1.54 | 0.91 | 0.82 | 1.03 | 1.06 | 1.05 | 1.13 | 1.16 | 0.03 | 1.07 |

At 1525 K:

| r (Å) | Li–Li | Li–O | Li–Sr | Li–Th | O–O | O–Sr | O–Th | Sr–Sr | Sr–Th | Th–Th |
| --- | --- | --- | --- | --- | --- | --- | --- | --- | --- | --- |
| 1.45 | 0 | 0.01 | 0 | 0 | 0 | 0 | 0 | 0 | 0 | 0 |
| 1.55 | 0 | 0.08 | 0 | 0 | 0 | 0 | 0 | 0 | 0 | 0 |
| 1.65 | 0 | 0.94 | 0 | 0 | 0 | 0 | 0 | 0 | 0 | 0 |
| 1.75 | 0 | 1.72 | 0 | 0 | 0 | 0 | 0 | 0 | 0 | 0 |
| 1.85 | 0.03 | 3.30 | 0 | 0 | 0 | 0 | 0 | 0 | 0 | 0 |
| 1.95 | 0.06 | 3.40 | 0 | 0 | 0 | 0 | 0 | 0 | 0 | 0 |
| 2.05 | 0.13 | 2.94 | 0 | 0 | 0 | 0.04 | 0.64 | 0 | 0 | 0 |
| 2.15 | 0.33 | 2.44 | 0 | 0 | 0 | 0.26 | 2.37 | 0 | 0 | 0 |
| 2.25 | 0.48 | 1.96 | 0.02 | 0 | 0 | 1.21 | 4.49 | 0 | 0 | 0 |
| 2.35 | 0.52 | 1.30 | 0.06 | 0 | 0 | 2.27 | 5.82 | 0 | 0 | 0 |
| 2.45 | 0.77 | 1.10 | 0.27 | 0 | 0.03 | 3.25 | 4.67 | 0 | 0 | 0 |
| 2.55 | 1.08 | 0.76 | 0.88 | 0.18 | 0.18 | 3.52 | 3.52 | 0 | 0 | 0 |
| 2.65 | 1.02 | 0.55 | 0.99 | 0.50 | 0.44 | 2.89 | 2.03 | 0 | 0 | 0 |
| 2.75 | 1.18 | 0.54 | 1.80 | 1.04 | 0.86 | 2.61 | 1.16 | 0 | 0 | 0 |
| 2.85 | 1.17 | 0.55 | 2.03 | 2.02 | 1.41 | 1.92 | 0.65 | 0 | 0 | 0 |
| 2.95 | 1.07 | 0.46 | 2.39 | 2.70 | 1.90 | 1.32 | 0.36 | 0 | 0 | 0 |
| 3.05 | 1.00 | 0.38 | 2.48 | 3.37 | 2.23 | 1.03 | 0.20 | 0 | 0 | 0 |
| 3.15 | 1.00 | 0.35 | 2.64 | 3.03 | 2.11 | 0.62 | 0.07 | 0.13 | 0 | 0 |
| 3.25 | 0.89 | 0.46 | 2.55 | 3.15 | 2.23 | 0.39 | 0.04 | 0.42 | 0.06 | 0 |
| 3.35 | 0.87 | 0.50 | 2.52 | 2.55 | 1.89 | 0.36 | 0.04 | 0.78 | 0.33 | 0 |
| 3.45 | 0.96 | 0.57 | 2.36 | 2.25 | 1.66 | 0.31 | 0.03 | 1.11 | 1.00 | 0.07 |
| 3.55 | 0.73 | 0.84 | 1.83 | 2.31 | 1.45 | 0.29 | 0.03 | 1.61 | 2.16 | 0.52 |
| 3.65 | 0.88 | 0.89 | 1.51 | 1.46 | 1.30 | 0.36 | 0.14 | 1.73 | 2.36 | 2.11 |
| 3.75 | 0.82 | 0.90 | 1.29 | 1.16 | 1.22 | 0.42 | 0.21 | 2.48 | 3.93 | 3.12 |
| 3.85 | 0.95 | 1.00 | 0.97 | 1.01 | 1.07 | 0.55 | 0.32 | 1.85 | 4.30 | 4.02 |
| 3.95 | 1.03 | 0.99 | 0.81 | 0.64 | 0.90 | 0.57 | 0.52 | 1.95 | 3.45 | 3.37 |
| 4.05 | 0.82 | 0.98 | 0.59 | 0.48 | 0.80 | 0.65 | 0.64 | 1.70 | 2.41 | 2.31 |
| 4.15 | 0.77 | 0.97 | 0.47 | 0.46 | 0.76 | 0.83 | 0.71 | 1.39 | 1.88 | 1.05 |
| 4.25 | 0.60 | 0.96 | 0.53 | 0.37 | 0.79 | 0.88 | 0.87 | 0.71 | 0.89 | 0.54 |
| 4.35 | 0.37 | 0.96 | 0.47 | 0.40 | 0.74 | 1.00 | 0.77 | 0.72 | 0.55 | 0.26 |
| 4.45 | 0.49 | 0.97 | 0.59 | 0.41 | 0.76 | 1.08 | 1.03 | 0.56 | 0.77 | 0.11 |
| 4.55 | 0.47 | 1.23 | 0.67 | 0.48 | 0.82 | 1.18 | 1.17 | 0.30 | 0.67 | 0 |
| 4.65 | 0.40 | 1.22 | 0.69 | 0.46 | 0.84 | 1.11 | 1.33 | 0.08 | 1.12 | 0 |
| 4.75 | 0.64 | 1.38 | 0.61 | 0.54 | 0.85 | 1.25 | 1.58 | 0.10 | 1.37 | 0 |
| 4.85 | 0.75 | 1.37 | 0.74 | 0.72 | 0.79 | 1.35 | 1.61 | 0.04 | 2.02 | 0 |
| 4.95 | 0.96 | 1.38 | 0.71 | 0.60 | 0.76 | 1.27 | 1.62 | 0.02 | 1.96 | 0 |
| 5.05 | 1.12 | 1.37 | 0.63 | 0.63 | 0.65 | 1.33 | 1.59 | 0.07 | 2.14 | 0 |
| 5.15 | 1.26 | 1.37 | 0.76 | 0.72 | 0.55 | 1.43 | 1.35 | 0 | 1.57 | 0.02 |
| 5.25 | 1.35 | 1.30 | 0.79 | 0.83 | 0.66 | 1.28 | 1.24 | 0.13 | 1.15 | 0.05 |
| 5.35 | 1.46 | 1.19 | 0.72 | 0.91 | 0.64 | 1.40 | 1.07 | 0.22 | 0.79 | 0.18 |
| 5.45 | 1.46 | 1.14 | 0.88 | 0.99 | 0.75 | 1.35 | 1.14 | 0.39 | 0.45 | 0.16 |
| 5.55 | 1.44 | 1.03 | 0.81 | 1.05 | 0.88 | 1.25 | 1.15 | 0.70 | 0.27 | 0.70 |
| 5.65 | 1.56 | 0.98 | 0.89 | 1.01 | 1.02 | 1.09 | 1.11 | 0.86 | 0.16 | 0.84 |

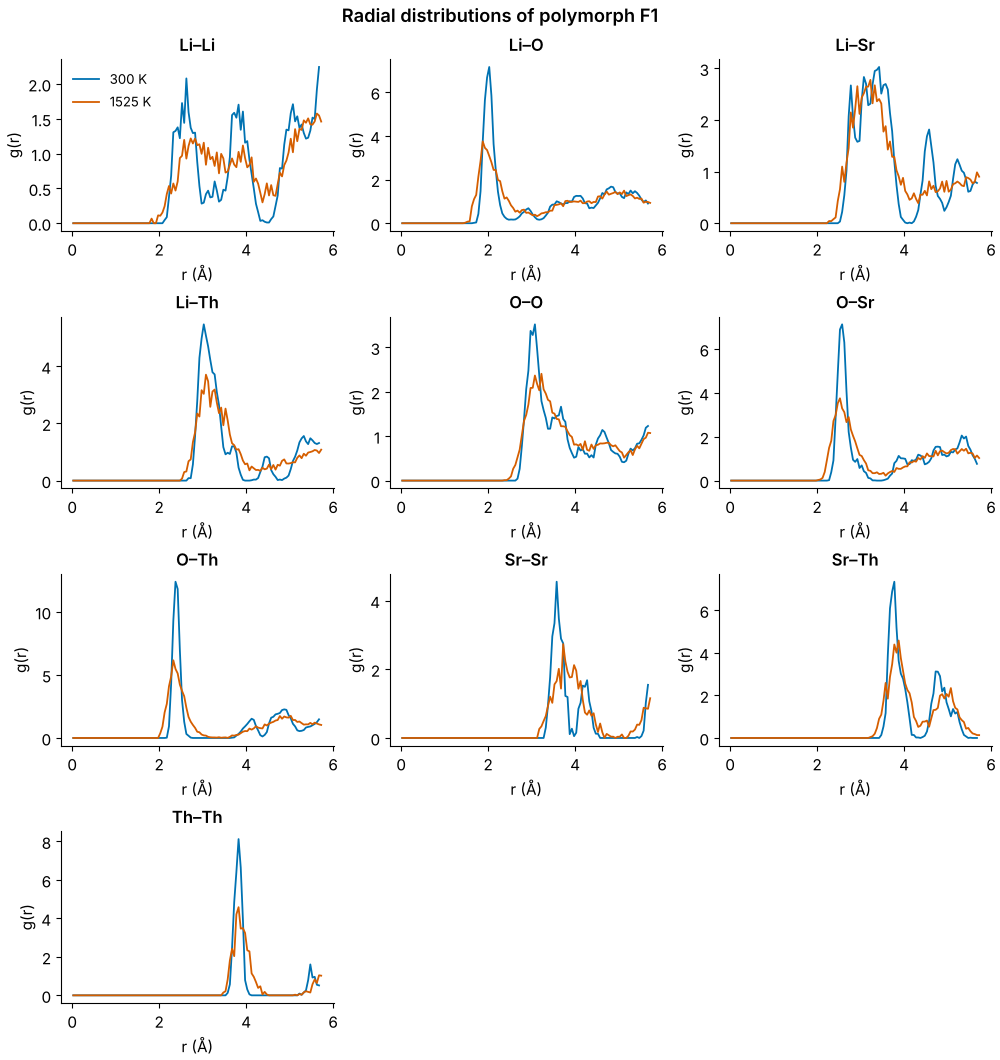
The radial distribution of each pair of elements in polymorph F1, at 300 and 1525 K.

The number of neighbours is the integral of 4πr²ρ g(r) out to the minimum after the first peak, on the finer steps. A peak under 0.8 doesn't count, and a pair is left out unless g(r), smoothed, then falls to under 1 and under 0.6 of the peak within the range gathered.

| T (K) | Pair | Peak (Å) | Height | Minimum (Å) | Of the second round the first | Of the first round the second |
| --- | --- | --- | --- | --- | --- | --- |
| 300 | Li–Li | 2.62 | 2.1 | 3.05 | 1.56 | 1.56 |
| 600 | Li–Li | 2.62 | 1.8 | 3.40 | 2.10 | 2.10 |
| 900 | Li–Li | 2.62 | 1.5 | 3.45 | 2.27 | 2.27 |
| 1225 | Li–Li | 2.83 | 1.5 | 4.55 | 5.01 | 5.01 |
| 1525 | Li–Li | 2.73 | 1.2 | 4.40 | 4.79 | 4.79 |
| 300 | Li–O | 2.02 | 7.2 | 2.55 | 4.03 | 2.02 |
| 600 | Li–O | 2.02 | 5.0 | 3.20 | 4.98 | 2.49 |
| 900 | Li–O | 2.02 | 4.3 | 3.15 | 4.91 | 2.45 |
| 1225 | Li–O | 1.98 | 3.8 | 3.15 | 4.93 | 2.46 |
| 1525 | Li–O | 1.88 | 3.7 | 3.15 | 4.81 | 2.40 |
| 300 | Li–Sr | 3.43 | 3.0 | 4.15 | 3.50 | 7.00 |
| 600 | Li–Sr | 3.23 | 3.0 | 4.15 | 3.50 | 7.00 |
| 900 | Li–Sr | 3.08 | 3.0 | 4.20 | 3.51 | 7.03 |
| 1225 | Li–Sr | 3.08 | 3.2 | 4.15 | 3.46 | 6.93 |
| 1525 | Li–Sr | 3.23 | 2.8 | 4.35 | 3.60 | 7.20 |
| 300 | Li–Th | 3.03 | 5.5 | 4.05 | 3.50 | 7.00 |
| 600 | Li–Th | 3.03 | 4.6 | 4.10 | 3.50 | 7.00 |
| 900 | Li–Th | 3.12 | 4.2 | 4.15 | 3.50 | 7.00 |
| 1225 | Li–Th | 3.18 | 4.1 | 4.20 | 3.51 | 7.01 |
| 1525 | Li–Th | 3.08 | 3.7 | 4.30 | 3.57 | 7.14 |
| 300 | O–O | 3.08 | 3.5 | 4.35 | 12.86 | 12.86 |
| 600 | O–O | 3.03 | 3.2 | 4.30 | 12.51 | 12.51 |
| 900 | O–O | 2.98 | 2.7 | 4.35 | 12.72 | 12.72 |
| 1225 | O–O | 3.12 | 2.6 | 5.15 | 18.93 | 18.93 |
| 1525 | O–O | 3.23 | 2.4 | 5.15 | 18.68 | 18.68 |
| 300 | O–Sr | 2.58 | 7.1 | 3.45 | 1.75 | 7.00 |
| 600 | O–Sr | 2.53 | 5.2 | 3.45 | 1.76 | 7.02 |
| 900 | O–Sr | 2.58 | 4.6 | 3.35 | 1.75 | 6.99 |
| 1225 | O–Sr | 2.58 | 4.0 | 3.45 | 1.77 | 7.07 |
| 1525 | O–Sr | 2.53 | 3.8 | 3.60 | 1.82 | 7.29 |
| 300 | O–Th | 2.38 | 12.4 | 2.90 | 1.75 | 7.00 |
| 600 | O–Th | 2.38 | 9.1 | 3.15 | 1.75 | 7.00 |
| 900 | O–Th | 2.38 | 8.0 | 3.30 | 1.75 | 7.00 |
| 1225 | O–Th | 2.38 | 6.7 | 3.35 | 1.75 | 7.00 |
| 1525 | O–Th | 2.33 | 6.2 | 3.50 | 1.75 | 7.01 |
| 300 | Sr–Sr | 3.58 | 4.6 | 4.00 | 2.02 | 2.02 |
| 600 | Sr–Sr | 3.58 | 2.8 | 4.75 | 3.00 | 3.00 |
| 900 | Sr–Sr | 3.58 | 3.0 | 5.00 | 3.00 | 3.00 |
| 1225 | Sr–Sr | 3.88 | 2.8 | 5.05 | 3.00 | 3.00 |
| 1525 | Sr–Sr | 3.73 | 2.7 | 4.95 | 2.99 | 2.99 |
| 300 | Sr–Th | 3.78 | 7.3 | 4.40 | 4.00 | 4.00 |
| 600 | Sr–Th | 3.73 | 5.9 | 4.40 | 4.00 | 4.00 |
| 900 | Sr–Th | 3.78 | 5.0 | 4.45 | 4.02 | 4.02 |
| 1225 | Sr–Th | 3.83 | 5.2 | 4.45 | 4.01 | 4.01 |
| 1525 | Sr–Th | 3.88 | 4.6 | 4.40 | 3.93 | 3.93 |
| 300 | Th–Th | 3.83 | 8.1 | 4.25 | 3.00 | 3.00 |
| 600 | Th–Th | 3.88 | 6.6 | 4.30 | 3.00 | 3.00 |
| 900 | Th–Th | 3.83 | 5.5 | 4.45 | 3.00 | 3.00 |
| 1225 | Th–Th | 3.83 | 4.8 | 4.55 | 3.00 | 3.00 |
| 1525 | Th–Th | 3.83 | 4.6 | 4.65 | 3.00 | 3.00 |

### Vibrational spectra

Each element's spectrum is the power of the Fourier transform of its velocities, in overlapping windows of 4 ps, with the frequencies corrected for the time step. For comparison the 384 harmonic modes of the same box were found at 0 K by finite displacements, up to 18.8 THz, and none is imaginary beyond 0.3i THz. The difference between the two is from expansion and anharmonic motion.

The spectrum of Li in 1/THz, smoothed by a Gaussian of σ = 0.15 THz, up to 21.6 THz and without the empty rows:

| THz | Harmonic | 300 K | 600 K | 900 K | 1225 K | 1525 K |
| --- | --- | --- | --- | --- | --- | --- |
| 0.12 | 0.002 | 0.000 | 0.000 | 0.000 | 0.000 | 0.000 |
| 0.62 | 0.000 | 0.000 | 0.001 | 0.001 | 0.001 | 0.001 |
| 0.88 | 0.000 | 0.000 | 0.001 | 0.001 | 0.002 | 0.002 |
| 1.12 | 0.000 | 0.001 | 0.002 | 0.002 | 0.003 | 0.004 |
| 1.38 | 0.001 | 0.002 | 0.003 | 0.003 | 0.005 | 0.005 |
| 1.62 | 0.002 | 0.003 | 0.005 | 0.005 | 0.007 | 0.008 |
| 1.88 | 0.002 | 0.003 | 0.006 | 0.007 | 0.010 | 0.011 |
| 2.12 | 0.002 | 0.004 | 0.008 | 0.012 | 0.012 | 0.014 |
| 2.38 | 0.004 | 0.006 | 0.012 | 0.015 | 0.014 | 0.016 |
| 2.62 | 0.004 | 0.007 | 0.014 | 0.016 | 0.015 | 0.018 |
| 2.88 | 0.005 | 0.007 | 0.015 | 0.015 | 0.016 | 0.019 |
| 3.12 | 0.006 | 0.008 | 0.015 | 0.016 | 0.019 | 0.021 |
| 3.38 | 0.006 | 0.008 | 0.016 | 0.019 | 0.023 | 0.023 |
| 3.62 | 0.005 | 0.010 | 0.020 | 0.022 | 0.026 | 0.023 |
| 3.88 | 0.008 | 0.012 | 0.021 | 0.024 | 0.026 | 0.023 |
| 4.12 | 0.008 | 0.012 | 0.020 | 0.025 | 0.024 | 0.024 |
| 4.38 | 0.007 | 0.011 | 0.021 | 0.025 | 0.022 | 0.024 |
| 4.62 | 0.010 | 0.012 | 0.022 | 0.025 | 0.023 | 0.024 |
| 4.88 | 0.009 | 0.012 | 0.023 | 0.024 | 0.025 | 0.026 |
| 5.12 | 0.009 | 0.010 | 0.025 | 0.024 | 0.029 | 0.031 |
| 5.38 | 0.004 | 0.009 | 0.028 | 0.027 | 0.036 | 0.035 |
| 5.62 | 0.001 | 0.011 | 0.032 | 0.034 | 0.044 | 0.039 |
| 5.88 | 0.000 | 0.017 | 0.036 | 0.042 | 0.049 | 0.045 |
| 6.12 | 0.008 | 0.030 | 0.043 | 0.046 | 0.049 | 0.047 |
| 6.38 | 0.031 | 0.041 | 0.049 | 0.050 | 0.049 | 0.050 |
| 6.62 | 0.046 | 0.041 | 0.052 | 0.055 | 0.052 | 0.056 |
| 6.88 | 0.021 | 0.042 | 0.051 | 0.056 | 0.056 | 0.060 |
| 7.12 | 0.017 | 0.046 | 0.054 | 0.057 | 0.057 | 0.062 |
| 7.38 | 0.026 | 0.047 | 0.057 | 0.063 | 0.059 | 0.062 |
| 7.62 | 0.027 | 0.052 | 0.052 | 0.063 | 0.063 | 0.062 |
| 7.88 | 0.033 | 0.058 | 0.051 | 0.057 | 0.068 | 0.061 |
| 8.12 | 0.034 | 0.064 | 0.051 | 0.055 | 0.067 | 0.062 |
| 8.38 | 0.048 | 0.070 | 0.052 | 0.057 | 0.061 | 0.065 |
| 8.62 | 0.070 | 0.072 | 0.056 | 0.055 | 0.060 | 0.068 |
| 8.88 | 0.064 | 0.071 | 0.062 | 0.056 | 0.067 | 0.069 |
| 9.12 | 0.084 | 0.077 | 0.072 | 0.059 | 0.073 | 0.073 |
| 9.38 | 0.110 | 0.086 | 0.076 | 0.063 | 0.070 | 0.078 |
| 9.62 | 0.143 | 0.087 | 0.072 | 0.069 | 0.068 | 0.077 |
| 9.88 | 0.101 | 0.074 | 0.064 | 0.071 | 0.071 | 0.075 |
| 10.12 | 0.068 | 0.064 | 0.062 | 0.072 | 0.076 | 0.076 |
| 10.38 | 0.092 | 0.071 | 0.067 | 0.073 | 0.086 | 0.080 |
| 10.62 | 0.094 | 0.082 | 0.072 | 0.079 | 0.088 | 0.083 |
| 10.88 | 0.107 | 0.089 | 0.074 | 0.084 | 0.084 | 0.079 |
| 11.12 | 0.102 | 0.086 | 0.076 | 0.081 | 0.086 | 0.078 |
| 11.38 | 0.074 | 0.081 | 0.082 | 0.082 | 0.084 | 0.083 |
| 11.62 | 0.077 | 0.082 | 0.086 | 0.084 | 0.084 | 0.087 |
| 11.88 | 0.116 | 0.082 | 0.087 | 0.090 | 0.088 | 0.094 |
| 12.12 | 0.109 | 0.083 | 0.088 | 0.096 | 0.087 | 0.097 |
| 12.38 | 0.093 | 0.090 | 0.089 | 0.098 | 0.086 | 0.091 |
| 12.62 | 0.085 | 0.090 | 0.089 | 0.095 | 0.085 | 0.087 |
| 12.88 | 0.100 | 0.082 | 0.089 | 0.090 | 0.079 | 0.085 |
| 13.12 | 0.112 | 0.077 | 0.088 | 0.092 | 0.082 | 0.084 |
| 13.38 | 0.063 | 0.077 | 0.096 | 0.097 | 0.095 | 0.085 |
| 13.62 | 0.030 | 0.083 | 0.110 | 0.098 | 0.099 | 0.082 |
| 13.88 | 0.094 | 0.093 | 0.117 | 0.096 | 0.097 | 0.078 |
| 14.12 | 0.137 | 0.115 | 0.122 | 0.093 | 0.087 | 0.079 |
| 14.38 | 0.116 | 0.143 | 0.122 | 0.091 | 0.077 | 0.078 |
| 14.62 | 0.132 | 0.161 | 0.109 | 0.092 | 0.075 | 0.075 |
| 14.88 | 0.245 | 0.141 | 0.095 | 0.092 | 0.076 | 0.074 |
| 15.12 | 0.186 | 0.105 | 0.088 | 0.085 | 0.076 | 0.071 |
| 15.38 | 0.098 | 0.090 | 0.087 | 0.071 | 0.067 | 0.064 |
| 15.62 | 0.079 | 0.092 | 0.081 | 0.062 | 0.056 | 0.056 |
| 15.88 | 0.079 | 0.096 | 0.070 | 0.059 | 0.051 | 0.051 |
| 16.12 | 0.130 | 0.084 | 0.063 | 0.054 | 0.049 | 0.049 |
| 16.38 | 0.074 | 0.065 | 0.055 | 0.049 | 0.046 | 0.045 |
| 16.62 | 0.038 | 0.056 | 0.045 | 0.044 | 0.041 | 0.040 |
| 16.88 | 0.057 | 0.045 | 0.037 | 0.039 | 0.040 | 0.036 |
| 17.12 | 0.033 | 0.035 | 0.034 | 0.038 | 0.038 | 0.032 |
| 17.38 | 0.021 | 0.035 | 0.033 | 0.037 | 0.036 | 0.028 |
| 17.62 | 0.015 | 0.036 | 0.032 | 0.034 | 0.034 | 0.026 |
| 17.88 | 0.031 | 0.039 | 0.031 | 0.032 | 0.030 | 0.025 |
| 18.12 | 0.024 | 0.041 | 0.030 | 0.030 | 0.028 | 0.025 |
| 18.38 | 0.066 | 0.036 | 0.027 | 0.027 | 0.025 | 0.023 |
| 18.62 | 0.045 | 0.028 | 0.025 | 0.025 | 0.022 | 0.021 |
| 18.88 | 0.012 | 0.020 | 0.020 | 0.022 | 0.019 | 0.020 |
| 19.12 | 0.001 | 0.013 | 0.016 | 0.017 | 0.018 | 0.018 |
| 19.38 | 0.000 | 0.010 | 0.013 | 0.015 | 0.016 | 0.018 |
| 19.62 | 0.000 | 0.008 | 0.011 | 0.013 | 0.013 | 0.016 |
| 19.88 | 0.000 | 0.006 | 0.009 | 0.012 | 0.011 | 0.014 |
| 20.12 | 0.000 | 0.005 | 0.008 | 0.011 | 0.011 | 0.013 |
| 20.38 | 0.000 | 0.004 | 0.008 | 0.009 | 0.010 | 0.013 |
| 20.62 | 0.000 | 0.004 | 0.007 | 0.008 | 0.009 | 0.011 |
| 20.88 | 0.000 | 0.003 | 0.006 | 0.007 | 0.009 | 0.010 |
| 21.12 | 0.000 | 0.003 | 0.005 | 0.006 | 0.007 | 0.009 |
| 21.38 | 0.000 | 0.003 | 0.005 | 0.006 | 0.006 | 0.008 |
| 21.62 | 0.000 | 0.003 | 0.004 | 0.006 | 0.006 | 0.008 |

The spectrum of O in 1/THz, smoothed by a Gaussian of σ = 0.15 THz, up to 21.6 THz and without the empty rows:

| THz | Harmonic | 300 K | 600 K | 900 K | 1225 K | 1525 K |
| --- | --- | --- | --- | --- | --- | --- |
| 0.12 | 0.005 | 0.000 | 0.000 | 0.000 | 0.000 | 0.000 |
| 0.62 | 0.000 | 0.000 | 0.000 | 0.000 | 0.000 | 0.001 |
| 0.88 | 0.000 | 0.000 | 0.001 | 0.001 | 0.001 | 0.002 |
| 1.12 | 0.000 | 0.001 | 0.002 | 0.002 | 0.003 | 0.004 |
| 1.38 | 0.002 | 0.002 | 0.004 | 0.003 | 0.005 | 0.006 |
| 1.62 | 0.004 | 0.004 | 0.004 | 0.005 | 0.007 | 0.009 |
| 1.88 | 0.005 | 0.004 | 0.005 | 0.006 | 0.009 | 0.011 |
| 2.12 | 0.005 | 0.006 | 0.008 | 0.009 | 0.012 | 0.012 |
| 2.38 | 0.008 | 0.008 | 0.011 | 0.010 | 0.012 | 0.013 |
| 2.62 | 0.007 | 0.007 | 0.010 | 0.010 | 0.012 | 0.013 |
| 2.88 | 0.007 | 0.007 | 0.010 | 0.010 | 0.012 | 0.015 |
| 3.12 | 0.007 | 0.008 | 0.009 | 0.010 | 0.013 | 0.017 |
| 3.38 | 0.006 | 0.007 | 0.009 | 0.012 | 0.015 | 0.019 |
| 3.62 | 0.006 | 0.008 | 0.011 | 0.013 | 0.017 | 0.021 |
| 3.88 | 0.008 | 0.011 | 0.012 | 0.015 | 0.020 | 0.024 |
| 4.12 | 0.009 | 0.010 | 0.012 | 0.016 | 0.022 | 0.029 |
| 4.38 | 0.005 | 0.008 | 0.013 | 0.018 | 0.024 | 0.034 |
| 4.62 | 0.006 | 0.009 | 0.016 | 0.020 | 0.027 | 0.037 |
| 4.88 | 0.009 | 0.010 | 0.017 | 0.022 | 0.033 | 0.041 |
| 5.12 | 0.010 | 0.009 | 0.020 | 0.025 | 0.039 | 0.050 |
| 5.38 | 0.004 | 0.009 | 0.025 | 0.034 | 0.048 | 0.059 |
| 5.62 | 0.001 | 0.012 | 0.036 | 0.045 | 0.062 | 0.068 |
| 5.88 | 0.001 | 0.025 | 0.052 | 0.060 | 0.077 | 0.080 |
| 6.12 | 0.016 | 0.052 | 0.067 | 0.074 | 0.089 | 0.090 |
| 6.38 | 0.070 | 0.081 | 0.077 | 0.084 | 0.098 | 0.097 |
| 6.62 | 0.100 | 0.087 | 0.086 | 0.097 | 0.104 | 0.102 |
| 6.88 | 0.068 | 0.093 | 0.101 | 0.111 | 0.105 | 0.106 |
| 7.12 | 0.083 | 0.118 | 0.117 | 0.122 | 0.107 | 0.108 |
| 7.38 | 0.134 | 0.138 | 0.123 | 0.125 | 0.111 | 0.109 |
| 7.62 | 0.154 | 0.151 | 0.126 | 0.115 | 0.114 | 0.109 |
| 7.88 | 0.184 | 0.148 | 0.129 | 0.107 | 0.109 | 0.107 |
| 8.12 | 0.131 | 0.129 | 0.120 | 0.109 | 0.105 | 0.105 |
| 8.38 | 0.094 | 0.124 | 0.111 | 0.112 | 0.108 | 0.104 |
| 8.62 | 0.134 | 0.123 | 0.111 | 0.112 | 0.112 | 0.108 |
| 8.88 | 0.123 | 0.123 | 0.124 | 0.114 | 0.120 | 0.109 |
| 9.12 | 0.142 | 0.156 | 0.143 | 0.121 | 0.124 | 0.109 |
| 9.38 | 0.166 | 0.181 | 0.149 | 0.125 | 0.119 | 0.108 |
| 9.62 | 0.196 | 0.161 | 0.139 | 0.122 | 0.114 | 0.107 |
| 9.88 | 0.170 | 0.121 | 0.121 | 0.122 | 0.111 | 0.105 |
| 10.12 | 0.107 | 0.097 | 0.105 | 0.117 | 0.105 | 0.100 |
| 10.38 | 0.096 | 0.100 | 0.101 | 0.110 | 0.101 | 0.096 |
| 10.62 | 0.115 | 0.106 | 0.104 | 0.107 | 0.098 | 0.095 |
| 10.88 | 0.100 | 0.111 | 0.102 | 0.103 | 0.090 | 0.092 |
| 11.12 | 0.137 | 0.109 | 0.092 | 0.104 | 0.088 | 0.088 |
| 11.38 | 0.107 | 0.097 | 0.090 | 0.102 | 0.085 | 0.084 |
| 11.62 | 0.074 | 0.094 | 0.096 | 0.090 | 0.083 | 0.076 |
| 11.88 | 0.105 | 0.091 | 0.093 | 0.079 | 0.084 | 0.070 |
| 12.12 | 0.111 | 0.083 | 0.087 | 0.075 | 0.077 | 0.069 |
| 12.38 | 0.063 | 0.079 | 0.083 | 0.073 | 0.066 | 0.064 |
| 12.62 | 0.072 | 0.073 | 0.075 | 0.066 | 0.059 | 0.059 |
| 12.88 | 0.089 | 0.065 | 0.062 | 0.057 | 0.053 | 0.057 |
| 13.12 | 0.084 | 0.053 | 0.053 | 0.051 | 0.050 | 0.055 |
| 13.38 | 0.042 | 0.040 | 0.047 | 0.048 | 0.049 | 0.050 |
| 13.62 | 0.011 | 0.035 | 0.047 | 0.046 | 0.046 | 0.045 |
| 13.88 | 0.039 | 0.037 | 0.047 | 0.044 | 0.041 | 0.041 |
| 14.12 | 0.062 | 0.042 | 0.043 | 0.041 | 0.037 | 0.040 |
| 14.38 | 0.038 | 0.043 | 0.039 | 0.038 | 0.034 | 0.039 |
| 14.62 | 0.022 | 0.040 | 0.036 | 0.037 | 0.032 | 0.035 |
| 14.88 | 0.041 | 0.031 | 0.034 | 0.037 | 0.031 | 0.032 |
| 15.12 | 0.032 | 0.025 | 0.031 | 0.033 | 0.032 | 0.031 |
| 15.38 | 0.019 | 0.023 | 0.029 | 0.026 | 0.030 | 0.030 |
| 15.62 | 0.018 | 0.023 | 0.026 | 0.022 | 0.027 | 0.028 |
| 15.88 | 0.021 | 0.024 | 0.024 | 0.023 | 0.026 | 0.026 |
| 16.12 | 0.037 | 0.022 | 0.024 | 0.025 | 0.027 | 0.024 |
| 16.38 | 0.024 | 0.018 | 0.023 | 0.024 | 0.026 | 0.025 |
| 16.62 | 0.007 | 0.018 | 0.022 | 0.022 | 0.024 | 0.026 |
| 16.88 | 0.009 | 0.019 | 0.020 | 0.024 | 0.025 | 0.025 |
| 17.12 | 0.015 | 0.023 | 0.021 | 0.026 | 0.024 | 0.022 |
| 17.38 | 0.023 | 0.024 | 0.025 | 0.025 | 0.022 | 0.018 |
| 17.62 | 0.016 | 0.026 | 0.025 | 0.023 | 0.021 | 0.017 |
| 17.88 | 0.037 | 0.031 | 0.024 | 0.022 | 0.019 | 0.016 |
| 18.12 | 0.032 | 0.033 | 0.023 | 0.021 | 0.019 | 0.016 |
| 18.38 | 0.059 | 0.029 | 0.020 | 0.019 | 0.018 | 0.015 |
| 18.62 | 0.037 | 0.023 | 0.018 | 0.018 | 0.016 | 0.013 |
| 18.88 | 0.013 | 0.016 | 0.013 | 0.016 | 0.014 | 0.012 |
| 19.12 | 0.002 | 0.009 | 0.009 | 0.012 | 0.012 | 0.011 |
| 19.38 | 0.000 | 0.006 | 0.007 | 0.009 | 0.010 | 0.010 |
| 19.62 | 0.000 | 0.004 | 0.005 | 0.007 | 0.007 | 0.009 |
| 19.88 | 0.000 | 0.003 | 0.005 | 0.006 | 0.006 | 0.008 |
| 20.12 | 0.000 | 0.002 | 0.004 | 0.005 | 0.005 | 0.007 |
| 20.38 | 0.000 | 0.002 | 0.003 | 0.004 | 0.004 | 0.006 |
| 20.62 | 0.000 | 0.001 | 0.003 | 0.004 | 0.004 | 0.005 |
| 20.88 | 0.000 | 0.001 | 0.002 | 0.003 | 0.004 | 0.004 |
| 21.12 | 0.000 | 0.001 | 0.002 | 0.003 | 0.003 | 0.004 |
| 21.38 | 0.000 | 0.001 | 0.002 | 0.002 | 0.003 | 0.004 |
| 21.62 | 0.000 | 0.001 | 0.001 | 0.002 | 0.003 | 0.003 |

The spectrum of Sr in 1/THz, smoothed by a Gaussian of σ = 0.15 THz, up to 21.6 THz and without the empty rows:

| THz | Harmonic | 300 K | 600 K | 900 K | 1225 K | 1525 K |
| --- | --- | --- | --- | --- | --- | --- |
| 0.12 | 0.027 | 0.000 | 0.000 | 0.000 | 0.000 | 0.000 |
| 0.38 | 0.002 | 0.000 | 0.000 | 0.001 | 0.001 | 0.001 |
| 0.62 | 0.000 | 0.000 | 0.001 | 0.001 | 0.002 | 0.004 |
| 0.88 | 0.000 | 0.001 | 0.003 | 0.004 | 0.005 | 0.010 |
| 1.12 | 0.001 | 0.003 | 0.008 | 0.008 | 0.012 | 0.020 |
| 1.38 | 0.010 | 0.009 | 0.016 | 0.014 | 0.025 | 0.040 |
| 1.62 | 0.022 | 0.019 | 0.025 | 0.027 | 0.050 | 0.069 |
| 1.88 | 0.021 | 0.033 | 0.042 | 0.052 | 0.089 | 0.112 |
| 2.12 | 0.042 | 0.082 | 0.083 | 0.099 | 0.138 | 0.164 |
| 2.38 | 0.122 | 0.138 | 0.148 | 0.169 | 0.204 | 0.225 |
| 2.62 | 0.140 | 0.157 | 0.232 | 0.218 | 0.281 | 0.284 |
| 2.88 | 0.219 | 0.198 | 0.311 | 0.253 | 0.325 | 0.312 |
| 3.12 | 0.303 | 0.298 | 0.334 | 0.314 | 0.329 | 0.314 |
| 3.38 | 0.324 | 0.332 | 0.327 | 0.363 | 0.314 | 0.319 |
| 3.62 | 0.254 | 0.350 | 0.341 | 0.369 | 0.331 | 0.317 |
| 3.88 | 0.307 | 0.439 | 0.327 | 0.345 | 0.356 | 0.315 |
| 4.12 | 0.407 | 0.377 | 0.283 | 0.331 | 0.341 | 0.297 |
| 4.38 | 0.264 | 0.264 | 0.272 | 0.330 | 0.279 | 0.235 |
| 4.62 | 0.282 | 0.282 | 0.300 | 0.282 | 0.188 | 0.163 |
| 4.88 | 0.401 | 0.321 | 0.269 | 0.185 | 0.121 | 0.109 |
| 5.12 | 0.430 | 0.233 | 0.158 | 0.106 | 0.080 | 0.079 |
| 5.38 | 0.115 | 0.082 | 0.077 | 0.071 | 0.059 | 0.067 |
| 5.62 | 0.008 | 0.025 | 0.046 | 0.053 | 0.049 | 0.058 |
| 5.88 | 0.000 | 0.018 | 0.038 | 0.040 | 0.040 | 0.049 |
| 6.12 | 0.007 | 0.025 | 0.038 | 0.033 | 0.034 | 0.038 |
| 6.38 | 0.030 | 0.035 | 0.035 | 0.030 | 0.030 | 0.030 |
| 6.62 | 0.033 | 0.033 | 0.028 | 0.029 | 0.027 | 0.030 |
| 6.88 | 0.015 | 0.023 | 0.022 | 0.026 | 0.023 | 0.028 |
| 7.12 | 0.011 | 0.019 | 0.020 | 0.022 | 0.020 | 0.024 |
| 7.38 | 0.013 | 0.017 | 0.018 | 0.019 | 0.018 | 0.021 |
| 7.62 | 0.012 | 0.016 | 0.014 | 0.015 | 0.018 | 0.019 |
| 7.88 | 0.016 | 0.016 | 0.014 | 0.013 | 0.016 | 0.017 |
| 8.12 | 0.013 | 0.013 | 0.012 | 0.012 | 0.013 | 0.015 |
| 8.38 | 0.007 | 0.009 | 0.010 | 0.010 | 0.011 | 0.014 |
| 8.62 | 0.008 | 0.008 | 0.009 | 0.009 | 0.010 | 0.013 |
| 8.88 | 0.005 | 0.007 | 0.008 | 0.008 | 0.010 | 0.011 |
| 9.12 | 0.005 | 0.008 | 0.008 | 0.007 | 0.009 | 0.011 |
| 9.38 | 0.007 | 0.008 | 0.007 | 0.006 | 0.008 | 0.010 |
| 9.62 | 0.007 | 0.006 | 0.006 | 0.006 | 0.007 | 0.009 |
| 9.88 | 0.005 | 0.005 | 0.006 | 0.006 | 0.006 | 0.009 |
| 10.12 | 0.004 | 0.005 | 0.005 | 0.006 | 0.006 | 0.008 |
| 10.38 | 0.004 | 0.005 | 0.005 | 0.005 | 0.006 | 0.007 |
| 10.62 | 0.004 | 0.003 | 0.005 | 0.005 | 0.006 | 0.007 |
| 10.88 | 0.002 | 0.003 | 0.004 | 0.004 | 0.006 | 0.006 |
| 11.12 | 0.003 | 0.003 | 0.004 | 0.004 | 0.005 | 0.006 |
| 11.38 | 0.002 | 0.003 | 0.005 | 0.004 | 0.005 | 0.006 |
| 11.62 | 0.002 | 0.003 | 0.005 | 0.005 | 0.005 | 0.006 |
| 11.88 | 0.003 | 0.003 | 0.005 | 0.005 | 0.005 | 0.006 |
| 12.12 | 0.004 | 0.003 | 0.004 | 0.005 | 0.005 | 0.005 |
| 12.38 | 0.003 | 0.004 | 0.004 | 0.005 | 0.004 | 0.005 |
| 12.62 | 0.003 | 0.004 | 0.004 | 0.004 | 0.004 | 0.005 |
| 12.88 | 0.004 | 0.003 | 0.003 | 0.004 | 0.004 | 0.004 |
| 13.12 | 0.003 | 0.003 | 0.003 | 0.003 | 0.004 | 0.004 |
| 13.38 | 0.002 | 0.002 | 0.003 | 0.003 | 0.004 | 0.004 |
| 13.62 | 0.001 | 0.002 | 0.003 | 0.003 | 0.003 | 0.004 |
| 13.88 | 0.002 | 0.002 | 0.003 | 0.003 | 0.003 | 0.003 |
| 14.12 | 0.003 | 0.003 | 0.003 | 0.003 | 0.003 | 0.003 |
| 14.38 | 0.002 | 0.003 | 0.003 | 0.003 | 0.003 | 0.003 |
| 14.62 | 0.003 | 0.004 | 0.003 | 0.003 | 0.003 | 0.003 |
| 14.88 | 0.004 | 0.003 | 0.003 | 0.003 | 0.003 | 0.003 |
| 15.12 | 0.003 | 0.002 | 0.002 | 0.002 | 0.003 | 0.003 |
| 15.38 | 0.002 | 0.002 | 0.002 | 0.002 | 0.002 | 0.003 |
| 15.62 | 0.002 | 0.002 | 0.002 | 0.002 | 0.002 | 0.002 |
| 15.88 | 0.002 | 0.002 | 0.002 | 0.001 | 0.002 | 0.002 |
| 16.12 | 0.003 | 0.002 | 0.002 | 0.001 | 0.002 | 0.002 |
| 16.38 | 0.002 | 0.002 | 0.002 | 0.001 | 0.002 | 0.002 |
| 16.62 | 0.001 | 0.001 | 0.001 | 0.001 | 0.001 | 0.002 |
| 16.88 | 0.001 | 0.001 | 0.001 | 0.001 | 0.001 | 0.001 |
| 17.12 | 0.001 | 0.001 | 0.001 | 0.001 | 0.001 | 0.001 |
| 17.38 | 0.001 | 0.001 | 0.001 | 0.001 | 0.001 | 0.001 |
| 17.62 | 0.001 | 0.001 | 0.001 | 0.001 | 0.001 | 0.001 |
| 17.88 | 0.001 | 0.001 | 0.001 | 0.001 | 0.001 | 0.001 |
| 18.12 | 0.001 | 0.002 | 0.001 | 0.001 | 0.001 | 0.001 |
| 18.38 | 0.002 | 0.001 | 0.001 | 0.001 | 0.001 | 0.001 |
| 18.62 | 0.001 | 0.001 | 0.001 | 0.001 | 0.001 | 0.001 |
| 18.88 | 0.000 | 0.001 | 0.001 | 0.001 | 0.001 | 0.001 |
| 19.12 | 0.000 | 0.000 | 0.000 | 0.000 | 0.001 | 0.001 |
| 19.38 | 0.000 | 0.000 | 0.000 | 0.000 | 0.000 | 0.001 |
| 19.62 | 0.000 | 0.000 | 0.000 | 0.000 | 0.000 | 0.001 |

The spectrum of Th in 1/THz, smoothed by a Gaussian of σ = 0.15 THz, up to 21.6 THz and without the empty rows:

| THz | Harmonic | 300 K | 600 K | 900 K | 1225 K | 1525 K |
| --- | --- | --- | --- | --- | --- | --- |
| 0.12 | 0.071 | 0.000 | 0.000 | 0.000 | 0.000 | 0.001 |
| 0.38 | 0.005 | 0.000 | 0.001 | 0.001 | 0.001 | 0.003 |
| 0.62 | 0.000 | 0.001 | 0.003 | 0.003 | 0.004 | 0.010 |
| 0.88 | 0.000 | 0.002 | 0.009 | 0.013 | 0.014 | 0.036 |
| 1.12 | 0.004 | 0.012 | 0.034 | 0.033 | 0.047 | 0.084 |
| 1.38 | 0.042 | 0.046 | 0.073 | 0.077 | 0.103 | 0.147 |
| 1.62 | 0.101 | 0.105 | 0.104 | 0.138 | 0.159 | 0.213 |
| 1.88 | 0.140 | 0.149 | 0.162 | 0.196 | 0.276 | 0.290 |
| 2.12 | 0.165 | 0.239 | 0.294 | 0.301 | 0.370 | 0.353 |
| 2.38 | 0.304 | 0.352 | 0.384 | 0.374 | 0.337 | 0.355 |
| 2.62 | 0.327 | 0.330 | 0.381 | 0.356 | 0.307 | 0.315 |
| 2.88 | 0.314 | 0.297 | 0.358 | 0.311 | 0.310 | 0.289 |
| 3.12 | 0.369 | 0.326 | 0.293 | 0.277 | 0.287 | 0.273 |
| 3.38 | 0.302 | 0.302 | 0.243 | 0.287 | 0.253 | 0.245 |
| 3.62 | 0.253 | 0.288 | 0.267 | 0.269 | 0.238 | 0.219 |
| 3.88 | 0.304 | 0.304 | 0.239 | 0.216 | 0.219 | 0.187 |
| 4.12 | 0.237 | 0.217 | 0.175 | 0.191 | 0.192 | 0.152 |
| 4.38 | 0.094 | 0.129 | 0.164 | 0.174 | 0.156 | 0.119 |
| 4.62 | 0.115 | 0.135 | 0.154 | 0.129 | 0.108 | 0.087 |
| 4.88 | 0.165 | 0.140 | 0.117 | 0.084 | 0.077 | 0.061 |
| 5.12 | 0.156 | 0.096 | 0.068 | 0.055 | 0.050 | 0.046 |
| 5.38 | 0.057 | 0.036 | 0.035 | 0.037 | 0.032 | 0.038 |
| 5.62 | 0.006 | 0.016 | 0.024 | 0.029 | 0.027 | 0.034 |
| 5.88 | 0.001 | 0.017 | 0.022 | 0.026 | 0.028 | 0.032 |
| 6.12 | 0.011 | 0.024 | 0.022 | 0.026 | 0.028 | 0.028 |
| 6.38 | 0.026 | 0.027 | 0.023 | 0.024 | 0.027 | 0.025 |
| 6.62 | 0.026 | 0.025 | 0.024 | 0.024 | 0.026 | 0.023 |
| 6.88 | 0.022 | 0.025 | 0.025 | 0.027 | 0.024 | 0.022 |
| 7.12 | 0.027 | 0.027 | 0.026 | 0.029 | 0.021 | 0.020 |
| 7.38 | 0.030 | 0.027 | 0.025 | 0.027 | 0.022 | 0.018 |
| 7.62 | 0.033 | 0.030 | 0.023 | 0.023 | 0.020 | 0.017 |
| 7.88 | 0.032 | 0.029 | 0.020 | 0.018 | 0.017 | 0.016 |
| 8.12 | 0.016 | 0.021 | 0.015 | 0.015 | 0.015 | 0.014 |
| 8.38 | 0.010 | 0.017 | 0.012 | 0.013 | 0.013 | 0.012 |
| 8.62 | 0.010 | 0.016 | 0.010 | 0.011 | 0.010 | 0.010 |
| 8.88 | 0.008 | 0.013 | 0.009 | 0.010 | 0.009 | 0.010 |
| 9.12 | 0.009 | 0.010 | 0.008 | 0.009 | 0.008 | 0.009 |
| 9.38 | 0.008 | 0.011 | 0.008 | 0.008 | 0.008 | 0.009 |
| 9.62 | 0.008 | 0.010 | 0.007 | 0.007 | 0.007 | 0.008 |
| 9.88 | 0.006 | 0.008 | 0.006 | 0.007 | 0.007 | 0.007 |
| 10.12 | 0.004 | 0.006 | 0.005 | 0.007 | 0.007 | 0.007 |
| 10.38 | 0.005 | 0.005 | 0.005 | 0.006 | 0.006 | 0.007 |
| 10.62 | 0.004 | 0.004 | 0.005 | 0.005 | 0.006 | 0.007 |
| 10.88 | 0.003 | 0.005 | 0.005 | 0.005 | 0.006 | 0.006 |
| 11.12 | 0.004 | 0.005 | 0.005 | 0.005 | 0.006 | 0.006 |
| 11.38 | 0.003 | 0.005 | 0.005 | 0.005 | 0.006 | 0.006 |
| 11.62 | 0.003 | 0.005 | 0.005 | 0.005 | 0.006 | 0.006 |
| 11.88 | 0.006 | 0.005 | 0.005 | 0.005 | 0.005 | 0.006 |
| 12.12 | 0.005 | 0.005 | 0.004 | 0.005 | 0.005 | 0.007 |
| 12.38 | 0.004 | 0.004 | 0.004 | 0.006 | 0.005 | 0.006 |
| 12.62 | 0.003 | 0.004 | 0.005 | 0.006 | 0.005 | 0.006 |
| 12.88 | 0.003 | 0.004 | 0.004 | 0.005 | 0.004 | 0.006 |
| 13.12 | 0.004 | 0.003 | 0.004 | 0.005 | 0.004 | 0.005 |
| 13.38 | 0.002 | 0.003 | 0.004 | 0.005 | 0.005 | 0.005 |
| 13.62 | 0.001 | 0.004 | 0.004 | 0.005 | 0.005 | 0.005 |
| 13.88 | 0.002 | 0.005 | 0.005 | 0.004 | 0.004 | 0.005 |
| 14.12 | 0.005 | 0.005 | 0.005 | 0.004 | 0.003 | 0.004 |
| 14.38 | 0.004 | 0.006 | 0.005 | 0.004 | 0.003 | 0.004 |
| 14.62 | 0.003 | 0.006 | 0.004 | 0.004 | 0.003 | 0.004 |
| 14.88 | 0.007 | 0.005 | 0.004 | 0.004 | 0.003 | 0.004 |
| 15.12 | 0.006 | 0.004 | 0.003 | 0.003 | 0.003 | 0.004 |
| 15.38 | 0.003 | 0.003 | 0.003 | 0.003 | 0.003 | 0.003 |
| 15.62 | 0.003 | 0.003 | 0.003 | 0.003 | 0.003 | 0.003 |
| 15.88 | 0.003 | 0.003 | 0.002 | 0.003 | 0.002 | 0.002 |
| 16.12 | 0.003 | 0.003 | 0.002 | 0.002 | 0.002 | 0.002 |
| 16.38 | 0.002 | 0.002 | 0.002 | 0.002 | 0.002 | 0.002 |
| 16.62 | 0.001 | 0.002 | 0.002 | 0.002 | 0.002 | 0.002 |
| 16.88 | 0.002 | 0.002 | 0.002 | 0.002 | 0.002 | 0.002 |
| 17.12 | 0.002 | 0.002 | 0.002 | 0.002 | 0.002 | 0.002 |
| 17.38 | 0.002 | 0.002 | 0.002 | 0.002 | 0.002 | 0.002 |
| 17.62 | 0.001 | 0.002 | 0.002 | 0.002 | 0.002 | 0.001 |
| 17.88 | 0.002 | 0.002 | 0.002 | 0.002 | 0.001 | 0.001 |
| 18.12 | 0.001 | 0.002 | 0.001 | 0.001 | 0.001 | 0.001 |
| 18.38 | 0.003 | 0.002 | 0.001 | 0.001 | 0.001 | 0.001 |
| 18.62 | 0.002 | 0.002 | 0.001 | 0.001 | 0.001 | 0.001 |
| 18.88 | 0.001 | 0.001 | 0.001 | 0.001 | 0.001 | 0.001 |
| 19.12 | 0.000 | 0.001 | 0.001 | 0.001 | 0.001 | 0.001 |
| 19.38 | 0.000 | 0.000 | 0.000 | 0.001 | 0.001 | 0.001 |
| 19.62 | 0.000 | 0.000 | 0.000 | 0.001 | 0.001 | 0.001 |
| 19.88 | 0.000 | 0.000 | 0.000 | 0.000 | 0.000 | 0.001 |
| 20.12 | 0.000 | 0.000 | 0.000 | 0.000 | 0.000 | 0.001 |

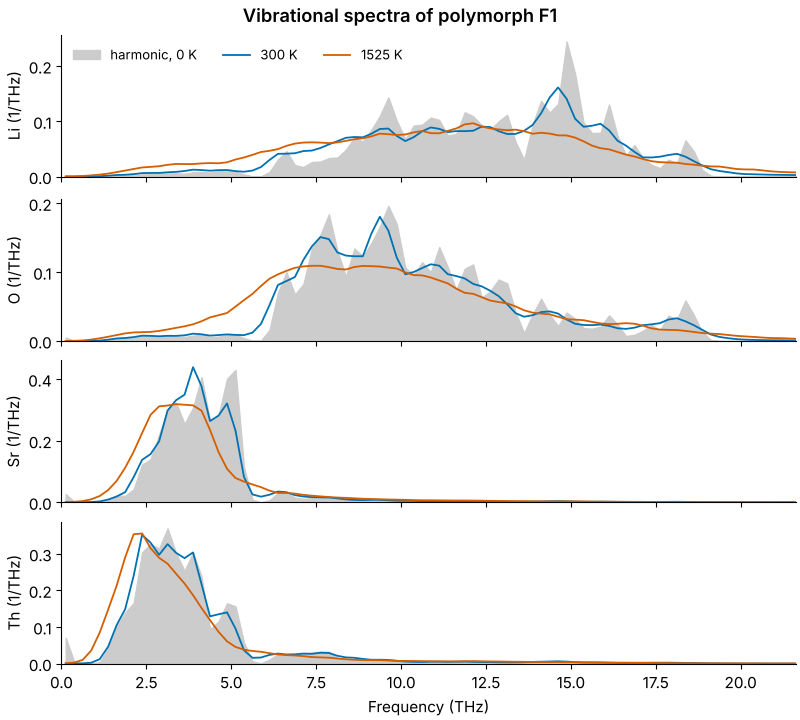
Each element's vibrational spectrum in polymorph F1, from its velocities at 300 and 1525 K, over the harmonic spectrum of the same box at 0 K (grey). Each curve has an area of 1.

Each element's mean frequency is the first moment of its spectrum before smoothing, from 0.2 THz to a quarter above the highest harmonic mode. Broad tails count in it, so it can rise while the peaks fall. The table has it in THz, with the error from the scatter between parts of the run, as a root mean square over the temperatures, and its change from the harmonic one.

| Element | Harmonic | 300 K | 600 K | 900 K | 1225 K | 1525 K |
| --- | --- | --- | --- | --- | --- | --- |
| Li | 12.55 | 12.33 ± 0.05 (−1.7%) | 11.89 ± 0.05 (−5.3%) | 11.71 ± 0.05 (−6.7%) | 11.48 ± 0.05 (−8.5%) | 11.43 ± 0.05 (−8.9%) |
| O | 10.44 | 10.33 ± 0.05 (−1.1%) | 10.24 ± 0.05 (−2.0%) | 10.19 ± 0.05 (−2.5%) | 9.97 ± 0.05 (−4.5%) | 9.84 ± 0.05 (−5.8%) |
| Sr | 4.28 | 4.28 ± 0.06 (+0.0%) | 4.21 ± 0.06 (−1.7%) | 4.18 ± 0.06 (−2.2%) | 4.05 ± 0.06 (−5.3%) | 4.06 ± 0.06 (−5.0%) |
| Th | 3.80 | 3.96 ± 0.09 (+4.2%) | 3.77 ± 0.09 (−0.8%) | 3.77 ± 0.09 (−0.7%) | 3.66 ± 0.09 (−3.6%) | 3.58 ± 0.09 (−5.7%) |

Further known sources of error: the cell's limited size.

## X-ray absorption at the K edges of SrLi2ThO4, polymorph F1

At a K edge an X-ray lifts a 1s electron into the empty states that have p character at the same atom. The edge's place follows the atom's charge, and its shape the neighbours' arrangement, so it is a fingerprint of the site that needs no long-range order. An electron-loss spectrum at small angles has the same shape.

The hole pulls those states down, so it is put in. For each absorbing site a supercell is converged in r²SCAN at a cutoff of 450 eV, with the atoms held and one electron taken from that atom's 1s shell. With that density held, many more bands are found on a mesh at least as fine, and VASP sums the dipole transitions into the imaginary permittivity ε₂. It prints that multiplied by the factor CH_AMPLIFICATION, and the cross-section is σ = ωε₂V/c, with V the supercell's volume.

A transition's energy is the cost of making the hole, plus the empty level's own energy, which in a metal is counted from the Fermi level. That holds a constant of the absorber's PAW file, so only differences between crystals have meaning. The absorbing atom can have a fuller PAW file than the others, with its hole or without, so one supercell's energy and count of electrons can differ from one absorbing element to the next. The holes are made on sites that are picked to differ in the ground state's core levels and in neighbours, and each stands for the sites that are most like it in both. Quadrupole transitions, spin–orbit coupling, vibrations, multiplets and the hole's lifetime are left out.

Ordering of polymorph F1: F1-1, P-1, 16 atoms, standing for orderings with 100% of the polymorph's weight at 300 K.

For reference, ThO2, Li2O and SrO are relaxed in the same way and put through the same calculation. They made up the lowest mixture of competing phases at 0 K in the learned potential of the structure search. DFT may favour another mixture, so a sample that split could hold other phases, with other spectra.

### SrLi2ThO4, polymorph F1, ordering F1-1

Within 0.02 Å its space group is P-1, and its cell of 16 atoms has these vectors in Å, which fix x, y and z: a₁ = (5.8087, 0.0006, 0.0159); a₂ = (-1.1827, 5.7181, 0.0617); a₃ = (-0.0407, -0.4808, 6.1897). Each atom's number in VASP's tables for this cell (a supercell has its own), its site and its fractional coordinates are:

```
  1 Li1   0.62338 0.09492 0.36419
  2 Li1   0.37662 0.90508 0.63581
  3 Li2   0.67757 0.70812 0.14786
  4 Li2   0.32243 0.29188 0.85214
  5 O1    0.91564 0.50795 0.21141
  6 O2    0.08545 0.99953 0.76882
  7 O3    0.56757 0.24792 0.63895
  8 O4    0.43726 0.19642 0.12021
  9 O4    0.56274 0.80358 0.87979
 10 O3    0.43243 0.75208 0.36105
 11 O2    0.91455 0.00047 0.23118
 12 O1    0.08436 0.49205 0.78859
 13 Sr1   0.20464 0.32854 0.42713
 14 Sr1   0.79536 0.67146 0.57287
 15 Th1   0.20280 0.80198 0.06346
 16 Th1   0.79720 0.19802 0.93654
```

| Site | Atoms in the cell | Neighbours (within 1.2 times either atom's nearest, as they are or scaled by covalent radii, with no atom but hydrogen between; a cation among anions lists only those) |
| --- | --- | --- |
| Li1 | 2 | 4 O at 1.93–2.08 Å |
| Li2 | 2 | 4 O at 1.95–2.04 Å |
| O1 | 2 | 1 Li at 2.04 Å; 2 Th at 2.37–2.40 Å; 2 Sr at 2.54–2.57 Å |
| O2 | 2 | 2 Li at 2.00–2.04 Å; 2 Th at 2.39–2.42 Å; 1 Sr at 2.52 Å; 1 Sr at 2.94 Å |
| O3 | 2 | 3 Li at 1.93–2.08 Å; 1 Th at 2.34 Å; 2 Sr at 2.62 Å |
| O4 | 2 | 2 Li at 1.95–2.04 Å; 2 Th at 2.38–2.43 Å; 1 Sr at 2.51 Å |
| Sr1 | 2 | 7 O at 2.51–2.94 Å |
| Th1 | 2 | 7 O at 2.34–2.43 Å |

Its holes are made in a supercell of 48 atoms, in which a hole's images lie at least 8.5 Å away. The electron leaves the cell, whose charge a uniform background cancels.

With this electronic permittivity, from r²SCAN for independent particles, the images' energy is 0.632 eV.

```
  frequency dependent      REAL DIELECTRIC FUNCTION (independent particle, no local field effects) density-density
     E(ev)        X           Y           Z          XY          YZ          ZX
  --------------------------------------------------------------------------------------------------------------
    0.000000    3.832757    3.813847    3.771289    0.015270   -0.035558    0.031034
```

A hole in Li1's 1s shell, on a 3×2×2 mesh. The settings with the hole are below, and then the last cycles without it and with it.

```
ENCUT = 450
LREAL = Auto
NBANDS = 152
ISMEAR = 0
SIGMA = 0.03
METAGGA = R2SCAN
ICORELEVEL = 2
CLNT = 1
CLN = 1
CLL = 0
CLZ = 1
NELECT = 288.0

       N       E                     dE             d eps       ncg     rms          rms(c)
DAV:   8    -0.849371768298E+03    0.10084E-03   -0.53676E-04  3056   0.694E-02    0.198E-01
DAV:   9    -0.849371760100E+03    0.81979E-05   -0.28136E-04  2376   0.480E-02
   1 F= -.84937176E+03 E0= -.84937176E+03  d E =-.434838E-18
the core state eigenenergies are
   1-  1s    -44.2325

       N       E                     dE             d eps       ncg     rms          rms(c)
DAV:  26    -0.846061968652E+03    0.10120E-03   -0.90183E-04  2056   0.480E-02    0.205E-03
DAV:  27    -0.846061969712E+03   -0.10597E-05   -0.10912E-05  1472   0.676E-03
   1 F= -.84606197E+03 E0= -.84606197E+03  d E =-.487196E-26
```

The transitions use 496 bands on a 4×3×3 mesh, and are amplified 80 times. These are VASP's rows round the strongest, with the energy in eV on its own scale and ε₂ along xx, yy and zz, cut of the off-diagonal columns, which aren't used:

```
     59.347021254168      0.031690834492      0.004951379954      0.039281709030
     59.369084127166      0.092824640923      0.013236416243      0.110587359081
     59.391147000165      0.227134043438      0.027900996538      0.250650147928
     59.413209873163      0.459297950589      0.046550291817      0.462562638686
     59.435272746162      0.779544127519      0.064005396604      0.716713944804
     59.457335619160      1.111569780470      0.074747382794      0.939456535833
     59.479398492159      1.321574109176      0.077135146571      1.033681192848
     59.501461365157      1.292182119466      0.076169437253      0.942519453816
     59.523524238156      1.026569173495      0.081014554276      0.706092637851
     59.545587111154      0.691521263530      0.105613652813      0.454196801117
     59.567649984153      0.508507763012      0.169374575559      0.314370241391
     59.589712857151      0.570699242261      0.278537197143      0.314548234927
     59.611775730150      0.776612215960      0.402384058156      0.390855338447
```

In the strongest row the mean of xx, yy and zz is 0.811, so before any further broadening σ = 59.5 eV × (0.811/80) × 617 Å³/(ħc = 1973.3 eV Å) = 18.9 Mb, as 1 Å² is 100 Mb. The table's scale differs from the bands' by a constant, and on theirs that row is at 7.27 eV.

With the PAW file's arbitrary constant, the hole changes the energy by (-846.062) − (-849.372) = 3.310 eV, and the lowest empty level is at 7.063 eV. So on the scale with that constant, which isn't the photon's energy, the transitions begin at 10.373 eV. This site stands for Li1.

A hole in Li2's 1s shell, on a 3×2×2 mesh. The settings with the hole are below, and then the last cycles without it and with it.

```
ENCUT = 450
LREAL = Auto
NBANDS = 152
ISMEAR = 0
SIGMA = 0.03
METAGGA = R2SCAN
ICORELEVEL = 2
CLNT = 1
CLN = 1
CLL = 0
CLZ = 1
NELECT = 288.0

       N       E                     dE             d eps       ncg     rms          rms(c)
DAV:   8    -0.849370067260E+03    0.11868E-03   -0.58017E-04  3072   0.717E-02    0.205E-01
DAV:   9    -0.849370054472E+03    0.12788E-04   -0.33552E-04  2504   0.523E-02
   1 F= -.84937005E+03 E0= -.84937005E+03  d E =-.792728E-18
the core state eigenenergies are
   1-  1s    -44.1694

       N       E                     dE             d eps       ncg     rms          rms(c)
DAV:  16    -0.846163339234E+03   -0.53470E-04   -0.11827E-04  1608   0.259E-02    0.146E-02
DAV:  17    -0.846163334916E+03    0.43182E-05   -0.18076E-04  1656   0.271E-02
   1 F= -.84616333E+03 E0= -.84616333E+03  d E =-.352815E-32
```

The transitions use 496 bands on a 4×3×3 mesh, and are amplified 80 times. These are VASP's rows round the strongest, with the energy in eV on its own scale and ε₂ along xx, yy and zz, cut of the off-diagonal columns, which aren't used:

```
     59.522480330062      0.022885277078      0.008727788847      0.015447792354
     59.544541365194      0.081685057192      0.031374890745      0.057217308807
     59.566602400326      0.235109495468      0.092178075824      0.165057534655
     59.588663435458      0.537442012935      0.215291293930      0.367066107133
     59.610724470590      0.951944685459      0.386329353454      0.620303423603
     59.632785505722      1.287929172267      0.523521240126      0.790707371502
     59.654846540854      1.327689791302      0.535083405863      0.761619161616
     59.676907575987      1.043975482536      0.414055847922      0.558112792049
     59.698968611119      0.630218916896      0.243216932778      0.317396081133
     59.721029646251      0.318262615605      0.112161415412      0.162692316454
     59.743090681383      0.205599139729      0.052992512514      0.135163571171
     59.765151716515      0.239459884864      0.045257390049      0.207021128814
     59.787212751647      0.304798386212      0.053405430826      0.312124230030
```

In the strongest row the mean of xx, yy and zz is 0.875, so before any further broadening σ = 59.7 eV × (0.875/80) × 617 Å³/(ħc = 1973.3 eV Å) = 20.4 Mb, as 1 Å² is 100 Mb. The table's scale differs from the bands' by a constant, and on theirs that row is at 7.44 eV.

With the PAW file's arbitrary constant, the hole changes the energy by (-846.163) − (-849.370) = 3.207 eV, and the lowest empty level is at 6.782 eV. So on the scale with that constant, which isn't the photon's energy, the transitions begin at 9.989 eV. This site stands for Li2.

A hole in O1's 1s shell, on a 3×2×2 mesh. The settings with the hole are below, and then the last cycles without it and with it.

```
ENCUT = 450
LREAL = Auto
NBANDS = 152
ISMEAR = 0
SIGMA = 0.03
METAGGA = R2SCAN
ICORELEVEL = 2
CLNT = 2
CLN = 1
CLL = 0
CLZ = 1
NELECT = 288.0

       N       E                     dE             d eps       ncg     rms          rms(c)
DAV:   8    -0.849374308896E+03    0.12011E-03   -0.10650E-03  3128   0.101E-01    0.163E-01
DAV:   9    -0.849374278210E+03    0.30685E-04   -0.17797E-04  1920   0.520E-02
   1 F= -.84937428E+03 E0= -.84937428E+03  d E =-.126221E-23
the core state eigenenergies are
  13-  1s   -513.8228

       N       E                     dE             d eps       ncg     rms          rms(c)
DAV:  12    -0.981224290305E+03   -0.60385E-04   -0.97702E-04  3120   0.115E-01    0.119E-01
DAV:  13    -0.981224320710E+03   -0.30406E-04   -0.31499E-04  2456   0.528E-02
   1 F= -.98122432E+03 E0= -.98122432E+03  d E =-.595116E-11
```

The transitions use 496 bands on a 4×3×3 mesh, and are amplified 10000 times. These are VASP's rows round the strongest, with the energy in eV on its own scale and ε₂ along xx, yy and zz, cut of the off-diagonal columns, which aren't used:

```
    521.969967758427      1.365108611325      0.263308966897      1.746840268027
    521.992920631436      1.889703111055      0.384807094771      1.947412821471
    522.015873504445      2.215955952681      0.471341380497      1.643405678260
    522.038826377454      2.460497871326      0.549652502412      1.120966919650
    522.061779250463      2.895614695522      0.687250680464      0.742601618105
    522.084732123472      3.463556926698      0.869437327392      0.584809935730
    522.107684996481      3.631663646945      0.951633983704      0.502984279300
    522.130637869490      3.025460014811      0.822955810601      0.379583265617
    522.153590742499      2.010704783942      0.574150129197      0.229653837644
    522.176543615508      1.197162387212      0.367186335245      0.118807851556
    522.199496488517      0.710654329644      0.233135252974      0.061499100365
    522.222449361526      0.382884630935      0.129970734544      0.035525315477
    522.245402234535      0.159164885987      0.054389752279      0.032444967035
```

In the strongest row the mean of xx, yy and zz is 1.7, so before any further broadening σ = 522.1 eV × (1.7/10000) × 617 Å³/(ħc = 1973.3 eV Å) = 2.77 Mb, as 1 Å² is 100 Mb. The table's scale differs from the bands' by a constant, and on theirs that row is at 7.40 eV.

With the PAW file's arbitrary constant, the hole changes the energy by (-981.224) − (-849.374) = -131.850 eV, and the lowest empty level is at 7.152 eV. So on the scale with that constant, which isn't the photon's energy, the transitions begin at -124.699 eV. This site stands for O1.

A hole in O2's 1s shell, on a 3×2×2 mesh. The settings with the hole are below, and then the last cycles without it and with it.

```
ENCUT = 450
LREAL = Auto
NBANDS = 152
ISMEAR = 0
SIGMA = 0.03
METAGGA = R2SCAN
ICORELEVEL = 2
CLNT = 2
CLN = 1
CLL = 0
CLZ = 1
NELECT = 288.0

       N       E                     dE             d eps       ncg     rms          rms(c)
DAV:   8    -0.849375302019E+03    0.11976E-03   -0.10852E-03  3160   0.105E-01    0.146E-01
DAV:   9    -0.849375273905E+03    0.28115E-04   -0.15597E-04  1880   0.493E-02
   1 F= -.84937527E+03 E0= -.84937527E+03  d E =-.349375E-19
the core state eigenenergies are
  13-  1s   -513.9234

       N       E                     dE             d eps       ncg     rms          rms(c)
DAV:  12    -0.981098540838E+03    0.10638E-03   -0.23478E-03  3040   0.174E-01    0.122E-01
DAV:  13    -0.981098575782E+03   -0.34944E-04   -0.38694E-04  2424   0.598E-02
   1 F= -.98109858E+03 E0= -.98109858E+03  d E =-.183210E-18
```

The transitions use 496 bands on a 4×3×3 mesh, and are amplified 10000 times. These are VASP's rows round the strongest, with the energy in eV on its own scale and ε₂ along xx, yy and zz, cut of the off-diagonal columns, which aren't used:

```
    521.852509235094      0.000556356551      0.000785839657      0.009436047680
    521.875470043361      0.003722153553      0.005188860803      0.062940712140
    521.898430851628      0.017129104771      0.023626704143      0.289522857562
    521.921391659896      0.054684653797      0.074927465952      0.927141419783
    521.944352468163      0.122455980100      0.167679313024      2.092918383489
    521.967313276431      0.195207844241      0.269610980885      3.388186762307
    521.990274084698      0.225955408950      0.319141874048      4.022205409382
    522.013234892965      0.195298721020      0.287343377755      3.587627834440
    522.036195701233      0.132253376187      0.207208517714      2.452484469544
    522.059156509500      0.077597801434      0.135347134029      1.299977082454
    522.082117317768      0.048982090444      0.115146160308      0.545436794628
    522.105078126035      0.049350410524      0.188543614313      0.210773209638
    522.128038934302      0.086296122376      0.399184726137      0.138468692222
```

In the strongest row the mean of xx, yy and zz is 1.52, so before any further broadening σ = 522.0 eV × (1.52/10000) × 617 Å³/(ħc = 1973.3 eV Å) = 2.49 Mb, as 1 Å² is 100 Mb. The table's scale differs from the bands' by a constant, and on theirs that row is at 7.29 eV.

With the PAW file's arbitrary constant, the hole changes the energy by (-981.099) − (-849.375) = -131.723 eV, and the lowest empty level is at 7.251 eV. So on the scale with that constant, which isn't the photon's energy, the transitions begin at -124.472 eV. This site stands for O2.

A hole in O3's 1s shell, on a 3×2×2 mesh. The settings with the hole are below, and then the last cycles without it and with it.

```
ENCUT = 450
LREAL = Auto
NBANDS = 152
ISMEAR = 0
SIGMA = 0.03
METAGGA = R2SCAN
ICORELEVEL = 2
CLNT = 2
CLN = 1
CLL = 0
CLZ = 1
NELECT = 288.0

       N       E                     dE             d eps       ncg     rms          rms(c)
DAV:   8    -0.849374541810E+03    0.13256E-03   -0.90345E-04  3136   0.888E-02    0.198E-01
DAV:   9    -0.849374502712E+03    0.39098E-04   -0.23856E-04  2112   0.523E-02
   1 F= -.84937450E+03 E0= -.84937450E+03  d E =-.173150E-18
the core state eigenenergies are
  13-  1s   -513.7984

       N       E                     dE             d eps       ncg     rms          rms(c)
DAV:  13    -0.981118242668E+03    0.43553E-03   -0.23023E-03  3240   0.157E-01    0.116E-01
DAV:  14    -0.981118273791E+03   -0.31123E-04   -0.19900E-04  2048   0.470E-02
   1 F= -.98111827E+03 E0= -.98111827E+03  d E =-.110257E-29
```

The transitions use 496 bands on a 4×3×3 mesh, and are amplified 10000 times. These are VASP's rows round the strongest, with the energy in eV on its own scale and ε₂ along xx, yy and zz, cut of the off-diagonal columns, which aren't used:

```
    521.897913845982      0.040263121336      0.005518116454      0.026815698128
    521.920892439056      0.125188047849      0.023960649865      0.086719578520
    521.943871032130      0.413645129153      0.092806280455      0.293399306186
    521.966849625204      1.091387068471      0.267954223366      0.786548493275
    521.989828218277      2.155410305471      0.558242393534      1.570859847164
    522.012806811351      3.094521472126      0.844460987763      2.280374106177
    522.035785404425      3.208761725836      0.994281028226      2.419940124167
    522.058763997499      2.507157636397      1.108456629649      2.027786350013
    522.081742590573      1.724818979024      1.432507502861      1.651751076767
    522.104721183647      1.315864513886      1.954113638998      1.557437972513
    522.127699776721      1.099226771285      2.315190383482      1.494798533830
    522.150678369794      0.821323312105      2.165975215169      1.212336061299
    522.173656962868      0.488253872998      1.525224982639      0.763755119871
```

In the strongest row the mean of xx, yy and zz is 2.21, so before any further broadening σ = 522.0 eV × (2.21/10000) × 617 Å³/(ħc = 1973.3 eV Å) = 3.61 Mb, as 1 Å² is 100 Mb. The table's scale differs from the bands' by a constant, and on theirs that row is at 7.33 eV.

With the PAW file's arbitrary constant, the hole changes the energy by (-981.118) − (-849.375) = -131.744 eV, and the lowest empty level is at 7.160 eV. So on the scale with that constant, which isn't the photon's energy, the transitions begin at -124.583 eV. This site stands for O3.

A hole in O4's 1s shell, on a 3×2×2 mesh. The settings with the hole are below, and then the last cycles without it and with it.

```
ENCUT = 450
LREAL = Auto
NBANDS = 152
ISMEAR = 0
SIGMA = 0.03
METAGGA = R2SCAN
ICORELEVEL = 2
CLNT = 2
CLN = 1
CLL = 0
CLZ = 1
NELECT = 288.0

       N       E                     dE             d eps       ncg     rms          rms(c)
DAV:   8    -0.849376497806E+03    0.10252E-03   -0.10582E-03  3160   0.102E-01    0.149E-01
DAV:   9    -0.849376466567E+03    0.31239E-04   -0.15117E-04  1832   0.486E-02
   1 F= -.84937647E+03 E0= -.84937647E+03  d E =-.339358E-19
the core state eigenenergies are
  13-  1s   -513.8585

       N       E                     dE             d eps       ncg     rms          rms(c)
DAV:  13    -0.981184450217E+03    0.10838E-03   -0.11223E-03  3144   0.116E-01    0.965E-02
DAV:  14    -0.981184465571E+03   -0.15354E-04   -0.15057E-04  1744   0.517E-02
   1 F= -.98118447E+03 E0= -.98118447E+03  d E =-.685051E-34
```

The transitions use 496 bands on a 4×3×3 mesh, and are amplified 10000 times. These are VASP's rows round the strongest, with the energy in eV on its own scale and ε₂ along xx, yy and zz, cut of the off-diagonal columns, which aren't used:

```
    527.426175747489      1.216665690049      0.569977985459      0.810277365255
    527.449142692040      1.264371015616      0.706686684671      0.756899868110
    527.472109636590      1.277039008393      0.818998414152      0.717731483381
    527.495076581141      1.384526715166      0.884672839771      0.758383256434
    527.518043525692      1.656664722659      0.927190140287      0.866703353583
    527.541010470242      1.970050778059      0.967884255274      0.953922761041
    527.563977414793      2.095271062586      0.992735686071      0.947807282050
    527.586944359344      1.904824275181      0.962212896681      0.863360585370
    527.609911303894      1.589661686716      0.886206609203      0.821071502275
    527.632878248445      1.459465745767      0.856331356356      0.901453125546
    527.655845192996      1.526084003089      0.937912051010      1.007074468466
    527.678812137546      1.584813884153      1.065475494923      1.013495431554
    527.701779082097      1.556667062519      1.111901511604      0.942488735015
```

In the strongest row the mean of xx, yy and zz is 1.35, so before any further broadening σ = 527.6 eV × (1.35/10000) × 617 Å³/(ħc = 1973.3 eV Å) = 2.22 Mb, as 1 Å² is 100 Mb. The table's scale differs from the bands' by a constant, and on theirs that row is at 12.86 eV.

With the PAW file's arbitrary constant, the hole changes the energy by (-981.184) − (-849.376) = -131.808 eV, and the lowest empty level is at 7.113 eV. So on the scale with that constant, which isn't the photon's energy, the transitions begin at -124.695 eV. This site stands for O4.

A hole in Sr1's 1s shell, on a 3×2×2 mesh. The settings with the hole are below, and then the last cycles without it and with it.

```
ENCUT = 450
LREAL = Auto
NBANDS = 152
ISMEAR = 0
SIGMA = 0.03
METAGGA = R2SCAN
ICORELEVEL = 2
CLNT = 3
CLN = 1
CLL = 0
CLZ = 1
NELECT = 288.0

       N       E                     dE             d eps       ncg     rms          rms(c)
DAV:   9    -0.854134049791E+03   -0.30771E-04   -0.75930E-04  3136   0.755E-02    0.280E-01
DAV:  10    -0.854134014886E+03    0.34905E-04   -0.12347E-04  1656   0.419E-02
   1 F= -.85413401E+03 E0= -.85413401E+03  d E =-.953742E-19
the core state eigenenergies are
  37-  1s -16009.0586  2s  -2175.9477  2p  -1937.1436  3s   -335.4413  3p   -257.0931
       3d   -127.3493

       N       E                     dE             d eps       ncg     rms          rms(c)
DAV:  24    -0.600565170709E+03    0.50596E-04   -0.13060E-04  1728   0.348E-02    0.630E-02
DAV:  25    -0.600565162503E+03    0.82064E-05   -0.35653E-05  1408   0.205E-02
   1 F= -.60056516E+03 E0= -.60056516E+03  d E =-.927827E-33
```

The transitions use 496 bands on a 4×3×3 mesh, and are amplified 1e+07 times. These are VASP's rows round the strongest, with the energy in eV on its own scale and ε₂ along xx, yy and zz, cut of the off-diagonal columns, which aren't used:

```
  15953.535049409316      0.468208879991      0.826383654240      0.398823508093
  15953.559863572254      0.477951051829      0.845921688167      0.449563680889
  15953.584677735193      0.431085177236      0.778245559245      0.428577591660
  15953.609491898133      0.393577628632      0.740032699700      0.372228293011
  15953.634306061071      0.464240832682      0.818306222482      0.363026668597
  15953.659120224009      0.620749851483      0.955885991469      0.437558167842
  15953.683934386947      0.700198667582      1.032823930888      0.534870386528
  15953.708748549887      0.624350878339      1.012315565204      0.566832096895
  15953.733562712825      0.483378793545      0.921838440960      0.498920580543
  15953.758376875763      0.375732532367      0.819470106006      0.372112646057
  15953.783191038703      0.335854358659      0.778012872744      0.270881482089
  15953.808005201641      0.338289332813      0.770626657467      0.228375661519
  15953.832819364579      0.342165372959      0.719828010507      0.214183659161
```

In the strongest row the mean of xx, yy and zz is 0.756, so before any further broadening σ = 15953.7 eV × (0.756/1e+07) × 617 Å³/(ħc = 1973.3 eV Å) = 0.0377 Mb, as 1 Å² is 100 Mb. The table's scale differs from the bands' by a constant, and on theirs that row is at 19.61 eV.

With the PAW file's arbitrary constant, the hole changes the energy by (-600.565) − (-854.134) = 253.569 eV, and the lowest empty level is at 6.490 eV. So on the scale with that constant, which isn't the photon's energy, the transitions begin at 260.059 eV. This site stands for Sr1.

### ThO2, a competing phase

Within 0.02 Å its space group is Fm-3m, and its cell of 3 atoms has these vectors in Å, which fix x, y and z: a₁ = (0.0000, 2.7948, 2.7948); a₂ = (2.7948, 0.0000, 2.7948); a₃ = (2.7948, 2.7948, 0.0000). Each atom's number in VASP's tables for this cell (a supercell has its own), its site and its fractional coordinates are:

```
  1 O1    0.25000 0.25000 0.25000
  2 O1    0.75000 0.75000 0.75000
  3 Th1   0.50000 0.50000 0.50000
```

| Site | Atoms in the cell | Neighbours (within 1.2 times either atom's nearest, as they are or scaled by covalent radii, with no atom but hydrogen between; a cation among anions lists only those) |
| --- | --- | --- |
| O1 | 2 | 4 Th at 2.42 Å; 6 O at 2.79 Å |
| Th1 | 1 | 8 O at 2.42 Å |

Its holes are made in a supercell of 39 atoms, in which a hole's images lie at least 8.8 Å away. The electron leaves the cell, whose charge a uniform background cancels.

With this electronic permittivity, from r²SCAN for independent particles, the images' energy is 0.555 eV.

```
  frequency dependent      REAL DIELECTRIC FUNCTION (independent particle, no local field effects) density-density
     E(ev)        X           Y           Z          XY          YZ          ZX
  --------------------------------------------------------------------------------------------------------------
    0.000000    4.516754    4.516754    4.516754   -0.000000   -0.000000    0.000000
```

A hole in O1's 1s shell, on a 3×3×3 mesh. The settings with the hole are below, and then the last cycles without it and with it.

```
ENCUT = 450
LREAL = Auto
NBANDS = 164
ISMEAR = 0
SIGMA = 0.03
METAGGA = R2SCAN
ICORELEVEL = 2
CLNT = 1
CLN = 1
CLL = 0
CLZ = 1
NELECT = 312.0

       N       E                     dE             d eps       ncg     rms          rms(c)
DAV:   8    -0.127548626148E+04    0.67140E-04   -0.13704E-03  2560   0.141E-01    0.196E-01
DAV:   9    -0.127548626230E+04   -0.81709E-06   -0.93897E-05  1280   0.493E-02
   1 F= -.12754863E+04 E0= -.12754863E+04  d E =-.377741E-19
the core state eigenenergies are
   1-  1s   -512.0557

       N       E                     dE             d eps       ncg     rms          rms(c)
DAV:  12    -0.140919784421E+04   -0.26221E-04   -0.52694E-04  2400   0.736E-02    0.197E-01
DAV:  13    -0.140919783025E+04    0.13968E-04   -0.13702E-04  1560   0.406E-02
   1 F= -.14091978E+04 E0= -.14091978E+04  d E =-.103047E-26
```

The transitions use 480 bands on a 4×4×4 mesh, and are amplified 10000 times. These are VASP's rows round the strongest, with the energy in eV on its own scale and ε₂ along xx, yy and zz, cut of the off-diagonal columns, which aren't used:

```
    530.912247262812      0.579755778737      0.579755778737      0.579755778737
    530.934739347071      0.480005439469      0.480005439469      0.480005439469
    530.957231431329      0.633762351296      0.633762351296      0.633762351296
    530.979723515588      1.072537383061      1.072537383061      1.072537383061
    531.002215599847      1.668049771792      1.668049771792      1.668049771792
    531.024707684105      2.209816875280      2.209816875280      2.209816875280
    531.047199768364      2.483031623559      2.483031623559      2.483031623559
    531.069691852623      2.337877431750      2.337877431750      2.337877431750
    531.092183936881      1.877666546868      1.877666546868      1.877666546868
    531.114676021140      1.434959856686      1.434959856686      1.434959856686
    531.137168105399      1.183218382510      1.183218382510      1.183218382510
    531.159660189658      1.012540046008      1.012540046008      1.012540046008
    531.182152273916      0.818557361906      0.818557361906      0.818557361906
```

In the strongest row the mean of xx, yy and zz is 2.48, so before any further broadening σ = 531.0 eV × (2.48/10000) × 568 Å³/(ħc = 1973.3 eV Å) = 3.79 Mb, as 1 Å² is 100 Mb. The table's scale differs from the bands' by a constant, and on theirs that row is at 16.34 eV.

With the PAW file's arbitrary constant, the hole changes the energy by (-1409.198) − (-1275.486) = -133.712 eV, and the lowest empty level is at 9.216 eV. So on the scale with that constant, which isn't the photon's energy, the transitions begin at -124.495 eV. This site stands for O1.

### Li2O, a competing phase

Within 0.02 Å its space group is Fm-3m, and its cell of 3 atoms has these vectors in Å, which fix x, y and z: a₁ = (0.0000, 2.2867, 2.2867); a₂ = (2.2867, 0.0000, 2.2867); a₃ = (2.2867, 2.2867, 0.0000). Each atom's number in VASP's tables for this cell (a supercell has its own), its site and its fractional coordinates are:

```
  1 Li1   0.25000 0.25000 0.25000
  2 Li1   0.75000 0.75000 0.75000
  3 O1    0.00000 0.00000 0.00000
```

| Site | Atoms in the cell | Neighbours (within 1.2 times either atom's nearest, as they are or scaled by covalent radii, with no atom but hydrogen between; a cation among anions lists only those) |
| --- | --- | --- |
| Li1 | 2 | 4 O at 1.98 Å |
| O1 | 1 | 8 Li at 1.98 Å |

Its holes are made in a supercell of 60 atoms, in which a hole's images lie at least 8.6 Å away. The electron leaves the cell, whose charge a uniform background cancels.

With this electronic permittivity, from r²SCAN for independent particles, the images' energy is 0.986 eV.

```
  frequency dependent      REAL DIELECTRIC FUNCTION (independent particle, no local field effects) density-density
     E(ev)        X           Y           Z          XY          YZ          ZX
  --------------------------------------------------------------------------------------------------------------
    0.000000    2.696438    2.696438    2.696438    0.000000    0.000000    0.000000
```

A hole in Li1's 1s shell, on a 3×3×3 mesh. The settings with the hole are below, and then the last cycles without it and with it.

```
ENCUT = 450
LREAL = Auto
NBANDS = 89
ISMEAR = 0
SIGMA = 0.03
METAGGA = R2SCAN
ICORELEVEL = 2
CLNT = 1
CLN = 1
CLL = 0
CLZ = 1
NELECT = 160.0

       N       E                     dE             d eps       ncg     rms          rms(c)
DAV:   7    -0.333059331957E+03    0.70426E-04   -0.25100E-04  1030   0.481E-02    0.163E-02
DAV:   8    -0.333059327292E+03    0.46644E-05   -0.35989E-05   664   0.185E-02
   1 F= -.33305933E+03 E0= -.33305933E+03  d E =-.191605E-12
the core state eigenenergies are
   1-  1s    -45.5962

       N       E                     dE             d eps       ncg     rms          rms(c)
DAV:  13    -0.328474084494E+03    0.12357E-02   -0.87560E-03  1104   0.198E-01    0.460E-02
DAV:  14    -0.328474068932E+03    0.15561E-04   -0.39421E-04  1120   0.744E-02
   1 F= -.32847407E+03 E0= -.32847407E+03  d E =-.381841E-20
```

The transitions use 352 bands on a 4×4×4 mesh, and are amplified 80 times. These are VASP's rows round the strongest, with the energy in eV on its own scale and ε₂ along xx, yy and zz, cut of the off-diagonal columns, which aren't used:

```
     63.245615938431      2.720544305180      2.729558375285      2.729558375285
     63.262888843386      3.188300458806      2.732092639302      2.732092639302
     63.280161748342      3.771947529435      2.660266985201      2.660266985201
     63.297434653298      4.172605609202      2.646647002215      2.646647002215
     63.314707558254      4.184632795053      2.796309769956      2.796309769956
     63.331980463210      3.864579612072      3.071207166552      3.071207166552
     63.349253368165      3.424078992799      3.290096610109      3.290096610109
     63.366526273121      3.068132525999      3.299087428264      3.299087428264
     63.383799178077      2.942687005950      3.144534838979      3.144534838979
     63.401072083033      3.094492402121      3.018446287949      3.018446287949
     63.418344987989      3.412334277245      3.024559598316      3.024559598316
     63.435617892944      3.674797760596      3.060064113388      3.060064113388
     63.452890797900      3.691186784180      2.951753751450      2.951753751450
```

In the strongest row the mean of xx, yy and zz is 3.34, so before any further broadening σ = 63.3 eV × (3.34/80) × 478 Å³/(ħc = 1973.3 eV Å) = 64 Mb, as 1 Å² is 100 Mb. The table's scale differs from the bands' by a constant, and on theirs that row is at 11.12 eV.

With the PAW file's arbitrary constant, the hole changes the energy by (-328.474) − (-333.059) = 4.585 eV, and the lowest empty level is at 6.149 eV. So on the scale with that constant, which isn't the photon's energy, the transitions begin at 10.735 eV. This site stands for Li1.

A hole in O1's 1s shell, on a 3×3×3 mesh. The settings with the hole are below, and then the last cycles without it and with it.

```
ENCUT = 450
LREAL = Auto
NBANDS = 89
ISMEAR = 0
SIGMA = 0.03
METAGGA = R2SCAN
ICORELEVEL = 2
CLNT = 2
CLN = 1
CLL = 0
CLZ = 1
NELECT = 160.0

       N       E                     dE             d eps       ncg     rms          rms(c)
DAV:   6    -0.333064782472E+03    0.19794E-03   -0.22690E-03  1584   0.232E-01    0.357E-02
DAV:   7    -0.333064777534E+03    0.49387E-05   -0.19198E-05   712   0.339E-02
   1 F= -.33306478E+03 E0= -.33306478E+03  d E =-.162709E-12
the core state eigenenergies are
  41-  1s   -515.1962

       N       E                     dE             d eps       ncg     rms          rms(c)
DAV:  13    -0.462920812340E+03    0.79018E-04   -0.27912E-04   864   0.719E-02    0.234E-02
DAV:  14    -0.462920806939E+03    0.54008E-05   -0.35282E-05   704   0.301E-02
   1 F= -.46292081E+03 E0= -.46292081E+03  d E =-.566602E-18
```

The transitions use 352 bands on a 4×4×4 mesh, and are amplified 10000 times. These are VASP's rows round the strongest, with the energy in eV on its own scale and ε₂ along xx, yy and zz, cut of the off-diagonal columns, which aren't used:

```
    528.496762502106      1.910159138736      2.197401012005      2.197401012005
    528.517600048968      1.998860548964      2.280814574954      2.280814574954
    528.538437595831      2.444652363508      2.065389441753      2.065389441753
    528.559275142693      4.074916931788      1.676437168204      1.676437168204
    528.580112689556      7.083832442074      1.377321558584      1.377321558584
    528.600950236419     10.182024215416      1.299957310197      1.299957310197
    528.621787783281     11.298092848648      1.347435765977      1.347435765977
    528.642625330144      9.768313479406      1.368077606484      1.368077606484
    528.663462877006      7.084341600195      1.325809958520      1.325809958520
    528.684300423869      5.005472912560      1.266409518927      1.266409518927
    528.705137970732      3.879425359225      1.237271001188      1.237271001188
    528.725975517594      3.154401842128      1.264735714849      1.264735714849
    528.746813064457      2.476872340707      1.338962858483      1.338962858483
```

In the strongest row the mean of xx, yy and zz is 4.66, so before any further broadening σ = 528.6 eV × (4.66/10000) × 478 Å³/(ħc = 1973.3 eV Å) = 5.98 Mb, as 1 Å² is 100 Mb. The table's scale differs from the bands' by a constant, and on theirs that row is at 13.92 eV.

With the PAW file's arbitrary constant, the hole changes the energy by (-462.921) − (-333.065) = -129.856 eV, and the lowest empty level is at 6.311 eV. So on the scale with that constant, which isn't the photon's energy, the transitions begin at -123.546 eV. This site stands for O1.

### SrO, a competing phase

Within 0.02 Å its space group is Fm-3m, and its cell of 2 atoms has these vectors in Å, which fix x, y and z: a₁ = (0.0000, 2.5688, 2.5688); a₂ = (2.5688, 0.0000, 2.5688); a₃ = (2.5688, 2.5688, 0.0000). Each atom's number in VASP's tables for this cell (a supercell has its own), its site and its fractional coordinates are:

```
  1 O1    0.50000 0.50000 0.50000
  2 Sr1   0.00000 0.00000 0.00000
```

| Site | Atoms in the cell | Neighbours (within 1.2 times either atom's nearest, as they are or scaled by covalent radii, with no atom but hydrogen between; a cation among anions lists only those) |
| --- | --- | --- |
| O1 | 1 | 6 Sr at 2.57 Å |
| Sr1 | 1 | 6 O at 2.57 Å |

Its holes are made in a supercell of 32 atoms, in which a hole's images lie at least 8.9 Å away. The electron leaves the cell, whose charge a uniform background cancels.

With this electronic permittivity, from r²SCAN for independent particles, the images' energy is 0.710 eV.

```
  frequency dependent      REAL DIELECTRIC FUNCTION (independent particle, no local field effects) density-density
     E(ev)        X           Y           Z          XY          YZ          ZX
  --------------------------------------------------------------------------------------------------------------
    0.000000    3.590945    3.590945    3.590945    0.000000    0.000000    0.000000
```

A hole in O1's 1s shell, on a 3×3×3 mesh. The settings with the hole are below, and then the last cycles without it and with it.

```
ENCUT = 450
LREAL = Auto
NBANDS = 136
ISMEAR = 0
SIGMA = 0.03
METAGGA = R2SCAN
ICORELEVEL = 2
CLNT = 1
CLN = 1
CLL = 0
CLZ = 1
NELECT = 256.0

       N       E                     dE             d eps       ncg     rms          rms(c)
DAV:   7    -0.432894558846E+03   -0.54220E-04   -0.47485E-04  1184   0.672E-02    0.409E-02
DAV:   8    -0.432894546860E+03    0.11986E-04   -0.17095E-04  1064   0.458E-02
   1 F= -.43289455E+03 E0= -.43289455E+03  d E =-.284469E-22
the core state eigenenergies are
   1-  1s   -514.6886

       N       E                     dE             d eps       ncg     rms          rms(c)
DAV:  11    -0.563981983744E+03   -0.64517E-04   -0.81697E-04  1360   0.754E-02    0.521E-02
DAV:  12    -0.563981987561E+03   -0.38164E-05   -0.65177E-05   800   0.262E-02
   1 F= -.56398199E+03 E0= -.56398199E+03  d E =-.693028E-25
```

The transitions use 448 bands on a 4×4×4 mesh, and are amplified 10000 times. These are VASP's rows round the strongest, with the energy in eV on its own scale and ε₂ along xx, yy and zz, cut of the off-diagonal columns, which aren't used:

```
    526.879685354237      0.202542722719      0.202542722719      0.202542722719
    526.902448630212      0.359519816222      0.359519816222      0.359519816222
    526.925211906187      0.667388163955      0.667388163955      0.667388163955
    526.947975182162      1.143005058465      1.143005058465      1.143005058465
    526.970738458137      1.710839883984      1.710839883984      1.710839883984
    526.993501734112      2.090151753203      2.090151753203      2.090151753203
    527.016265010087      2.135226510474      2.135226510474      2.135226510474
    527.039028286062      2.030378940134      2.030378940134      2.030378940134
    527.061791562037      1.813045112660      1.813045112660      1.813045112660
    527.084554838012      1.344788120760      1.344788120760      1.344788120760
    527.107318113986      0.809685234711      0.809685234711      0.809685234711
    527.130081389961      0.567992024500      0.567992024500      0.567992024500
    527.152844665936      0.671361673683      0.671361673683      0.671361673683
```

In the strongest row the mean of xx, yy and zz is 2.14, so before any further broadening σ = 527.0 eV × (2.14/10000) × 542 Å³/(ħc = 1973.3 eV Å) = 3.09 Mb, as 1 Å² is 100 Mb. The table's scale differs from the bands' by a constant, and on theirs that row is at 12.31 eV.

With the PAW file's arbitrary constant, the hole changes the energy by (-563.982) − (-432.895) = -131.087 eV, and the lowest empty level is at 5.125 eV. So on the scale with that constant, which isn't the photon's energy, the transitions begin at -125.962 eV. This site stands for O1.

A hole in Sr1's 1s shell, on a 3×3×3 mesh. The settings with the hole are below, and then the last cycles without it and with it.

```
ENCUT = 450
LREAL = Auto
NBANDS = 136
ISMEAR = 0
SIGMA = 0.03
METAGGA = R2SCAN
ICORELEVEL = 2
CLNT = 2
CLN = 1
CLL = 0
CLZ = 1
NELECT = 256.0

       N       E                     dE             d eps       ncg     rms          rms(c)
DAV:   6    -0.437654224697E+03    0.42046E-03   -0.40381E-03  1048   0.155E-01    0.110E-01
DAV:   7    -0.437654226120E+03   -0.14230E-05   -0.30275E-04  1008   0.481E-02
   1 F= -.43765423E+03 E0= -.43765423E+03  d E =-.484100E-23
the core state eigenenergies are
  17-  1s -16010.0318  2s  -2176.9278  2p  -1938.1225  3s   -336.4398  3p   -258.0919
       3d   -128.3479

       N       E                     dE             d eps       ncg     rms          rms(c)
DAV:   4    -0.183235212057E+03    0.11769E-03   -0.15447E-05   672   0.901E-03    0.246E-01
DAV:   5    -0.183235212643E+03   -0.58638E-06   -0.31554E-06   640   0.442E-03
   1 F= -.18323521E+03 E0= -.18323521E+03  d E =-.389076E-11
```

The transitions use 448 bands on a 4×4×4 mesh, and are amplified 1e+07 times. These are VASP's rows round the strongest, with the energy in eV on its own scale and ε₂ along xx, yy and zz, cut of the off-diagonal columns, which aren't used:

```
  15952.280356404330      1.230080979663      1.230080979663      1.230080979663
  15952.305215133481      1.150686034838      1.150686034838      1.150686034838
  15952.330073862635      0.894262463382      0.894262463382      0.894262463382
  15952.354932591787      0.847997148991      0.847997148991      0.847997148991
  15952.379791320938      1.355022716844      1.355022716844      1.355022716844
  15952.404650050092      2.256462297775      2.256462297775      2.256462297775
  15952.429508779243      2.747937594160      2.747937594160      2.747937594160
  15952.454367508397      2.233748400660      2.233748400660      2.233748400660
  15952.479226237549      1.243898559127      1.243898559127      1.243898559127
  15952.504084966700      0.660030270938      0.660030270938      0.660030270938
  15952.528943695854      0.670098189573      0.670098189573      0.670098189573
  15952.553802425005      0.977631987754      0.977631987754      0.977631987754
  15952.578661154159      1.319468617022      1.319468617022      1.319468617022
```

In the strongest row the mean of xx, yy and zz is 2.75, so before any further broadening σ = 15952.4 eV × (2.75/1e+07) × 542 Å³/(ħc = 1973.3 eV Å) = 0.121 Mb, as 1 Å² is 100 Mb. The table's scale differs from the bands' by a constant, and on theirs that row is at 18.36 eV.

With the PAW file's arbitrary constant, the hole changes the energy by (-183.235) − (-437.654) = 254.419 eV, and the lowest empty level is at 4.840 eV. So on the scale with that constant, which isn't the photon's energy, the transitions begin at 259.259 eV. This site stands for Sr1.

### The spectra

Each is the mean over directions and sites, broadened by a Gaussian of 0.7 eV and a Lorentzian of 0.4 eV. Energies are counted from where the reference's curve first reaches half its greatest height. Two crystals' maxima need not be the same features. So the reference's whole curve is moved, in steps of 0.01 eV up to 4 either way, and scaled, until it fits the other best by least squares, leaving out the last 4 eV. The misfit is the root mean square of what is left, as a share of the curve's own, and the shift is given only where that is under 15%. Transitions are kept up to 20 eV above the lowest empty level, or until bands run out, so an edge with weak low states ends soon after its main peak. A charged cell's images would raise a tightly bound final state by their energy and lower a free one by as much, so they aren't corrected for. The error bar is the largest of the difference between two crystals' image energies, the fit's own uncertainty, taken as half the range of shifts whose misfit is within a tenth of the best, and the spectra's step of 0.05 eV. Th's edge in SrLi2ThO4 wasn't calculated.

#### Li

The curves' zero, the half height of Li2O's, lies at 11.53 eV on the scale with the file's constant. The cross-sections are in Mb per atom.

| Energy (eV) | SrLi2ThO4 (F1) | Li2O |
| --- | --- | --- |
| -4.55 | 0.0476 | 0.0514 |
| -4.30 | 0.0571 | 0.0599 |
| -4.05 | 0.0684 | 0.0691 |
| -3.80 | 0.0825 | 0.08 |
| -3.55 | 0.1 | 0.0932 |
| -3.30 | 0.123 | 0.109 |
| -3.05 | 0.154 | 0.129 |
| -2.80 | 0.197 | 0.154 |
| -2.55 | 0.265 | 0.187 |
| -2.30 | 0.389 | 0.232 |
| -2.05 | 0.649 | 0.298 |
| -1.80 | 1.18 | 0.415 |
| -1.55 | 2.07 | 0.619 |
| -1.30 | 3.21 | 1 |
| -1.05 | 4.25 | 1.8 |
| -0.80 | 4.71 | 3.35 |
| -0.55 | 4.51 | 5.86 |
| -0.30 | 4.21 | 8.87 |
| -0.05 | 4.09 | 10.8 |
| +0.20 | 4.04 | 9.94 |
| +0.45 | 4.06 | 7.24 |
| +0.70 | 4.2 | 5.2 |
| +0.95 | 4.48 | 4.6 |
| +1.20 | 4.88 | 4.55 |
| +1.45 | 5.31 | 4.36 |
| +1.70 | 5.64 | 4 |
| +1.95 | 5.87 | 3.68 |
| +2.20 | 6.07 | 3.47 |
| +2.45 | 6.25 | 3.32 |
| +2.70 | 6.4 | 3.25 |
| +2.95 | 6.52 | 3.47 |
| +3.20 | 6.7 | 4.29 |
| +3.45 | 6.92 | 6.48 |
| +3.70 | 6.98 | 11.2 |
| +3.95 | 6.85 | 17.7 |
| +4.20 | 6.85 | 21.6 |
| +4.45 | 7.33 | 19.1 |
| +4.70 | 8.16 | 12.7 |
| +4.95 | 8.82 | 7.39 |
| +5.20 | 8.87 | 5.06 |
| +5.45 | 8.5 | 4.59 |
| +5.70 | 8.08 | 4.67 |
| +5.95 | 7.75 | 4.79 |
| +6.20 | 7.35 | 4.78 |
| +6.45 | 6.83 | 4.48 |
| +6.70 | 6.29 | 3.82 |
| +6.95 | 5.94 | 3.07 |
| +7.20 | 5.83 | 2.52 |
| +7.45 | 5.77 | 2.24 |
| +7.70 | 5.57 | 2.11 |
| +7.95 | 5.23 | 1.98 |
| +8.20 | 4.83 | 1.83 |
| +8.45 | 4.46 | 1.65 |
| +8.70 | 4.18 | 1.5 |
| +8.95 | 4 | 1.4 |
| +9.20 | 3.92 | 1.38 |
| +9.45 | 3.96 | 1.48 |
| +9.70 | 4.12 | 1.68 |
| +9.95 | 4.32 | 1.99 |
| +10.20 | 4.42 | 2.35 |
| +10.45 | 4.28 | 2.68 |
| +10.70 | 3.91 | 2.93 |
| +10.95 | 3.45 | 3.15 |
| +11.20 | 3.04 | 3.38 |
| +11.45 | 2.76 | 3.57 |
| +11.70 | 2.63 | 3.67 |
| +11.95 | 2.63 | 3.71 |
| +12.20 | 2.7 | 3.79 |
| +12.45 | 2.79 | 3.89 |
| +12.70 | 2.83 | 4 |
| +12.95 | 2.82 | 4.17 |
| +13.20 | 2.79 | 4.24 |
| +13.45 | 2.8 | 3.99 |
| +13.70 | 2.83 | 3.52 |
| +13.95 | 2.87 | 3.13 |
| +14.20 | 2.89 | 2.94 |
| +14.45 | 2.88 | 2.91 |
| +14.70 | 2.85 | 2.97 |
| +14.95 | 2.78 | 3.03 |
| +15.20 | 2.7 | 3.1 |
| +15.45 | 2.64 | 3.32 |
| +15.70 | 2.59 | 3.77 |
| +15.95 | 2.56 | 4.29 |
| +16.20 | 2.52 | 4.65 |
| +16.45 | 2.47 | 4.72 |
| +16.70 | 2.4 | 4.57 |
| +16.95 | 2.34 | 4.41 |
| +17.20 | 2.28 | 4.33 |
| +17.45 |  | 4.25 |
| +17.70 |  | 4.19 |
| +17.95 |  | 4.25 |

#### O

The curves' zero, the half height of ThO2's, lies at -124.41 eV on the scale with the file's constant. The cross-sections are in Mb per atom.

| Energy (eV) | SrLi2ThO4 (F1) | ThO2 | Li2O | SrO |
| --- | --- | --- | --- | --- |
| -4.55 | 0.0042 | 0.00393 | 0 | 0.00564 |
| -4.30 | 0.00503 | 0.00517 | 0 | 0.00666 |
| -4.05 | 0.00592 | 0.00635 | 0 | 0.00766 |
| -3.80 | 0.00695 | 0.00752 | 0 | 0.00887 |
| -3.55 | 0.00813 | 0.00885 | 0.00215 | 0.0105 |
| -3.30 | 0.00956 | 0.0106 | 0.00362 | 0.0122 |
| -3.05 | 0.0113 | 0.0124 | 0.00474 | 0.0142 |
| -2.80 | 0.0133 | 0.0144 | 0.00567 | 0.0166 |
| -2.55 | 0.0157 | 0.0169 | 0.00671 | 0.0197 |
| -2.30 | 0.0189 | 0.02 | 0.00782 | 0.0238 |
| -2.05 | 0.0232 | 0.0242 | 0.009 | 0.03 |
| -1.80 | 0.029 | 0.0301 | 0.0103 | 0.0396 |
| -1.55 | 0.0374 | 0.0387 | 0.0118 | 0.0556 |
| -1.30 | 0.051 | 0.053 | 0.0136 | 0.0817 |
| -1.05 | 0.0765 | 0.0806 | 0.0158 | 0.124 |
| -0.80 | 0.132 | 0.143 | 0.0185 | 0.192 |
| -0.55 | 0.25 | 0.281 | 0.022 | 0.3 |
| -0.30 | 0.442 | 0.5 | 0.0264 | 0.472 |
| -0.05 | 0.65 | 0.688 | 0.0325 | 0.715 |
| +0.20 | 0.795 | 0.722 | 0.0415 | 0.991 |
| +0.45 | 0.883 | 0.675 | 0.0558 | 1.23 |
| +0.70 | 0.939 | 0.718 | 0.0807 | 1.35 |
| +0.95 | 0.947 | 0.9 | 0.126 | 1.31 |
| +1.20 | 0.895 | 1.12 | 0.211 | 1.14 |
| +1.45 | 0.809 | 1.21 | 0.373 | 0.922 |
| +1.70 | 0.729 | 1.14 | 0.659 | 0.765 |
| +1.95 | 0.68 | 0.996 | 1.07 | 0.704 |
| +2.20 | 0.661 | 0.886 | 1.48 | 0.685 |
| +2.45 | 0.656 | 0.797 | 1.65 | 0.617 |
| +2.70 | 0.647 | 0.667 | 1.48 | 0.504 |
| +2.95 | 0.629 | 0.505 | 1.17 | 0.428 |
| +3.20 | 0.62 | 0.371 | 0.928 | 0.436 |
| +3.45 | 0.638 | 0.292 | 0.766 | 0.525 |
| +3.70 | 0.673 | 0.255 | 0.634 | 0.678 |
| +3.95 | 0.705 | 0.241 | 0.521 | 0.849 |
| +4.20 | 0.735 | 0.255 | 0.432 | 0.93 |
| +4.45 | 0.776 | 0.316 | 0.368 | 0.858 |
| +4.70 | 0.833 | 0.426 | 0.317 | 0.717 |
| +4.95 | 0.893 | 0.56 | 0.268 | 0.649 |
| +5.20 | 0.935 | 0.696 | 0.222 | 0.723 |
| +5.45 | 0.95 | 0.85 | 0.192 | 0.904 |
| +5.70 | 0.931 | 1.02 | 0.196 | 1.05 |
| +5.95 | 0.879 | 1.15 | 0.24 | 1.04 |
| +6.20 | 0.809 | 1.23 | 0.335 | 0.883 |
| +6.45 | 0.747 | 1.31 | 0.526 | 0.703 |
| +6.70 | 0.708 | 1.39 | 0.861 | 0.56 |
| +6.95 | 0.682 | 1.37 | 1.29 | 0.438 |
| +7.20 | 0.649 | 1.2 | 1.67 | 0.342 |
| +7.45 | 0.601 | 0.941 | 1.88 | 0.292 |
| +7.70 | 0.552 | 0.707 | 1.97 | 0.288 |
| +7.95 | 0.513 | 0.533 | 2.05 | 0.336 |
| +8.20 | 0.487 | 0.407 | 2.13 | 0.419 |
| +8.45 | 0.471 | 0.314 | 2.09 | 0.478 |
| +8.70 | 0.464 | 0.247 | 1.84 | 0.473 |
| +8.95 | 0.468 | 0.213 | 1.51 | 0.433 |
| +9.20 | 0.475 | 0.225 | 1.24 | 0.396 |
| +9.45 | 0.472 | 0.283 | 1.02 | 0.36 |
| +9.70 | 0.457 | 0.368 | 0.814 | 0.322 |
| +9.95 | 0.44 | 0.448 | 0.635 | 0.282 |
| +10.20 | 0.426 | 0.494 | 0.495 | 0.24 |
| +10.45 | 0.42 | 0.497 | 0.391 | 0.212 |
| +10.70 | 0.423 | 0.474 | 0.315 | 0.212 |
| +10.95 | 0.434 | 0.441 | 0.257 | 0.223 |
| +11.20 | 0.451 | 0.406 | 0.21 | 0.234 |
| +11.45 | 0.464 | 0.375 | 0.168 | 0.26 |
| +11.70 | 0.467 | 0.367 | 0.13 | 0.316 |
| +11.95 | 0.461 | 0.396 | 0.104 | 0.375 |
| +12.20 | 0.452 | 0.442 | 0.093 | 0.408 |
| +12.45 | 0.444 | 0.469 | 0.0951 | 0.409 |
| +12.70 | 0.439 | 0.461 | 0.104 | 0.388 |
| +12.95 | 0.439 | 0.425 | 0.114 | 0.34 |
| +13.20 | 0.44 | 0.377 | 0.126 | 0.266 |
| +13.45 | 0.437 | 0.335 | 0.143 | 0.196 |
| +13.70 | 0.427 | 0.306 | 0.17 | 0.149 |
| +13.95 | 0.411 | 0.289 | 0.207 | 0.121 |
| +14.20 | 0.392 | 0.284 | 0.252 | 0.106 |
| +14.45 | 0.379 | 0.281 | 0.304 | 0.103 |
| +14.70 | 0.377 | 0.276 | 0.365 | 0.111 |
| +14.95 | 0.382 | 0.275 | 0.409 | 0.13 |
| +15.20 | 0.391 | 0.28 | 0.409 | 0.161 |
| +15.45 | 0.403 | 0.297 | 0.373 | 0.206 |
| +15.70 | 0.416 | 0.327 | 0.336 | 0.281 |
| +15.95 | 0.423 | 0.361 | 0.306 | 0.403 |
| +16.20 | 0.423 | 0.388 | 0.278 | 0.559 |
| +16.45 | 0.419 | 0.403 | 0.251 | 0.697 |
| +16.70 | 0.411 | 0.408 | 0.224 | 0.751 |
| +16.95 | 0.402 | 0.406 | 0.198 | 0.711 |
| +17.20 | 0.394 | 0.399 | 0.184 | 0.646 |
| +17.45 | 0.39 | 0.397 | 0.195 |  |
| +17.70 | 0.39 | 0.405 | 0.231 |  |
| +17.95 | 0.39 | 0.405 | 0.288 |  |
| +18.20 | 0.385 | 0.384 | 0.379 |  |
| +18.45 | 0.377 | 0.356 | 0.511 |  |
| +18.70 |  | 0.343 | 0.673 |  |
| +18.95 |  |  | 0.834 |  |
| +19.20 |  |  | 0.936 |  |
| +19.45 |  |  | 0.935 |  |
| +19.70 |  |  | 0.84 |  |

#### Sr

The curves' zero, the half height of SrO's, lies at 270.39 eV on the scale with the file's constant. The cross-sections are in Mb per atom.

| Energy (eV) | SrLi2ThO4 (F1) | SrO |
| --- | --- | --- |
| -14.15 | 0 | 0 |
| -13.90 | 0.0000261 | 0 |
| -13.65 | 0.0000329 | 0 |
| -13.40 | 0.0000411 | 0 |
| -13.15 | 0.0000504 | 0.0000538 |
| -12.90 | 0.000061 | 0.0000699 |
| -12.65 | 0.0000741 | 0.0000877 |
| -12.40 | 0.0000908 | 0.000105 |
| -12.15 | 0.000113 | 0.000124 |
| -11.90 | 0.000142 | 0.000143 |
| -11.65 | 0.000184 | 0.000168 |
| -11.40 | 0.000249 | 0.000198 |
| -11.15 | 0.000368 | 0.00024 |
| -10.90 | 0.000619 | 0.000299 |
| -10.65 | 0.0011 | 0.000377 |
| -10.40 | 0.00172 | 0.000487 |
| -10.15 | 0.00222 | 0.000686 |
| -9.90 | 0.00251 | 0.00106 |
| -9.65 | 0.00272 | 0.00167 |
| -9.40 | 0.00292 | 0.00244 |
| -9.15 | 0.00325 | 0.00333 |
| -8.90 | 0.00382 | 0.00444 |
| -8.65 | 0.00445 | 0.00596 |
| -8.40 | 0.00512 | 0.00808 |
| -8.15 | 0.00591 | 0.0106 |
| -7.90 | 0.00672 | 0.0128 |
| -7.65 | 0.00733 | 0.0144 |
| -7.40 | 0.00769 | 0.0157 |
| -7.15 | 0.00797 | 0.0166 |
| -6.90 | 0.00847 | 0.0163 |
| -6.65 | 0.00936 | 0.0142 |
| -6.40 | 0.0105 | 0.0114 |
| -6.15 | 0.0118 | 0.00884 |
| -5.90 | 0.0127 | 0.00735 |
| -5.65 | 0.013 | 0.0072 |
| -5.40 | 0.0126 | 0.00834 |
| -5.15 | 0.0119 | 0.0102 |
| -4.90 | 0.0114 | 0.0112 |
| -4.65 | 0.0113 | 0.0106 |
| -4.40 | 0.0112 | 0.00865 |
| -4.15 | 0.0112 | 0.0066 |
| -3.90 | 0.0115 | 0.00537 |
| -3.65 | 0.0122 | 0.00524 |
| -3.40 | 0.0129 | 0.00587 |
| -3.15 | 0.0132 | 0.00679 |
| -2.90 | 0.0132 | 0.00784 |
| -2.65 | 0.013 | 0.0089 |
| -2.40 | 0.0129 | 0.00977 |
| -2.15 | 0.0128 | 0.0106 |
| -1.90 | 0.0125 | 0.0116 |
| -1.65 | 0.0124 | 0.0125 |
| -1.40 | 0.0125 | 0.0132 |
| -1.15 | 0.0127 | 0.0136 |
| -0.90 | 0.0133 | 0.0133 |
| -0.65 | 0.0143 | 0.0133 |
| -0.40 | 0.0157 | 0.0156 |
| -0.15 | 0.0175 | 0.0199 |
| +0.10 | 0.0194 | 0.0233 |
| +0.35 | 0.0214 | 0.0236 |
| +0.60 | 0.0232 | 0.0215 |
| +0.85 | 0.0246 | 0.0195 |
| +1.10 | 0.025 | 0.0202 |
| +1.35 | 0.0248 | 0.0248 |
| +1.60 | 0.0245 | 0.0319 |
| +1.85 | 0.0245 | 0.0388 |
| +2.10 | 0.0246 | 0.0432 |
| +2.35 | 0.0249 | 0.0427 |
| +2.60 | 0.0255 | 0.0368 |
| +2.85 | 0.026 | 0.0292 |
| +3.10 | 0.0261 | 0.0241 |
| +3.35 | 0.0258 | 0.0223 |
| +3.60 | 0.0252 | 0.0213 |
| +3.85 | 0.0242 | 0.0194 |
| +4.10 | 0.0229 | 0.0166 |
| +4.35 | 0.021 | 0.014 |
| +4.60 | 0.0189 | 0.0117 |
| +4.85 | 0.0172 | 0.0103 |
| +5.10 | 0.0161 | 0.00997 |
| +5.35 | 0.0157 | 0.0103 |
| +5.60 | 0.0154 | 0.011 |
| +5.85 | 0.0153 | 0.0124 |
| +6.10 | 0.0152 | 0.0147 |
| +6.35 | 0.0152 | 0.0175 |
| +6.60 | 0.0151 | 0.0194 |
| +6.85 | 0.0149 | 0.0191 |
| +7.10 | 0.0148 | 0.0167 |
| +7.35 | 0.0149 | 0.014 |
| +7.60 | 0.0148 | 0.0121 |
| +7.85 | 0.0145 |  |
| +8.10 | 0.0139 |  |
| +8.35 | 0.0132 |  |

| Element | Phase | Reference | Up to five most prominent maxima, in eV (height in Mb) | Misfit to the reference (%) | Shift that aligns them (eV) |
| --- | --- | --- | --- | --- | --- |
| Li | SrLi2ThO4 (F1) | Li2O | -0.8 (4.71), +5.1 (8.92), +10.2 (4.42), +14.3 (2.89) | 54.7 | shapes differ |
| Li | Li2O | Li2O | +0.0 (10.9), +4.2 (21.6), +13.1 (4.25) | the reference |  |
| O | SrLi2ThO4 (F1) | ThO2 | +0.8 (0.951), +5.4 (0.95), +11.6 (0.467), +16.0 (0.424) | 34.6 | shapes differ |
| O | ThO2 | ThO2 | +1.4 (1.21), +6.8 (1.4), +10.3 (0.5), +12.5 (0.47), +16.7 (0.409) | the reference |  |
| O | Li2O | ThO2 | +2.4 (1.65), +8.2 (2.14), +15.0 (0.415), +19.3 (0.948) | 36.3 | shapes differ |
| O | SrO | ThO2 | +0.8 (1.36), +4.2 (0.93), +5.8 (1.07), +8.5 (0.483), +12.3 (0.412) | 34.4 | shapes differ |
| Sr | SrLi2ThO4 (F1) | SrO | -5.7 (0.013), -3.1 (0.0132), +3.0 (0.0261) | 31.4 | shapes differ |
| Sr | SrO | SrO | -7.1 (0.0167), -4.8 (0.0113), +0.2 (0.0239), +2.2 (0.0437), +6.7 (0.0196) | the reference |  |

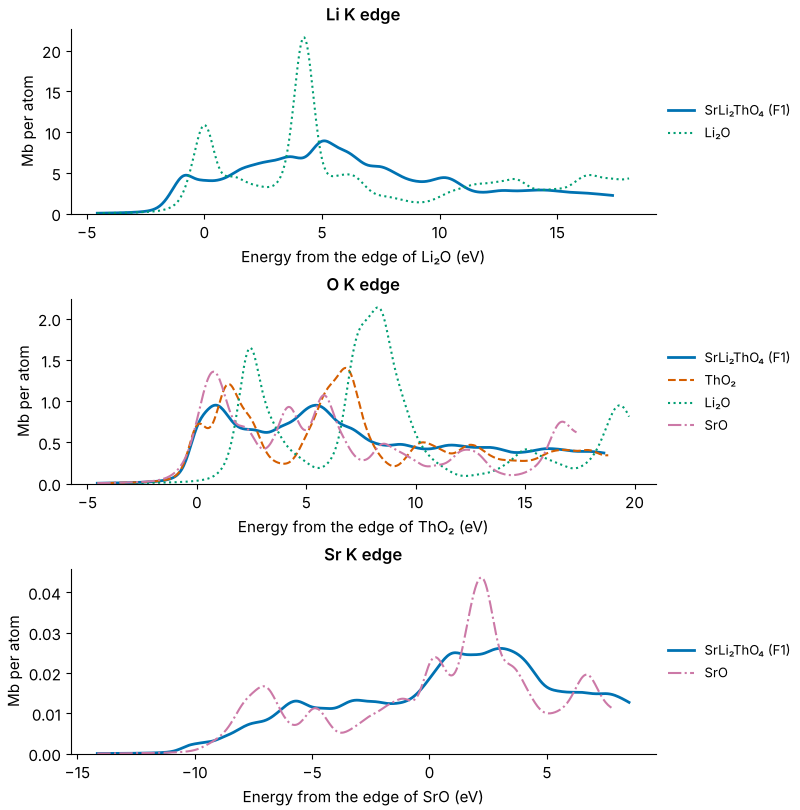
The K edges of a powder of SrLi2ThO4 (F1) and of its competing phases, with a whole core hole, in r²SCAN. Lines are broadened by a Gaussian of 0.7 eV and a Lorentzian of 0.4 eV. The hole's lifetime isn't included, and would blur a heavy element's edge much more.

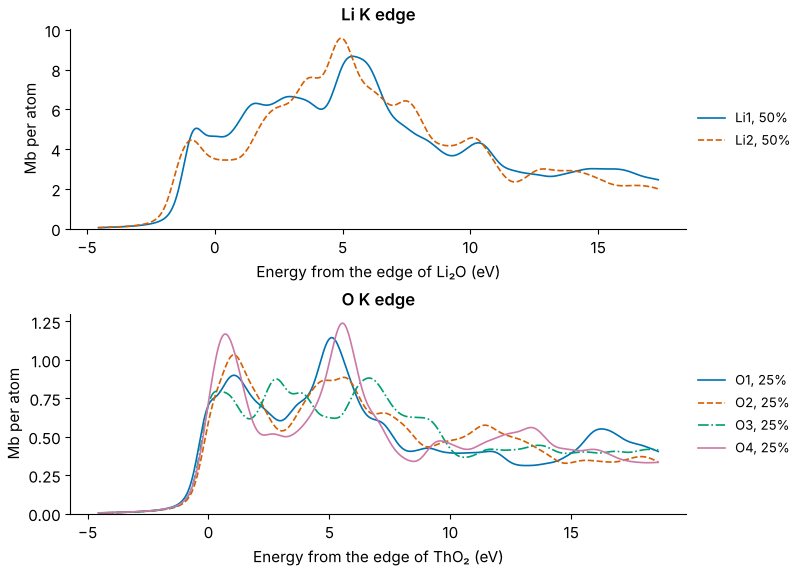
The K edges of single sites of SrLi2ThO4 (F1-1), each with the share of the element's atoms that it stands for.


Each is the whole time from the start to the converged result. Like runs can differ several times over from one machine to another.

```
```

## Surface energies, cleavage and equilibrium shape of SrLi₂ThO₄, polymorph F1

### Set-up

The slabs are cut from polymorph F1, in its state F1-1, as DFT relaxed it. Miller indices refer to the conventional P-1 cell with a = 5.809, b = 5.839 and c = 6.208 Å, α = 93.7°, β = 90.2° and γ = 101.7°.

A face's energy γ is what it costs to make a unit of its area, found from a slab with two faces: γ = (E_slab − N e_crystal)/2A, where the slab has N atoms and A is the area of one side. It sets which faces a crystal shows, where it cleaves, and how much small particles or thin films pay for their surface.

The many faces and cuts are ranked first in PET-MAD, an open machine-learned potential trained on r²SCAN, with the D3 dispersion correction added. The faces tried are the lattice's densest planes and those whose planes of atoms lie furthest apart. Each is cut between every two planes of atoms, through a plane whose atoms can be shared between the two sides, and along the path that breaks the weakest bonds, which needn't be flat. Every slab has the crystal's own composition. The lowest cuts are relaxed with their middle held, first in their own symmetry and then after a random shake of 0.1 Å.

### The ranking in PET-MAD

| Face | Spacing of lattice planes (Å) | Widest empty space between planes of atoms (Å) | Faces of its kind, with their opposites |
| --- | --- | --- | --- |
| (001) | 6.20 | 0.90 | 2 |
| (010) | 5.71 | 0.93 | 2 |
| (100) | 5.69 | 0.96 | 2 |
| (1 −1 0) | 4.51 | 0.53 | 2 |
| (0 1 −1) | 4.34 | 0.66 | 2 |
| (1 0 −1) | 4.23 | 0.65 | 2 |
| (101) | 4.15 | 0.48 | 2 |
| (011) | 4.07 | 0.92 | 2 |
| (1 −1 1) | 3.72 | 0.59 | 2 |
| (110) | 3.67 | 0.37 | 2 |
| (120) | 2.37 | 1.45 | 2 |

For the cuts that were relaxed the program returned the following, with energies in J/m². Each relaxation has at most 90 steps, and a shake is kept only if it gains over 0.02 J/m² and 4%. A result is rejected if an atom moves over 3 Å, atoms come too close, the slab swells by 2.4 Å or its surface energy falls below −0.03 J/m², which may also drop a real reconstruction. Broken bonds are counted for one surface cell, whose area is given. A bond's cutoff is put in the widest gap among that pair's distances in the crystal, between 1.15 and 1.4 times the shortest, which gives 2.47 Å for Li–O, 3.23 Å for Sr–O and 2.99 Å for Th–O.

| Face | Atoms | Area (Å²) | Like sides | Broken bonds | Largest move (Å) | As cut | Relaxed | Shaken |
| --- | --- | --- | --- | --- | --- | --- | --- | --- |
| (1 0 −1) | 64 | 48.7 | yes | 4 Li–O, 4 Sr–O, 2 Th–O | 0.26 | 1.140 | 0.953 | 0.953 |
| (1 0 −1) | 64 | 48.7 | yes | 8 Li–O, 2 Th–O, 6 Sr–O | 2.77 | 2.334 | 0.961 | 0.961 |
| (120) | 80 | 87.0 | yes | 6 Th–O, 4 Li–O, 6 Sr–O | 0.34 | 1.347 | 1.018 | 1.018 |
| (011) | 64 | 50.6 | yes | 2 Li–O, 4 Sr–O, 2 Th–O | 0.29 | 1.299 | 1.079 | 1.079 |
| (1 −1 0) | 48 | 45.6 | yes | 2 Li–O, 2 Th–O, 6 Sr–O | 0.38 | 1.381 | 1.081 | 1.081 |
| (001) | 48 | 33.2 | yes | 6 Sr–O, 2 Li–O | 0.72 | 1.534 | 1.105 | 1.104 |
| (010) | 48 | 36.1 | yes | 4 Sr–O, 2 Th–O | 0.30 | 1.563 | 1.111 | 1.110 |
| (1 −1 1) | 64 | 55.4 | no | 5 Li–O, 3 Th–O, 4 Sr–O | 0.52 | 1.524 | 1.176 | 1.175 |
| (1 −1 1) | 64 | 55.4 | yes | 2 Sr–O, 4 Th–O, 6 Li–O | 1.33 | 1.992 | 1.197 | 1.197 |
| (110) | 64 | 56.0 | yes | 6 Sr–O, 4 Th–O, 4 Li–O | 0.50 | 1.522 | 1.197 | 1.197 |
| (110) | 64 | 56.0 | no | 5 Sr–O, 4 Th–O, 5 Li–O | 1.16 | 1.806 | 1.220 | 1.220 |
| (0 1 −1) | 64 | 47.4 | yes | 4 Th–O, 2 Li–O, 6 Sr–O | 2.89 | 2.283 | 1.249 | 1.249 |
| (1 −1 1) | 64 | 55.4 | no | 3 Th–O, 3 Li–O, 7 Sr–O | 0.99 | 1.738 | 1.270 | 1.270 |
| (0 1 −1) | 64 | 47.4 | yes | 6 Li–O, 4 Th–O, 2 Sr–O | 2.99 | 2.986 | 1.285 (cut to 40 steps, as more were rejected) | rejected |
| (110) | 64 | 56.0 | no | 5 Li–O, 4 Sr–O, 4 Th–O | 1.99 | 2.064 | 1.287 | 1.286 |
| (010) | 48 | 36.1 | yes | 4 Li–O, 4 Th–O, 2 Sr–O | 0.81 | 2.000 | 1.288 | 1.288 |
| (110) | 64 | 56.0 | no | 4 Sr–O, 5 Li–O, 4 Th–O | 1.31 | 2.035 | 1.323 | 1.323 |
| (1 −1 1) | 128 | 110.7 | no | 10 Li–O, 6 Th–O, 8 Sr–O | 1.20 | 1.792 | 1.337 | 1.337 |
| (1 −1 1) | 64 | 55.4 | no | 5 Li–O, 3 Th–O, 4 Sr–O | 1.20 | 1.792 | 1.337 | 1.337 |
| (101) | 64 | 49.5 | yes | 4 Th–O, 2 Li–O, 4 Sr–O | 0.70 | 1.964 | 1.347 | 1.347 |
| (010) | 48 | 36.1 | no | 1 Li–O, 5 Sr–O, 2 Th–O | 0.43 | 1.959 | 1.366 | 1.366 |
| (1 0 −1) | 64 | 48.7 | yes | 4 Sr–O, 4 Th–O, 2 Li–O | 0.61 | 1.779 | 1.374 | 1.374 |
| (001) | 48 | 33.2 | yes | 2 Sr–O, 2 Li–O, 6 Th–O | 2.73 | 3.474 | 1.379 | 1.379 |
| (1 0 −1) | 64 | 48.7 | no | 4 Sr–O, 6 Li–O, 2 Th–O | 1.27 | 2.000 | 1.384 | 1.384 |
| (011) | 64 | 50.6 | no | 4 Li–O, 4 Sr–O, 2 Th–O | 0.97 | 1.884 | 1.392 | 1.392 |
| (120) | 80 | 87.0 | yes | 8 Th–O, 8 Sr–O | 2.17 | 2.198 | 1.397 | 1.397 |
| (0 1 −1) | 64 | 47.4 | no | 4 Th–O, 6 Sr–O, 2 Li–O | 1.25 | 2.565 | 1.400 | 1.400 |
| (011) | 64 | 50.6 | yes | 4 Sr–O, 6 Th–O, 4 Li–O | 2.32 | 3.324 | 1.403 | 1.403 |
| (0 1 −1) | 64 | 47.4 | yes | 6 Sr–O, 2 Th–O, 4 Li–O | 1.55 | 1.918 | 1.411 | 1.410 |
| (110) | 64 | 56.0 | yes | 6 Th–O, 4 Sr–O | 0.90 | 2.342 | 1.416 | 1.416 |
| (1 −1 0) | 48 | 45.6 | no | 4 Li–O, 2 Th–O, 6 Sr–O | 2.39 | 2.292 | 1.486 | 1.419 |
| (120) | 80 | 87.0 | yes | 8 Li–O, 8 Th–O, 8 Sr–O | 1.36 | 2.880 | 1.446 | 1.446 |
| (1 −1 0) | 48 | 45.6 | yes | 6 Li–O, 2 Th–O, 6 Sr–O | 1.50 | 2.883 | 1.457 | 1.457 |
| (100) | 48 | 36.2 | yes | 2 Sr–O, 6 Li–O, 2 Th–O | 0.72 | 2.321 | 1.462 | 1.462 |
| (1 0 −1) | 64 | 48.7 | no | 6 Li–O, 2 Th–O, 5 Sr–O | 1.79 | 2.256 | 1.466 | 1.466 |
| (010) | 48 | 36.1 | yes | 4 Th–O, 2 Sr–O, 4 Li–O | 1.96 | 2.621 | 1.489 | 1.489 |
| (101) | 64 | 49.5 | no | 8 Li–O, 2 Sr–O, 4 Th–O | 1.58 | 2.692 | 1.490 | 1.490 |
| (011) | 64 | 50.6 | no | 4 Th–O, 4 Li–O, 3 Sr–O | 1.37 | 2.285 | 1.521 | 1.521 |
| (1 −1 1) | 64 | 55.4 | yes | 6 Th–O, 8 Sr–O, 2 Li–O | 1.93 | 3.193 | 1.546 | 1.546 |
| (101) | 64 | 49.5 | no | 4 Th–O, 4 Sr–O, 6 Li–O | 0.96 | 2.609 | 1.554 | 1.554 |
| (1 −1 0) | 48 | 45.6 | no | 2 Th–O, 4 Li–O, 5 Sr–O | 1.42 | 2.366 | 1.558 | 1.558 |
| (0 1 −1) | 64 | 47.4 | no | 4 Sr–O, 3 Th–O, 5 Li–O | 1.32 | 2.305 | 1.568 | 1.568 |
| (101) | 64 | 49.5 | yes | 8 Li–O, 2 Sr–O, 4 Th–O | 0.81 | 2.851 | 1.579 | 1.579 |
| (1 −1 0) | 48 | 45.6 | no | 4 Li–O, 2 Th–O, 6 Sr–O | 1.06 | 2.473 | 1.580 | 1.580 |
| (100) | 48 | 36.2 | yes | 4 Th–O, 4 Sr–O | 0.47 | 2.604 | 1.585 | 1.585 |
| (001) | 48 | 33.2 | yes | 6 Th–O, 2 Li–O | 1.17 | 3.124 | 1.631 | 1.631 |
| (1 −1 1) | 64 | 55.4 | no | 6 Sr–O, 3 Th–O, 3 Li–O | 0.42 | 2.162 | 1.735 | 1.735 |
| (100) | 48 | 36.2 | yes | 2 Th–O, 6 Li–O, 4 Sr–O | 1.33 | 3.264 | 1.775 | 1.775 |
| (101) | 64 | 49.5 | yes | 8 Li–O, 2 Sr–O, 4 Th–O | 0.96 | 2.710 | 1.848 | 1.848 |
| (011) | 64 | 50.6 | yes | 6 Sr–O, 2 Li–O, 8 Th–O | 2.44 | 3.406 | 1.871 | 1.871 |
| (001) | 48 | 33.2 | no | 1 Th–O, 5 Sr–O, 3 Li–O | 0.36 | 2.631 | 1.980 | 1.980 |
| (001) | 48 | 33.2 | no | 3 Th–O, 3 Sr–O, 3 Li–O | 2.01 | 3.014 | 2.115 | 2.115 |
| (101) | 64 | 49.5 | no | 5 Sr–O, 4 Th–O, 2 Li–O | 0.87 | 2.921 | 2.183 | 2.183 |
| (101) | 64 | 49.5 | no | 7 Sr–O, 2 Li–O, 4 Th–O | 2.07 | 3.275 | 2.195 | 2.196 |
| (100) | 48 | 36.2 | no | 3 Li–O, 3 Sr–O, 3 Th–O | 1.20 | 3.373 | 2.374 | 2.374 |
| (1 −1 0) | 48 | 45.6 | yes | 6 Th–O, 8 Sr–O | 1.50 | 3.914 | 2.545 (cut to 15 steps, as more were rejected) | rejected |
| (001) | 48 | 33.2 | no | 2 Li–O, 7 Sr–O | 0.42 | 3.096 | 2.644 | 2.644 |
| (1 0 −1) | 64 | 48.7 | yes | 10 Th–O, 6 Sr–O, 2 Li–O | 1.75 | 6.412 | 2.995 (cut to 15 steps, as more were rejected) | rejected |

A face's best cut is its lowest, though a tie within 5% goes to one with like sides, and then to the one with fewest atoms.

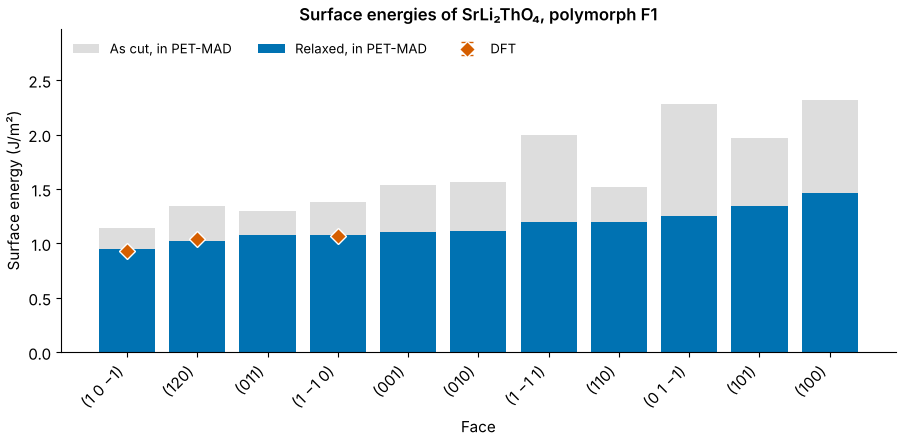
The energy of each face's best cut, before and after relaxing in PET-MAD, and in DFT for the faces that were run there, with their numerical errors where those are larger than the markers.

### The equilibrium shape

By Wulff's construction, the shape of least surface energy for its volume has each face at a distance from the centre in proportion to its γ. A face whose plane lies outside the others' doesn't appear. Where a slab's sides differ, both get their mean energy.

| Face | γ (J/m²) | Share of the area |
| --- | --- | --- |
| (1 0 −1) | 0.953 | 21% |
| (120) | 1.018 | 15% |
| (011) | 1.079 | 11% |
| (1 −1 0) | 1.081 | 14% |
| (001) | 1.105 | 11% |
| (010) | 1.111 | 5% |
| (1 −1 1) | 1.197 | 9% |
| (110) | 1.197 | 1% |
| (0 1 −1) | 1.249 | 5% |
| (101) | 1.347 | 6% |
| (100) | 1.462 | 1% |

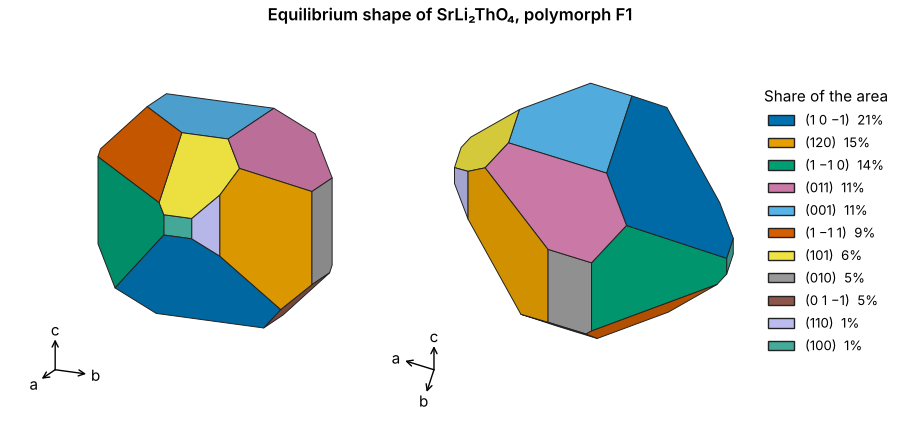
The equilibrium shape by Wulff's construction from PET-MAD's surface energies, seen from two directions. Faces that symmetry makes equal share a colour with their opposites, and the arrows are the cell's edges.

The mean over the area is Σ share × γ = 1.085 J/m², and the faces' spread about it is 10% of that. With the distances in units of γ, the shape has an area of 19.22 and a volume of 6.951, so its shape factor A/V^(2/3) is 5.28, against (36π)^(1/3) = 4.84 for a sphere. The crystal has 12.86 Å³ an atom, so a particle whose volume is that of a cube of side L has a surface energy per atom of 67.73 meV/Å² × 5.28 × 12.86 Å³/L, which is 92 meV for 5 nm, 23 meV for 20 nm and 5 meV for 100 nm.

### Slabs in DFT

The faces (1 0 −1), (120) and (1 −1 0) are calculated in r²SCAN+rVV10, in VASP with a 600 eV cutoff. Each run starts from PET-MAD's slab. After each DFT point, the next geometry is the least of PET-MAD's energy with its slope corrected to DFT's forces, within 0.2 Å.

#### The (1 0 −1) face

The slab has 64 atoms in 4 repeats of the crystal, and as cut is 16.7 Å thick between its outermost atoms, with 15.6 Å of vacuum. Its surface cell is 5.839 by 8.486 Å at 100.7°, with an area of 48.69 Å², and its k-mesh is 3×2×1. The cut breaks 4 Li–O bonds, 4 Sr–O bonds and 2 Th–O bonds in each surface cell. For speed the projectors are applied in real space, here and in the crystal's run. A symmetry turns one side into the other, so the slab has no dipole. The 20 atoms nearest the middle are held.

The crystal itself is calculated first, in a cell with the same surface vectors and a 3×2×3 mesh, so that errors of the mesh cancel. VASP printed:

```
  FREE ENERGIE OF THE ION-ELECTRON SYSTEM (eV)
  ---------------------------------------------------
  free  energy   TOTEN  =      -297.20370274 eV

  energy  without entropy=     -297.20370274  energy(sigma->0) =     -297.20370274

 POSITION                                       TOTAL-FORCE (eV/Angst)
 -----------------------------------------------------------------------------------
     -1.49894      7.83179      2.75892        -0.010229      0.023093      0.000705
      3.41413      8.12282      0.56833         0.010229     -0.023093     -0.000705
      2.10399      7.05798      3.90212         0.000871      0.022708      0.009715
      0.20832      4.36577      3.65103        -0.000871     -0.022708     -0.009715
      1.80567      4.44453      0.41373         0.000354     -0.001040     -0.001386
      4.65232      3.08585      3.00169        -0.000576     -0.001164     -0.002591
     -0.64900      8.86417      1.36195         0.001730     -0.000647     -0.000780
     -0.59058      6.01764      3.00347        -0.000550      0.002758     -0.000318
      4.07859      1.59820      0.32378         0.000550     -0.002758      0.000318
      2.56420      7.09044      1.96531        -0.001730      0.000647      0.000780
      4.67508      4.52999      0.32556         0.000576      0.001164      0.002591
      1.68233      3.17130      2.91352        -0.000354      0.001040      0.001386
      0.33259      6.52241      0.72339         0.002867      0.005334     -0.001875
      1.58261      9.43221      2.60386        -0.002867     -0.005334      0.001875
      3.24378      4.86769      2.25244         0.001568      0.000907      0.006423
      0.24423      2.74815      1.07481        -0.001568     -0.000907     -0.006423
 -----------------------------------------------------------------------------------
    total drift:                                0.000201     -0.000147     -0.000000
```

Its 16 atoms have −297.2037 eV, or −18.57523 eV each, and its largest force is 0.025 eV/Å. Those leftover forces are taken off the slab's, and the work that they do is added back to its energy, so that only the face moves the atoms.

The slab's point 1:

```
       N       E                     dE             d eps       ncg     rms          rms(c)
DAV:   1    -0.118322046971E+04   -0.11832E+04   -0.16115E+01  3136   0.150E+01    0.278E+01
DAV:   2    -0.118325611854E+04   -0.35649E-01   -0.15523E+00  3464   0.389E+00    0.211E+01
DAV:   3    -0.118317704993E+04    0.79069E-01   -0.17493E+00  3840   0.350E+00    0.494E+00
DAV:   4    -0.118316060542E+04    0.16445E-01   -0.25233E-01  3608   0.123E+00    0.513E+00
DAV:   5    -0.118312277158E+04    0.37834E-01   -0.61923E-02  3896   0.811E-01    0.329E+00
DAV:   6    -0.118310351511E+04    0.19256E-01   -0.10105E-01  3632   0.879E-01    0.905E-01
DAV:   7    -0.118310424241E+04   -0.72730E-03   -0.10344E-02  3496   0.302E-01    0.337E-01
DAV:   8    -0.118310452184E+04   -0.27943E-03   -0.17970E-03  3960   0.110E-01    0.228E-01
DAV:   9    -0.118310454333E+04   -0.21484E-04   -0.26161E-04  3304   0.529E-02    0.162E-01
DAV:  10    -0.118310472024E+04   -0.17691E-03   -0.17658E-04  3000   0.400E-02    0.546E-02
DAV:  11    -0.118310486189E+04   -0.14166E-03   -0.87076E-05  2624   0.386E-02    0.197E-02
DAV:  12    -0.118310496903E+04   -0.10714E-03   -0.42625E-05  2112   0.234E-02    0.197E-02
DAV:  13    -0.118310508536E+04   -0.11633E-03   -0.47037E-05  2360   0.221E-02    0.121E-02
DAV:  14    -0.118310530145E+04   -0.21609E-03   -0.10941E-04  2408   0.224E-02    0.140E-02
DAV:  15    -0.118310537805E+04   -0.76599E-04   -0.33266E-05  2232   0.157E-02    0.655E-03
DAV:  16    -0.118310543226E+04   -0.54205E-04   -0.26079E-05  2104   0.156E-02    0.641E-03
DAV:  17    -0.118310547167E+04   -0.39412E-04   -0.28353E-05  2152   0.149E-02    0.443E-03
DAV:  18    -0.118310550919E+04   -0.37523E-04   -0.32420E-05  2248   0.144E-02    0.673E-03
DAV:  19    -0.118310551772E+04   -0.85311E-05   -0.74105E-06  1968   0.109E-02
   1 F= -.11831055E+04 E0= -.11831055E+04  d E =-.532519E-18

  FREE ENERGIE OF THE ION-ELECTRON SYSTEM (eV)
  ---------------------------------------------------
  free  energy   TOTEN  =     -1183.10551772 eV

  energy  without entropy=    -1183.10551772  energy(sigma->0) =    -1183.10551772

 POSITION                                       TOTAL-FORCE (eV/Angst)
 -----------------------------------------------------------------------------------
      2.24694      7.16298      7.88411         0.050036      0.103892      0.035430
      3.77706      3.83977      8.75984         0.025776      0.004355      0.049859
      4.73906      3.31068     10.88599        -0.013032     -0.032376      0.019482
     -0.95890      8.17591     11.80631         0.001295      0.008267      0.022105
      2.49294      2.54486     12.03178         0.025714      0.030868     -0.004472
      2.63436      7.40056     12.93041         0.014309     -0.007094     -0.000468
      3.56188      7.10885     15.11860        -0.014431      0.031765      0.002650
     -0.57026      3.64283     16.01071         0.005411     -0.009422      0.014029
      1.32541      6.33504     16.26180        -0.005411      0.009422     -0.014029
      3.03267      2.86902     17.15391         0.014431     -0.031765     -0.002650
      3.96019      2.57731     19.34210        -0.014309      0.007094      0.000468
      4.10160      7.43302     20.24073        -0.025714     -0.030868      0.004472
      1.71405      1.80197     20.46621        -0.001295     -0.008267     -0.022105
      1.85548      6.66719     21.38653         0.013032      0.032376     -0.019482
      2.81748      6.13811     23.51268        -0.025776     -0.004355     -0.049859
      4.34761      2.81490     24.38840        -0.050036     -0.103892     -0.035430
      3.04254      5.54347      8.55103        -0.194686     -0.162118     -0.210713
      5.14004      0.04511      8.66161         0.063685     -0.029949     -0.142862
      0.67274      8.10597      8.58958         0.031843      0.032564     -0.210451
     -0.27628      4.29529      9.46604        -0.035969     -0.095749     -0.074494
      2.94318      2.59874     10.04597         0.011719      0.019899     -0.021467
      0.50033      6.97055     11.09808        -0.035839      0.042056     -0.098223
      3.50342      6.89995     11.17800         0.010583      0.005230     -0.113838
     -0.15488      1.52198     11.14623         0.008520     -0.034098     -0.113557
      3.30791      0.89596     12.68407        -0.010985     -0.033562     -0.069574
      3.89371      3.80580     12.68637         0.014560      0.006286     -0.100233
      1.03106      3.72990     12.78411        -0.021566      0.008458     -0.096412
     -1.42759      8.14123     13.72163         0.004649      0.062797      0.074262
      1.78562      6.36750     14.32499         0.009547      0.035634      0.015302
      0.90375      2.44836     15.27320        -0.001051     -0.017764      0.017421
      3.87374      2.36291     15.36137         0.007793     -0.008941      0.012582
      4.47024      5.29470     15.36315        -0.005825     -0.003628      0.033929
      2.12431      4.68318     16.90936         0.005825      0.003628     -0.033929
      2.72080      7.61497     16.91114        -0.007793      0.008941     -0.012582
     -0.14860      7.52951     16.99931         0.001051      0.017764     -0.017421
      4.80893      3.61038     17.94753        -0.009547     -0.035634     -0.015302
      2.18273      1.83664     18.55089        -0.004649     -0.062797     -0.074262
     -0.27592      6.24797     19.48841         0.021566     -0.008458      0.096412
      2.70084      6.17208     19.58615        -0.014560     -0.006286      0.100233
      4.85945      0.74313     19.58844         0.010985      0.033562      0.069574
      2.48283      0.11712     21.12629        -0.008520      0.034098      0.113557
      3.09113      3.07793     21.09451        -0.010583     -0.005230      0.113838
      0.25481      3.00732     21.17443         0.035839     -0.042056      0.098223
      3.65136      7.37913     22.22654        -0.011719     -0.019899      0.021467
      1.03143      5.68259     22.80647         0.035969      0.095749      0.074494
      0.08240      1.87191     23.68293        -0.031843     -0.032564      0.210451
      3.02732      1.59399     23.61091        -0.063685      0.029949      0.142862
      3.55201      4.43441     23.72148         0.194686      0.162118      0.210713
      0.79914      1.97010      8.93060        -0.002383     -0.015512      0.034420
      1.96963      4.94206     10.74600         0.008813      0.015543      0.033168
     -0.45315      5.79919     13.09540        -0.012813     -0.014261      0.072596
      2.37683      0.37049     14.96354         0.001832      0.002647      0.016662
     -0.04888      1.26861     17.30897        -0.001832     -0.002647     -0.016662
      1.20830      4.17869     19.17711         0.012813      0.014261     -0.072596
      4.62491      5.03582     21.52651        -0.008813     -0.015543     -0.033168
     -0.04399      8.00778     23.34191         0.002383      0.015512     -0.034420
     -0.92149      6.55929      9.25486        -0.049017      0.058559      0.300278
      3.65095      0.34518     10.38363         0.086638     -0.117654      0.154962
      5.30504      2.02521     13.43449         0.037784      0.124943      0.174715
      2.46520      4.14475     14.61212        -0.006476      0.004317      0.063497
      4.12935      5.83313     17.66039         0.006476     -0.004317     -0.063497
      1.28950      7.95267     18.83802        -0.037784     -0.124943     -0.174715
      4.51641      1.29392     21.88889        -0.086638      0.117654     -0.154962
      1.67664      3.41858     23.01766         0.049017     -0.058559     -0.300278
 -----------------------------------------------------------------------------------
    total drift:                               -0.000036      0.000016      0.000105
```

The slab's point 2, which is its lowest:

```
       N       E                     dE             d eps       ncg     rms          rms(c)
DAV:   1    -0.118164510704E+04   -0.11816E+04   -0.36639E+02  2448   0.585E+01    0.482E+00
DAV:   2    -0.118315259651E+04   -0.15075E+01   -0.16220E+01  3224   0.174E+01    0.350E+00
DAV:   3    -0.118318232706E+04   -0.29731E-01   -0.60545E-01  3368   0.225E+00    0.276E+00
DAV:   4    -0.118316245054E+04    0.19877E-01   -0.84687E-02  3816   0.977E-01    0.189E+00
DAV:   5    -0.118314736534E+04    0.15085E-01   -0.55009E-02  3408   0.864E-01    0.102E+00
DAV:   6    -0.118314436066E+04    0.30047E-02   -0.33212E-02  3112   0.603E-01    0.436E-01
DAV:   7    -0.118314382234E+04    0.53832E-03   -0.13315E-02  3672   0.436E-01    0.310E-01
DAV:   8    -0.118314397139E+04   -0.14905E-03   -0.13052E-03  3512   0.962E-02    0.313E-01
DAV:   9    -0.118314402997E+04   -0.58574E-04   -0.17354E-04  3128   0.447E-02    0.321E-01
DAV:  10    -0.118314374612E+04    0.28384E-03   -0.26051E-04  3088   0.789E-02    0.286E-01
DAV:  11    -0.118314367020E+04    0.75927E-04   -0.52062E-03  3400   0.307E-01    0.429E-01
DAV:  12    -0.118314330662E+04    0.36357E-03   -0.12490E-03  3472   0.150E-01    0.489E-01
DAV:  13    -0.118314336177E+04   -0.55146E-04   -0.53523E-04  3256   0.639E-02    0.507E-01
DAV:  14    -0.118314360356E+04   -0.24179E-03   -0.13420E-04  2784   0.460E-02    0.534E-01
DAV:  15    -0.118314376427E+04   -0.16072E-03   -0.85864E-05  2536   0.548E-02    0.549E-01
DAV:  16    -0.118314390950E+04   -0.14522E-03   -0.12733E-04  2752   0.345E-02    0.554E-01
DAV:  17    -0.118314389415E+04    0.15350E-04   -0.21900E-05  1936   0.191E-02
   1 F= -.11831439E+04 E0= -.11831439E+04  d E =-.964716E-43

  FREE ENERGIE OF THE ION-ELECTRON SYSTEM (eV)
  ---------------------------------------------------
  free  energy   TOTEN  =     -1183.14389415 eV

  energy  without entropy=    -1183.14389415  energy(sigma->0) =    -1183.14389415

 POSITION                                       TOTAL-FORCE (eV/Angst)
 -----------------------------------------------------------------------------------
      2.25083      7.15819      7.85036         0.006106      0.008937     -0.002182
      3.77251      3.81391      8.74004         0.032057     -0.009784     -0.007495
      4.73342      3.26681     10.86172        -0.009248      0.036685      0.010531
     -0.96003      8.17478     11.79924        -0.001437     -0.021431     -0.018387
      2.50554      2.53214     12.01691        -0.021199      0.010576      0.013010
      2.63480      7.40128     12.92628         0.004578     -0.028466     -0.003605
      3.56188      7.10885     15.11860        -0.015218      0.034211     -0.013837
     -0.57026      3.64283     16.01071         0.005539     -0.013176      0.018781
      1.32541      6.33504     16.26180        -0.005539      0.013176     -0.018781
      3.03267      2.86902     17.15391         0.015218     -0.034211      0.013837
      3.95974      2.57659     19.34623        -0.004578      0.028466      0.003605
      4.08901      7.44574     20.25561         0.021199     -0.010576     -0.013010
      1.71518      1.80310     20.47328         0.001437      0.021431      0.018387
      1.86112      6.71106     21.41079         0.009248     -0.036685     -0.010531
      2.82203      6.16396     23.53247        -0.032057      0.009784      0.007495
      4.34371      2.81968     24.42215        -0.006106     -0.008937      0.002182
      3.01543      5.50339      8.50455         0.025956      0.000121      0.014554
      5.14506      0.01232      8.63015        -0.008162     -0.008116      0.027727
      0.67304      8.08058      8.55029        -0.010306     -0.029459      0.041824
     -0.29473      4.25807      9.43765        -0.001706     -0.001947      0.014778
      2.94197      2.57056     10.03587        -0.001325     -0.001297      0.005721
      0.48436      6.95801     11.07325        -0.003820     -0.014107      0.018541
      3.49235      6.87980     11.15319        -0.001581     -0.007143      0.018620
     -0.16061      1.49641     11.12553        -0.004082      0.004711      0.030201
      3.31003      0.87745     12.67044         0.007424     -0.003684      0.022593
      3.89764      3.79502     12.67356        -0.002822     -0.004826      0.027081
      1.03198      3.72246     12.77140         0.010042     -0.003939      0.023199
     -1.42759      8.14123     13.72163         0.003708      0.034868      0.048046
      1.78562      6.36750     14.32499         0.010919     -0.001657      0.031270
      0.90375      2.44836     15.27320         0.000682      0.009992      0.010267
      3.87374      2.36291     15.36137         0.001157      0.000813     -0.007568
      4.47024      5.29470     15.36315        -0.014787     -0.018416      0.036470
      2.12431      4.68318     16.90936         0.014787      0.018416     -0.036470
      2.72080      7.61497     16.91114        -0.001157     -0.000813      0.007568
     -0.14860      7.52951     16.99931        -0.000682     -0.009992     -0.010267
      4.80893      3.61038     17.94753        -0.010919      0.001657     -0.031270
      2.18273      1.83664     18.55089        -0.003708     -0.034868     -0.048046
     -0.27684      6.25542     19.50111        -0.010042      0.003939     -0.023199
      2.69690      6.18286     19.59895         0.002822      0.004826     -0.027081
      4.85732      0.76165     19.60208        -0.007424      0.003684     -0.022593
      2.48857      0.14269     21.14699         0.004082     -0.004711     -0.030201
      3.10219      3.09808     21.11932         0.001581      0.007143     -0.018620
      0.27078      3.01986     21.19926         0.003820      0.014107     -0.018541
      3.65257      7.40732     22.23664         0.001325      0.001297     -0.005721
      1.04987      5.71981     22.83486         0.001706      0.001947     -0.014778
      0.08211      1.89729     23.72222         0.010306      0.029459     -0.041824
      3.02229      1.62678     23.64236         0.008162      0.008116     -0.027727
      3.57911      4.47449     23.76796        -0.025956     -0.000121     -0.014554
      0.80157      1.93608      8.90788        -0.004561     -0.001298     -0.026354
      1.95558      4.91677     10.71324        -0.002512     -0.010082     -0.041012
     -0.45215      5.79163     13.09374         0.003552      0.000347     -0.018077
      2.37683      0.37049     14.96354         0.008852     -0.009451     -0.034755
     -0.04888      1.26861     17.30897        -0.008852      0.009451      0.034755
      1.20730      4.18625     19.17878        -0.003552     -0.000347      0.018077
      4.63896      5.06110     21.55927         0.002512      0.010082      0.041012
     -0.04643      8.04179     23.36463         0.004561      0.001298      0.026354
     -0.93702      6.53235      9.24612        -0.044789     -0.018749     -0.132163
      3.65040      0.31533     10.36725         0.006290     -0.026087     -0.083939
      5.30504      2.02521     13.43449         0.017955      0.044899     -0.106033
      2.46520      4.14475     14.61212        -0.015387     -0.023257     -0.097002
      4.12935      5.83313     17.66039         0.015387      0.023257      0.097002
      1.28950      7.95267     18.83802        -0.017955     -0.044899      0.106033
      4.51696      1.32377     21.90527        -0.006290      0.026087      0.083939
      1.69216      3.44552     23.02639         0.044789      0.018749      0.132163
 -----------------------------------------------------------------------------------
    total drift:                               -0.000024     -0.000013      0.000101
```

The slab's point 3:

```
       N       E                     dE             d eps       ncg     rms          rms(c)
DAV:   1    -0.118293489924E+04   -0.11829E+04   -0.55312E+01  2432   0.221E+01    0.183E+00
DAV:   2    -0.118314039652E+04   -0.20550E+00   -0.18904E+00  3296   0.482E+00    0.103E+00
DAV:   3    -0.118314403983E+04   -0.36433E-02   -0.61862E-02  3512   0.920E-01    0.826E-01
DAV:   4    -0.118314227309E+04    0.17667E-02   -0.83811E-03  3624   0.272E-01    0.549E-01
DAV:   5    -0.118314193441E+04    0.33868E-03   -0.50499E-03  3144   0.205E-01    0.240E-01
DAV:   6    -0.118314232866E+04   -0.39425E-03   -0.20511E-03  3320   0.130E-01    0.104E-01
DAV:   7    -0.118314235707E+04   -0.28413E-04   -0.60052E-04  3512   0.625E-02    0.815E-02
DAV:   8    -0.118314237764E+04   -0.20571E-04   -0.13697E-04  2808   0.568E-02    0.667E-02
DAV:   9    -0.118314239720E+04   -0.19560E-04   -0.13870E-04  3056   0.525E-02    0.218E-02
DAV:  10    -0.118314239318E+04    0.40219E-05   -0.37794E-05  2128   0.212E-02
   1 F= -.11831424E+04 E0= -.11831424E+04  d E =-.211120E-41

  FREE ENERGIE OF THE ION-ELECTRON SYSTEM (eV)
  ---------------------------------------------------
  free  energy   TOTEN  =     -1183.14239318 eV

  energy  without entropy=    -1183.14239318  energy(sigma->0) =    -1183.14239318
```

For each point the relaxation's driver returned the following. Its force is the largest on a free atom, after the crystal's are taken off.

| Point | Energy (eV) | Work added back (eV) | Largest force (eV/Å) | Surface energy (J/m²) | Expected further fall (J/m²) | Electronic cycles |
| --- | --- | --- | --- | --- | --- | --- |
| 1 | −1183.1055 | −0.0046 | 0.329 | 0.9385 | 0.0078 | 19 |
| 2 | −1183.1439 | −0.0073 | 0.134 | 0.9318 | 0.0008 | 17 |
| 3 | −1183.1424 | −0.0076 | 0.071 | 0.9320 | 0.0005 | 10 |

At the lowest point, γ = (E_slab + W − N e_crystal)/2A = (−1183.1439 + (−0.0073) − 64 × (−18.57523))/(2 × 48.69) = 0.05816 eV/Å², or 0.932 J/m². The later steps didn't lower it. PET-MAD gave 0.953. The largest force on a held atom is 0.12 eV/Å. The relaxation ends here, since a further step is expected to gain under 0.004 J/m².

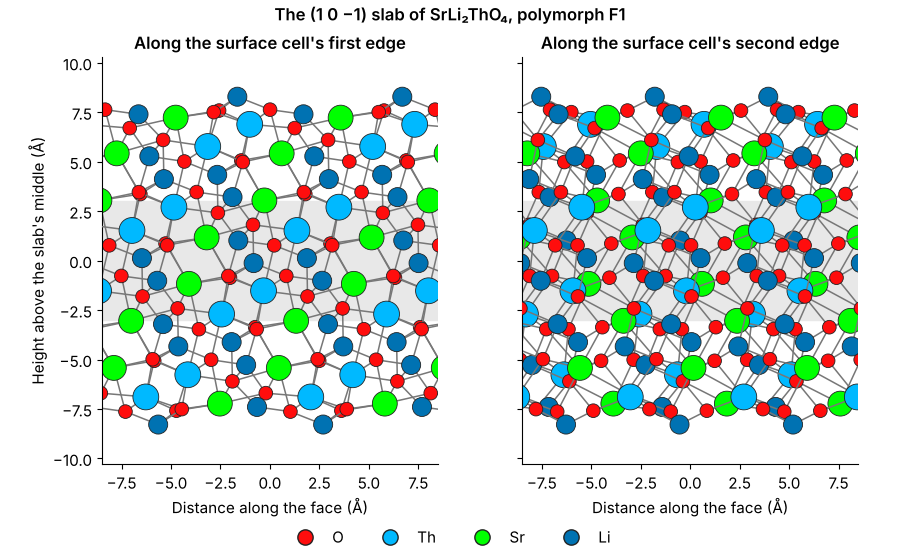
The (1 0 −1) slab at its lowest point in DFT, seen edge on from two directions, with vacuum above and below. The grey band spans the atoms that were held where the crystal has them.

To test the thickness, the same cut is relaxed in PET-MAD with more repeats and a deeper skin of free atoms, in the cut's own symmetry. It returned:

| Atoms | Thickness (Å) | Energy (eV) | Crystal's energy per atom (eV) | γ (J/m²) |
| --- | --- | --- | --- | --- |
| 64 | 16.65 | −482.0774 | −7.622990 | 0.9532 |
| 80 | 20.88 | −604.0534 | −7.622990 | 0.9519 |
| 96 | 25.10 | −726.0289 | −7.622990 | 0.9506 |

Once relaxed it has Li outermost. The atom that moved most is Li 15, by 0.23 Å. The atoms are numbered in the order of VASP's output. In the table x and y lie in the face and z is the height above the slab's middle, all in Å. The move is from the atom's place in the crystal, and a positive outward move is away from the middle. Neighbours are counted out to the bonds' cutoffs.

| Atom | x | y | z | Move | Outward | Neighbours in the crystal, as cut and relaxed |
| --- | --- | --- | --- | --- | --- | --- |
| Li 1 | 2.251 | 7.158 | −8.286 | 0.182 | −0.040 | 4, 3, 3 |
| Li 2 | 3.773 | 3.814 | −7.396 | 0.228 | −0.038 | 4, 3, 3 |
| Li 3 | 4.733 | 3.267 | −5.275 | 0.046 | +0.031 | 4, 4, 4 |
| Li 4 | −0.960 | 8.175 | −4.337 | 0.016 | −0.014 | 4, 4, 4 |
| Li 5 | 2.506 | 2.532 | −4.119 | 0.020 | +0.019 | 4, 4, 4 |
| Li 6 | 2.635 | 7.401 | −3.210 | 0.002 | +0.002 | 4, 4, 4 |
| Li 7 | 3.562 | 7.109 | −1.018 | held |  | 4, 4, 4 |
| Li 8 | −0.570 | 3.643 | −0.126 | held |  | 4, 4, 4 |
| Li 9 | 1.325 | 6.335 | 0.126 | held |  | 4, 4, 4 |
| Li 10 | 3.033 | 2.869 | 1.018 | held |  | 4, 4, 4 |
| Li 11 | 3.960 | 2.577 | 3.210 | 0.002 | +0.002 | 4, 4, 4 |
| Li 12 | 4.089 | 7.446 | 4.119 | 0.020 | +0.019 | 4, 4, 4 |
| Li 13 | 1.715 | 1.803 | 4.337 | 0.016 | −0.014 | 4, 4, 4 |
| Li 14 | 1.861 | 6.711 | 5.275 | 0.046 | +0.031 | 4, 4, 4 |
| Li 15 | 2.822 | 6.164 | 7.396 | 0.228 | −0.038 | 4, 3, 3 |
| Li 16 | 4.344 | 2.820 | 8.286 | 0.182 | −0.040 | 4, 3, 3 |
| O 17 | 3.015 | 5.503 | −7.632 | 0.156 | −0.047 | 5, 4, 4 |
| O 18 | 3.572 | 8.351 | −7.506 | 0.186 | −0.171 | 6, 4, 4 |
| O 19 | 0.673 | 8.081 | −7.586 | 0.177 | −0.003 | 5, 4, 4 |
| O 20 | −0.295 | 4.258 | −6.699 | 0.104 | +0.058 | 6, 5, 5 |
| O 21 | 2.942 | 2.571 | −6.100 | 0.067 | +0.063 | 6, 6, 6 |
| O 22 | 0.484 | 6.958 | −5.063 | 0.040 | −0.026 | 5, 5, 5 |
| O 23 | 3.492 | 6.880 | −4.983 | 0.027 | −0.018 | 6, 6, 6 |
| O 24 | −0.161 | 1.496 | −5.011 | 0.036 | +0.012 | 5, 5, 5 |
| O 25 | 3.310 | 0.877 | −3.466 | 0.017 | +0.013 | 5, 5, 5 |
| O 26 | 3.898 | 3.795 | −3.463 | 0.017 | +0.012 | 6, 6, 6 |
| O 27 | 1.032 | 3.722 | −3.365 | 0.005 | +0.002 | 5, 5, 5 |
| O 28 | −1.428 | 8.141 | −2.415 | held |  | 6, 6, 6 |
| O 29 | 1.786 | 6.367 | −1.811 | held |  | 6, 6, 6 |
| O 30 | 0.904 | 2.448 | −0.863 | held |  | 5, 5, 5 |
| O 31 | 3.874 | 2.363 | −0.775 | held |  | 6, 6, 6 |
| O 32 | 4.470 | 5.295 | −0.773 | held |  | 5, 5, 5 |
| O 33 | 2.124 | 4.683 | 0.773 | held |  | 5, 5, 5 |
| O 34 | 2.721 | 7.615 | 0.775 | held |  | 6, 6, 6 |
| O 35 | −0.149 | 7.530 | 0.863 | held |  | 5, 5, 5 |
| O 36 | 4.809 | 3.610 | 1.811 | held |  | 6, 6, 6 |
| O 37 | 2.183 | 1.837 | 2.415 | held |  | 6, 6, 6 |
| O 38 | −0.277 | 6.255 | 3.365 | 0.005 | +0.002 | 5, 5, 5 |
| O 39 | 2.697 | 6.183 | 3.463 | 0.017 | +0.012 | 6, 6, 6 |
| O 40 | 4.857 | 0.762 | 3.466 | 0.017 | +0.013 | 5, 5, 5 |
| O 41 | 2.489 | 0.143 | 5.011 | 0.036 | +0.012 | 5, 5, 5 |
| O 42 | 3.102 | 3.098 | 4.983 | 0.028 | −0.018 | 6, 6, 6 |
| O 43 | 0.271 | 3.020 | 5.063 | 0.040 | −0.026 | 5, 5, 5 |
| O 44 | 3.653 | 7.407 | 6.100 | 0.067 | +0.063 | 6, 6, 6 |
| O 45 | 1.050 | 5.720 | 6.699 | 0.104 | +0.058 | 6, 5, 5 |
| O 46 | 0.082 | 1.897 | 7.586 | 0.177 | −0.003 | 5, 4, 4 |
| O 47 | 3.022 | 1.627 | 7.506 | 0.186 | −0.171 | 6, 4, 4 |
| O 48 | 3.579 | 4.474 | 7.632 | 0.156 | −0.047 | 5, 4, 4 |
| Sr 49 | 0.802 | 1.936 | −7.228 | 0.104 | −0.051 | 7, 5, 5 |
| Sr 50 | 1.956 | 4.917 | −5.423 | 0.038 | +0.024 | 7, 7, 7 |
| Sr 51 | −0.452 | 5.792 | −3.043 | 0.015 | −0.011 | 7, 7, 7 |
| Sr 52 | 2.377 | 0.370 | −1.173 | held |  | 7, 7, 7 |
| Sr 53 | −0.049 | 1.269 | 1.173 | held |  | 7, 7, 7 |
| Sr 54 | 1.207 | 4.186 | 3.043 | 0.015 | −0.011 | 7, 7, 7 |
| Sr 55 | 4.639 | 5.061 | 5.423 | 0.038 | +0.024 | 7, 7, 7 |
| Sr 56 | −0.046 | 8.042 | 7.228 | 0.104 | −0.051 | 7, 5, 5 |
| Th 57 | −0.937 | 6.532 | −6.890 | 0.045 | −0.038 | 7, 6, 6 |
| Th 58 | 3.650 | 0.315 | −5.769 | 0.030 | +0.019 | 7, 7, 7 |
| Th 59 | 5.305 | 2.025 | −2.702 | held |  | 7, 7, 7 |
| Th 60 | 2.465 | 4.145 | −1.524 | held |  | 7, 7, 7 |
| Th 61 | 4.129 | 5.833 | 1.524 | held |  | 7, 7, 7 |
| Th 62 | 1.290 | 7.953 | 2.702 | held |  | 7, 7, 7 |
| Th 63 | 4.517 | 1.324 | 5.769 | 0.030 | +0.019 | 7, 7, 7 |
| Th 64 | 1.692 | 3.446 | 6.890 | 0.045 | −0.038 | 7, 6, 6 |

These are the cut slab's bonds that have an atom within 2 Å of the outermost ones, with the same pairs of atoms after relaxing.

| Bond | Count | Mean and range as cut (Å) | Relaxed (Å) |
| --- | --- | --- | --- |
| Li–O | 14 | 1.997 (1.93 to 2.08) | 1.936 (1.87 to 1.98) |
| Sr–O | 14 | 2.566 (2.51 to 2.62) | 2.553 (2.45 to 2.67) |
| Th–O | 16 | 2.394 (2.34 to 2.43) | 2.344 (2.27 to 2.40) |

The surface stress f is the face's pull on the crystal along it. VASP printed these stresses for the slab's lowest point and then for the crystal, where a negative one is tension. x and y are those of the coordinates above, in which the surface cell's edges are (5.839, 0.000) and (−1.573, 8.339) Å.

```
  Direction    XX          YY          ZZ          XY          YZ          ZX
  in kB      -1.78326   -11.00125    -0.97204     0.48243     0.04282    -0.16619

  Direction    XX          YY          ZZ          XY          YZ          ZX
  in kB      -0.99888    -1.44831    -1.52745    -0.12917    -0.40472    -0.16507
```

With the slab's cell of 1571.5 Å³, and the 823.1 Å³ that its atoms fill in the crystal, f = −0.01 (σ_slab V_slab − σ_crystal V_crystal)/2A in N/m. So f_xx = −0.01 × (−1.783 × 1571.5 − (−0.999) × 823.1)/(2 × 48.69) = 0.20 N/m, and likewise f_yy = 1.65 and f_xy = −0.09. Its principal values are 0.20 and 1.66 N/m. A positive value means that the face would shrink, and each is the mean of the slab's two sides.

At point 1, one step from the lowest, the slab's stress was:

```
  Direction    XX          YY          ZZ          XY          YZ          ZX
  in kB      -0.59622    -9.04614     2.75771     1.77287     1.47929     0.16383
```

That step changes a principal value by at most 0.26 N/m.

The error bar of this face's principal stresses, in N/m, is 0.257 for the last step and 0.004 for the mesh, as tested on (1 −1 0), which combine as √(0.257² + 0.004²) = 0.257. It leaves out the thickness and the held atoms.

#### The (120) face

The slab has 80 atoms in 5 repeats of the crystal, and as cut is 10.4 Å thick between its outermost atoms, with 15.6 Å of vacuum. Its surface cell is 6.208 by 14.019 Å at 88.7°, with an area of 87.01 Å², and its k-mesh is 2×1×1. The cut breaks 6 Th–O bonds, 4 Li–O bonds and 6 Sr–O bonds in each surface cell. For speed the projectors are applied in real space, here and in the crystal's run. A symmetry turns one side into the other, so the slab has no dipole. The 24 atoms nearest the middle are held.

The crystal itself is calculated first, in a cell with the same surface vectors and a 2×1×6 mesh, so that errors of the mesh cancel. VASP printed:

```
  FREE ENERGIE OF THE ION-ELECTRON SYSTEM (eV)
  ---------------------------------------------------
  free  energy   TOTEN  =      -297.20222284 eV

  energy  without entropy=     -297.20222284  energy(sigma->0) =     -297.20222284

 POSITION                                       TOTAL-FORCE (eV/Angst)
 -----------------------------------------------------------------------------------
      2.21173      2.98416      0.74075         0.025917      0.011793      0.004872
      3.95218      7.62665      1.62419        -0.025917     -0.011793     -0.004872
      0.98966      9.89372      1.40434         0.007799      0.021325      0.011382
      5.50324     14.73188      0.96060        -0.007799     -0.021325     -0.011382
      1.45365     11.83816      1.02058         0.004078      0.000986     -0.000747
      4.74915      5.76034      1.38235         0.001335     -0.002023      0.000629
      4.19066     16.18204      1.33243         0.001494     -0.001234      0.002861
      0.99220     15.66607      0.78066         0.001420     -0.001209      0.001243
      5.50070      8.95953      1.58429        -0.001420      0.001209     -0.001243
      2.30224      8.44356      1.03251        -0.001494      0.001234     -0.002861
      1.41476      4.85046      0.98259        -0.001335      0.002023     -0.000629
      5.03925     12.78745      1.34437        -0.004078     -0.000986      0.000747
      2.85351     13.98211      0.85545         0.005581      0.001931      0.003289
      3.63938     10.64349      1.50949        -0.005581     -0.001931     -0.003289
      0.44119      7.05537      0.72548        -0.005113      0.003670      0.005571
      6.05171     17.57024      1.63946         0.005113     -0.003670     -0.005571
 -----------------------------------------------------------------------------------
    total drift:                                0.000154     -0.000175     -0.000002
```

Its 16 atoms have −297.2022 eV, or −18.57514 eV each, and its largest force is 0.029 eV/Å. Those leftover forces are taken off the slab's, and the work that they do is added back to its energy, so that only the face moves the atoms.

The slab's point 1:

```
       N       E                     dE             d eps       ncg     rms          rms(c)
DAV:   1    -0.147499874358E+04   -0.14750E+04   -0.21900E+01  1952   0.147E+01    0.324E+01
DAV:   2    -0.147492316893E+04    0.75575E-01   -0.24296E+00  2264   0.438E+00    0.246E+01
DAV:   3    -0.147476593190E+04    0.15724E+00   -0.36056E+00  2328   0.447E+00    0.663E+00
DAV:   4    -0.147475638230E+04    0.95496E-02   -0.52786E-01  2272   0.149E+00    0.693E+00
DAV:   5    -0.147466223499E+04    0.94147E-01   -0.19373E-01  2392   0.122E+00    0.391E+00
DAV:   6    -0.147463766947E+04    0.24566E-01   -0.14454E-01  2240   0.878E-01    0.985E-01
DAV:   7    -0.147463890879E+04   -0.12393E-02   -0.12389E-02  2240   0.250E-01    0.284E-01
DAV:   8    -0.147463915385E+04   -0.24505E-03   -0.31788E-03  2360   0.124E-01    0.310E-01
DAV:   9    -0.147463911647E+04    0.37378E-04   -0.60074E-04  2120   0.707E-02    0.214E-01
DAV:  10    -0.147463911161E+04    0.48573E-05   -0.11923E-04  1568   0.320E-02
   1 F= -.14746391E+04 E0= -.14746391E+04  d E =-.207311E-37

  FREE ENERGIE OF THE ION-ELECTRON SYSTEM (eV)
  ---------------------------------------------------
  free  energy   TOTEN  =     -1474.63911161 eV

  energy  without entropy=    -1474.63911161  energy(sigma->0) =    -1474.63911161

 POSITION                                       TOTAL-FORCE (eV/Angst)
 -----------------------------------------------------------------------------------
      2.26565      3.00756      7.95741        -0.034508      0.023805      0.093565
      5.27984      0.66149      8.14642        -0.066592      0.003871      0.055183
      1.11235      9.90971      8.55599        -0.006532      0.054302     -0.015802
      4.00895      7.56310      8.69432         0.055790     -0.028549      0.038968
      2.26451      8.32252     10.26331         0.027781      0.035234      0.070088
      5.20090      6.00974     10.41006        -0.029888     -0.002958      0.076979
      0.62183      1.18379     10.85525         0.013425      0.012627      0.051127
      3.92992     12.93205     11.07365         0.012101     -0.004230     -0.208913
      2.16721     13.59496     12.55516        -0.075881      0.033241     -0.229136
      5.12973     11.32788     12.77501         0.064213     -0.043874     -0.132693
      0.61615      6.48972     13.21875        -0.064213      0.043874      0.132693
      3.57867      4.22264     13.43860         0.075881     -0.033241      0.229136
      1.81596      4.88555     14.92010        -0.012101      0.004230      0.208913
      4.79506      2.61901     15.13851        -0.013425     -0.012627     -0.051127
      0.54498     11.80786     15.58370         0.029888      0.002958     -0.076979
      3.48137      9.49508     15.73045        -0.027781     -0.035234     -0.070088
      1.73693     10.25450     17.29943        -0.055790      0.028549     -0.038968
      4.63353      7.90789     17.43777         0.006532     -0.054302      0.015802
      0.13705      3.14131     17.84734         0.066592     -0.003871     -0.055183
      3.15124      0.79523     18.03635         0.034508     -0.023805     -0.093565
      0.65218      1.75229      8.00737         0.095395     -0.033268     -0.188896
      1.43340      4.85680      8.14831         0.019705     -0.052693     -0.206070
      1.71290     11.81174      8.32281         0.109172     -0.042308     -0.277909
      2.34588      8.37667      8.28450         0.079040      0.045286     -0.042410
      3.89573      2.14270      8.46065         0.013836      0.014954     -0.078437
      4.98633     12.88931      8.50801        -0.115023      0.015794     -0.163793
      4.96256      5.82826      8.42984         0.026402      0.057220     -0.113067
      5.59233      8.82966      8.59556        -0.057699     -0.092202     -0.193992
      0.71391      6.92483     10.25587         0.053463     -0.040807     -0.260611
      1.32057     10.10423     10.51335         0.085400      0.012559     -0.127296
      1.09464      3.17056     10.49277         0.003919     -0.028774     -0.201771
      2.27040     13.81202     10.52531         0.008981      0.001554     -0.100317
      3.88835      7.42326     10.80812        -0.067686     -0.105323     -0.108342
      4.71182      4.07629     10.75844        -0.033666      0.026166     -0.179466
      4.70370     10.99424     10.79496        -0.023243      0.100491     -0.105995
      5.14945      0.25013     11.03375        -0.019887      0.176796      0.268530
      0.61869     12.26207     12.59506        -0.080199      0.079308      0.127878
      1.04125      1.44646     12.79700        -0.009725      0.053800      0.154963
      1.08014      8.43415     12.83498        -0.018761     -0.157561      0.042561
      1.92873      5.03956     12.84692         0.056776      0.081999      0.007319
      3.81715     12.77804     13.14684        -0.056776     -0.081999     -0.007319
      4.66574      9.38345     13.15877         0.018761      0.157561     -0.042561
      4.37564      2.35634     13.19676         0.009725     -0.053800     -0.154963
      5.12719      5.55553     13.39869         0.080199     -0.079308     -0.127878
      0.26744      3.55267     14.96001         0.019887     -0.176796     -0.268530
      1.04218      6.82336     15.19879         0.023243     -0.100491      0.105995
      1.03405     13.74131     15.23532         0.033666     -0.026166      0.179466
      1.85753     10.39434     15.18564         0.067686      0.105323      0.108342
      3.47548      4.00559     15.46844        -0.008981     -0.001554      0.100317
      4.32225      0.63223     15.50099        -0.003919      0.028774      0.201771
      4.42530      7.71337     15.48041        -0.085400     -0.012559      0.127296
      5.03197     10.89277     15.73789        -0.053463      0.040807      0.260611
      6.36198      8.98794     17.39820         0.057699      0.092202      0.193992
      0.78332     11.98934     17.56392        -0.026402     -0.057220      0.113067
      0.75955      4.92830     17.48575         0.115023     -0.015794      0.163793
      1.52116      1.66009     17.53311        -0.013836     -0.014954      0.078437
      3.40000      9.44093     17.70926        -0.079040     -0.045286      0.042410
      4.03298      6.00586     17.67095        -0.109172      0.042308      0.277909
      4.31248     12.96080     17.84545        -0.019705      0.052693      0.206070
      4.76471      2.05051     17.98639        -0.095395      0.033268      0.188896
      2.77345     14.01124      8.10245         0.025360     -0.022674      0.133475
      3.83656     10.70072      8.47543         0.045643      0.034757      0.156585
      2.54606      5.24548     10.38256         0.039859     -0.021365      0.131116
      3.28814      1.93409     10.95896         0.044011     -0.207043      0.249655
      2.48000     10.57811     12.66986        -0.200815      0.068912     -0.186696
      3.26587      7.23949     13.32390         0.200815     -0.068912      0.186696
      2.12875      1.86871     15.03480        -0.044011      0.207043     -0.249655
      3.19982     12.57213     15.61120        -0.039859      0.021365     -0.131116
      1.90932      7.11688     17.51832        -0.045643     -0.034757     -0.156585
      2.97243      3.80636     17.89131        -0.025360      0.022674     -0.133475
      0.64507      6.98868      7.99426        -0.260675      0.109706     -0.006076
      5.72451      3.53391      8.73189         0.084048     -0.055443      0.340724
      0.41827     12.36163     10.10276        -0.064533      0.018172      0.071699
      5.70046      8.86084     11.08892        -0.040560      0.188167      0.560271
      6.27611      3.65136     12.53989        -0.148014      0.026607      0.710360
      5.34921      0.15143     13.45387         0.148014     -0.026607     -0.710360
      6.25385      8.95677     14.90483         0.040560     -0.188167     -0.560271
      5.32761      5.45597     15.89100         0.064533     -0.018172     -0.071699
      5.90081      0.26888     17.26187        -0.084048      0.055443     -0.340724
      5.10080     10.82892     17.99950         0.260675     -0.109706      0.006076
 -----------------------------------------------------------------------------------
    total drift:                                0.000025      0.000010      0.000019
```

The slab's point 2:

```
       N       E                     dE             d eps       ncg     rms          rms(c)
DAV:   1    -0.147289072188E+04   -0.14729E+04   -0.46149E+02  1528   0.594E+01    0.521E+00
DAV:   2    -0.147476502319E+04   -0.18743E+01   -0.20955E+01  2016   0.178E+01    0.398E+00
DAV:   3    -0.147479832243E+04   -0.33299E-01   -0.69637E-01  2040   0.228E+00    0.349E+00
DAV:   4    -0.147475965955E+04    0.38663E-01   -0.10336E-01  2368   0.115E+00    0.238E+00
DAV:   5    -0.147473047525E+04    0.29184E-01   -0.11050E-01  2112   0.124E+00    0.114E+00
DAV:   6    -0.147472304074E+04    0.74345E-02   -0.61203E-02  2016   0.721E-01    0.616E-01
DAV:   7    -0.147472240280E+04    0.63794E-03   -0.21259E-02  2216   0.485E-01    0.533E-01
DAV:   8    -0.147472249808E+04   -0.95279E-04   -0.19139E-03  2296   0.115E-01    0.475E-01
DAV:   9    -0.147472225442E+04    0.24366E-03   -0.74988E-04  2256   0.102E-01    0.406E-01
DAV:  10    -0.147472090326E+04    0.13512E-02   -0.42500E-03  1960   0.183E-01    0.224E-01
DAV:  11    -0.147472060707E+04    0.29618E-03   -0.14045E-03  2288   0.129E-01    0.171E-01
DAV:  12    -0.147472060397E+04    0.31021E-05   -0.24779E-04  1856   0.353E-02    0.136E-01
DAV:  13    -0.147472078964E+04   -0.18568E-03   -0.23168E-05  1152   0.415E-02    0.129E-01
DAV:  14    -0.147472144392E+04   -0.65428E-03   -0.10688E-03  2024   0.139E-01    0.120E-01
DAV:  15    -0.147472145516E+04   -0.11239E-04   -0.49413E-04  2008   0.523E-02    0.847E-02
DAV:  16    -0.147472146972E+04   -0.14555E-04   -0.14239E-05  1248   0.156E-02
   1 F= -.14747215E+04 E0= -.14747215E+04  d E =-.637923E-30

  FREE ENERGIE OF THE ION-ELECTRON SYSTEM (eV)
  ---------------------------------------------------
  free  energy   TOTEN  =     -1474.72146972 eV

  energy  without entropy=    -1474.72146972  energy(sigma->0) =    -1474.72146972
```

The slab's point 3, which is its lowest:

```
       N       E                     dE             d eps       ncg     rms          rms(c)
DAV:   1    -0.147464381780E+04   -0.14746E+04   -0.24487E+01  1512   0.104E+01    0.956E-01
DAV:   2    -0.147472376736E+04   -0.79950E-01   -0.78593E-01  1976   0.211E+00    0.519E-01
DAV:   3    -0.147472606922E+04   -0.23019E-02   -0.24500E-02  2176   0.446E-01    0.427E-01
DAV:   4    -0.147472549132E+04    0.57790E-03   -0.19490E-03  2144   0.128E-01    0.304E-01
DAV:   5    -0.147472527538E+04    0.21594E-03   -0.35554E-03  1912   0.185E-01    0.969E-02
DAV:   6    -0.147472548707E+04   -0.21168E-03   -0.10674E-03  2096   0.904E-02    0.669E-02
DAV:   7    -0.147472551865E+04   -0.31583E-04   -0.14344E-04  1864   0.307E-02    0.544E-02
DAV:   8    -0.147472555300E+04   -0.34355E-04   -0.10566E-05  1176   0.196E-02    0.464E-02
DAV:   9    -0.147472570198E+04   -0.14897E-03   -0.11918E-04  1552   0.329E-02    0.314E-02
DAV:  10    -0.147472569666E+04    0.53150E-05   -0.19573E-05  1240   0.262E-02
   1 F= -.14747257E+04 E0= -.14747257E+04  d E =-.152036E-26

  FREE ENERGIE OF THE ION-ELECTRON SYSTEM (eV)
  ---------------------------------------------------
  free  energy   TOTEN  =     -1474.72569666 eV

  energy  without entropy=    -1474.72569666  energy(sigma->0) =    -1474.72569666

 POSITION                                       TOTAL-FORCE (eV/Angst)
 -----------------------------------------------------------------------------------
      2.26456      3.01972      7.93623         0.027851      0.003721     -0.017525
      5.26320      0.68284      8.09743        -0.012460     -0.006053      0.001733
      1.09380      9.91416      8.49995        -0.005417      0.027548     -0.001115
      4.00816      7.56799      8.67584        -0.033709     -0.015947     -0.011338
      2.25498      8.32519     10.21687         0.023707      0.016664      0.024391
      5.19632      6.01163     10.38039        -0.009390     -0.002311      0.017417
      0.62166      1.17543     10.86182         0.013533      0.017688      0.020189
      3.92992     12.93205     11.07365         0.007479      0.006966     -0.225208
      2.16721     13.59496     12.55516        -0.098135     -0.007422     -0.246285
      5.12973     11.32788     12.77501         0.096067      0.002296     -0.181455
      0.61615      6.48972     13.21875        -0.096067     -0.002296      0.181455
      3.57867      4.22264     13.43860         0.098135      0.007422      0.246285
      1.81596      4.88555     14.92010        -0.007479     -0.006966      0.225208
      4.79522      2.62737     15.13193        -0.013533     -0.017688     -0.020189
      0.54956     11.80597     15.61336         0.009390      0.002311     -0.017417
      3.49090      9.49241     15.77689        -0.023707     -0.016664     -0.024391
      1.73772     10.24961     17.31792         0.033709      0.015947      0.011338
      4.65208      7.90344     17.49381         0.005417     -0.027548      0.001115
      0.15369      3.11995     17.89633         0.012460      0.006053     -0.001733
      3.15233      0.78308     18.05753        -0.027851     -0.003721      0.017525
      0.65784      1.76393      7.93600         0.000816      0.007741     -0.001492
      1.42447      4.86191      8.09551        -0.002788     -0.000184      0.001150
      1.69813     11.81814      8.26610         0.002899     -0.000578      0.002234
      2.33615      8.38306      8.23976         0.000600     -0.000781     -0.002687
      3.90087      2.15141      8.44541         0.004746      0.001288      0.004405
      4.97201     12.90016      8.47791         0.001699      0.000931      0.004033
      4.95491      5.83297      8.38929         0.002745     -0.000666      0.000532
      5.56755      8.82940      8.55166        -0.002516      0.000898      0.000380
      0.70984      6.93526     10.20156         0.000919      0.000086      0.002463
      1.32270     10.10438     10.47904        -0.000989      0.001058     -0.001657
      1.09836      3.15839     10.46901         0.004639      0.002055     -0.000319
      2.26536     13.80777     10.50455        -0.002896     -0.000015     -0.000952
      3.88337      7.42327     10.78253         0.001859     -0.000039      0.000646
      4.71301      4.08644     10.74075        -0.003649      0.000174     -0.000270
      4.70645     11.00462     10.78339         0.001727     -0.003553      0.002147
      5.14945      0.25013     11.03375        -0.031348      0.146279      0.294397
      0.61869     12.26207     12.59506        -0.096923      0.087157      0.101646
      1.04125      1.44646     12.79700        -0.014655      0.040081      0.141388
      1.08014      8.43415     12.83498        -0.061530     -0.150767      0.041307
      1.92873      5.03956     12.84692         0.034073      0.075115     -0.032785
      3.81715     12.77804     13.14684        -0.034073     -0.075115      0.032785
      4.66574      9.38345     13.15877         0.061530      0.150767     -0.041307
      4.37564      2.35634     13.19676         0.014655     -0.040081     -0.141388
      5.12719      5.55553     13.39869         0.096923     -0.087157     -0.101646
      0.26744      3.55267     14.96001         0.031348     -0.146279     -0.294397
      1.03943      6.81298     15.21036        -0.001727      0.003553     -0.002147
      1.03287     13.73116     15.25301         0.003649     -0.000174      0.000270
      1.86251     10.39433     15.21123        -0.001859      0.000039     -0.000646
      3.48052      4.00983     15.48921         0.002896      0.000015      0.000952
      4.31853      0.64441     15.52475        -0.004639     -0.002055      0.000319
      4.42318      7.71322     15.51472         0.000989     -0.001058      0.001657
      5.03604     10.88234     15.79220        -0.000919     -0.000086     -0.002463
      6.38676      8.98820     17.44209         0.002516     -0.000898     -0.000380
      0.79096     11.98463     17.60447        -0.002745      0.000666     -0.000532
      0.77387      4.91745     17.51585        -0.001699     -0.000931     -0.004033
      1.51602      1.65139     17.54835        -0.004746     -0.001288     -0.004405
      3.40972      9.43454     17.75399        -0.000600      0.000781      0.002687
      4.04775      5.99946     17.72766        -0.002899      0.000578     -0.002234
      4.32141     12.95569     17.89825         0.002788      0.000184     -0.001150
      4.75905      2.03887     18.05776        -0.000816     -0.007741      0.001492
      2.44042      0.00622      8.08868         0.004127      0.004026      0.002255
      3.81484     10.70392      8.48573        -0.004631     -0.002373     -0.001844
      2.53945      5.25090     10.35899         0.006280      0.000136      0.006026
      3.28814      1.93409     10.95896         0.074915     -0.168565      0.097179
      2.48000     10.57811     12.66986        -0.270680      0.120291     -0.224314
      3.26587      7.23949     13.32390         0.270680     -0.120291      0.224314
      2.12875      1.86871     15.03480        -0.074915      0.168565     -0.097179
      3.20643     12.56670     15.63477        -0.006280     -0.000136     -0.006026
      1.93104      7.11368     17.50803         0.004631      0.002373      0.001844
      2.97647      3.79658     17.90508        -0.004127     -0.004026     -0.002255
      0.61663      7.00129      7.94156        -0.004580      0.004722      0.006639
      5.73858      3.53219      8.72481         0.007194     -0.010524     -0.003421
      0.40932     12.36557     10.06667        -0.004965      0.006700      0.014140
      5.70046      8.86084     11.08892         0.040794      0.166682      0.123555
      6.27611      3.65136     12.53989        -0.187586      0.145575      0.590186
      5.34921      0.15143     13.45387         0.187586     -0.145575     -0.590186
      6.25385      8.95677     14.90483        -0.040794     -0.166682     -0.123555
      5.33656      5.45203     15.92708         0.004965     -0.006700     -0.014140
      5.88674      0.27061     17.26895        -0.007194      0.010524      0.003421
      5.12925     10.81631     18.05220         0.004580     -0.004722     -0.006639
 -----------------------------------------------------------------------------------
    total drift:                                0.000096      0.000145      0.000272
```

For each point the relaxation's driver returned the following. Its force is the largest on a free atom, after the crystal's are taken off.

| Point | Energy (eV) | Work added back (eV) | Largest force (eV/Å) | Surface energy (J/m²) | Expected further fall (J/m²) | Electronic cycles |
| --- | --- | --- | --- | --- | --- | --- |
| 1 | −1474.6391 | 0.0102 | 0.359 | 1.0479 | 0.0082 | 10 |
| 2 | −1474.7215 | 0.0085 | 0.049 | 1.0402 | 0.0004 | 16 |
| 3 | −1474.7257 | 0.0088 | 0.034 | 1.0398 | 0.0001 | 10 |

At the lowest point, γ = (E_slab + W − N e_crystal)/2A = (−1474.7257 + (0.0088) − 80 × (−18.57514))/(2 × 87.01) = 0.06490 eV/Å², or 1.040 J/m². PET-MAD gave 1.018. The largest force on a held atom is 0.64 eV/Å. The relaxation ends here, since the forces on free atoms are under 0.04 eV/Å.

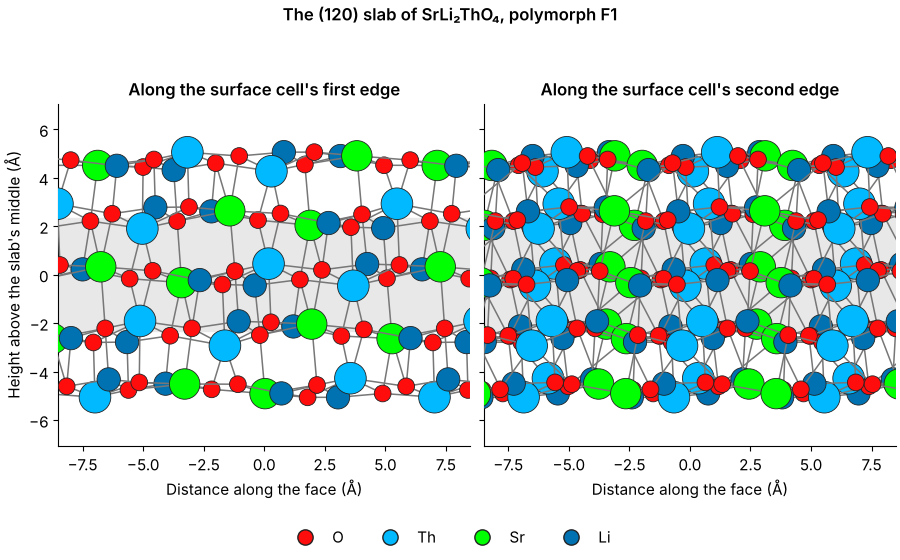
The (120) slab at its lowest point in DFT, seen edge on from two directions, with vacuum above and below. The grey band spans the atoms that were held where the crystal has them.

To test the thickness, the same cut is relaxed in PET-MAD with more repeats and a deeper skin of free atoms, in the cut's own symmetry. It returned:

| Atoms | Thickness (Å) | Energy (eV) | Crystal's energy per atom (eV) | γ (J/m²) |
| --- | --- | --- | --- | --- |
| 80 | 10.37 | −598.7140 | −7.622136 | 1.0180 |
| 96 | 12.74 | −720.7471 | −7.622136 | 1.0107 |

Once relaxed it has O, Li, Th and Sr outermost. The atom that moved most is O 23, by 0.29 Å. The atoms are numbered in the order of VASP's output. In the table x and y lie in the face and z is the height above the slab's middle, all in Å. The move is from the atom's place in the crystal, and a positive outward move is away from the middle. Neighbours are counted out to the bonds' cutoffs.

| Atom | x | y | z | Move | Outward | Neighbours in the crystal, as cut and relaxed |
| --- | --- | --- | --- | --- | --- | --- |
| Li 1 | 2.265 | 3.020 | −5.061 | 0.128 | −0.111 | 4, 3, 3 |
| Li 2 | 5.263 | 0.683 | −4.899 | 0.109 | −0.052 | 4, 3, 3 |
| Li 3 | 1.094 | 9.914 | −4.497 | 0.107 | −0.011 | 4, 4, 4 |
| Li 4 | 4.008 | 7.568 | −4.321 | 0.087 | +0.033 | 4, 4, 4 |
| Li 5 | 2.255 | 8.325 | −2.780 | 0.079 | −0.027 | 4, 4, 4 |
| Li 6 | 5.196 | 6.012 | −2.616 | 0.054 | +0.030 | 4, 4, 4 |
| Li 7 | 0.622 | 1.175 | −2.135 | 0.021 | −0.008 | 4, 4, 4 |
| Li 8 | 3.930 | 12.932 | −1.923 | held |  | 4, 4, 4 |
| Li 9 | 2.167 | 13.595 | −0.442 | held |  | 4, 4, 4 |
| Li 10 | 5.130 | 11.328 | −0.222 | held |  | 4, 4, 4 |
| Li 11 | 0.616 | 6.490 | 0.222 | held |  | 4, 4, 4 |
| Li 12 | 3.579 | 4.223 | 0.442 | held |  | 4, 4, 4 |
| Li 13 | 1.816 | 4.886 | 1.923 | held |  | 4, 4, 4 |
| Li 14 | 4.795 | 2.627 | 2.135 | 0.021 | −0.008 | 4, 4, 4 |
| Li 15 | 0.550 | 11.806 | 2.616 | 0.054 | +0.030 | 4, 4, 4 |
| Li 16 | 3.491 | 9.492 | 2.780 | 0.079 | −0.027 | 4, 4, 4 |
| Li 17 | 1.738 | 10.250 | 4.321 | 0.087 | +0.033 | 4, 4, 4 |
| Li 18 | 4.652 | 7.903 | 4.497 | 0.107 | −0.011 | 4, 4, 4 |
| Li 19 | 0.154 | 3.120 | 4.899 | 0.109 | −0.052 | 4, 3, 3 |
| Li 20 | 3.152 | 0.783 | 5.061 | 0.128 | −0.111 | 4, 3, 3 |
| O 21 | 0.658 | 1.764 | −5.061 | 0.133 | −0.071 | 5, 4, 4 |
| O 22 | 1.424 | 4.862 | −4.901 | 0.032 | −0.028 | 6, 4, 4 |
| O 23 | 1.698 | 11.818 | −4.731 | 0.293 | −0.161 | 5, 4, 4 |
| O 24 | 2.336 | 8.383 | −4.757 | 0.141 | −0.123 | 6, 5, 5 |
| O 25 | 3.901 | 2.151 | −4.551 | 0.051 | −0.028 | 6, 5, 5 |
| O 26 | 4.972 | 12.900 | −4.519 | 0.140 | −0.049 | 5, 4, 4 |
| O 27 | 4.955 | 5.833 | −4.608 | 0.232 | +0.078 | 6, 5, 5 |
| O 28 | 5.568 | 8.829 | −4.445 | 0.187 | +0.117 | 5, 5, 5 |
| O 29 | 0.710 | 6.935 | −2.795 | 0.078 | +0.029 | 5, 5, 5 |
| O 30 | 1.323 | 10.104 | −2.518 | 0.099 | −0.047 | 6, 6, 5 |
| O 31 | 1.098 | 3.158 | −2.528 | 0.030 | +0.001 | 5, 5, 5 |
| O 32 | 2.265 | 13.808 | −2.492 | 0.065 | −0.023 | 6, 6, 6 |
| O 33 | 3.883 | 7.423 | −2.214 | 0.066 | −0.001 | 6, 6, 6 |
| O 34 | 4.713 | 4.086 | −2.256 | 0.059 | +0.053 | 5, 5, 5 |
| O 35 | 4.706 | 11.005 | −2.213 | 0.081 | +0.048 | 6, 6, 6 |
| O 36 | 5.149 | 0.250 | −1.963 | held |  | 5, 5, 5 |
| O 37 | 0.619 | 12.262 | −0.402 | held |  | 5, 5, 5 |
| O 38 | 1.041 | 1.446 | −0.200 | held |  | 6, 6, 6 |
| O 39 | 1.080 | 8.434 | −0.162 | held |  | 5, 5, 5 |
| O 40 | 1.929 | 5.040 | −0.150 | held |  | 6, 6, 6 |
| O 41 | 3.817 | 12.778 | 0.150 | held |  | 6, 6, 6 |
| O 42 | 4.666 | 9.383 | 0.162 | held |  | 5, 5, 5 |
| O 43 | 4.376 | 2.356 | 0.200 | held |  | 6, 6, 6 |
| O 44 | 5.127 | 5.556 | 0.402 | held |  | 5, 5, 5 |
| O 45 | 0.267 | 3.553 | 1.963 | held |  | 5, 5, 5 |
| O 46 | 1.039 | 6.813 | 2.213 | 0.081 | +0.048 | 6, 6, 6 |
| O 47 | 1.033 | 13.731 | 2.256 | 0.059 | +0.053 | 5, 5, 5 |
| O 48 | 1.863 | 10.394 | 2.214 | 0.066 | −0.001 | 6, 6, 6 |
| O 49 | 3.481 | 4.010 | 2.492 | 0.065 | −0.023 | 6, 6, 6 |
| O 50 | 4.319 | 0.644 | 2.528 | 0.030 | +0.001 | 5, 5, 5 |
| O 51 | 4.423 | 7.713 | 2.518 | 0.099 | −0.047 | 6, 6, 5 |
| O 52 | 5.036 | 10.882 | 2.795 | 0.078 | +0.029 | 5, 5, 5 |
| O 53 | 0.178 | 8.988 | 4.445 | 0.187 | +0.117 | 5, 5, 5 |
| O 54 | 0.791 | 11.985 | 4.608 | 0.232 | +0.078 | 6, 5, 5 |
| O 55 | 0.774 | 4.917 | 4.519 | 0.140 | −0.049 | 5, 4, 4 |
| O 56 | 1.516 | 1.651 | 4.551 | 0.051 | −0.028 | 6, 5, 5 |
| O 57 | 3.410 | 9.435 | 4.757 | 0.141 | −0.123 | 6, 5, 5 |
| O 58 | 4.048 | 5.999 | 4.731 | 0.293 | −0.161 | 5, 4, 4 |
| O 59 | 4.321 | 12.956 | 4.901 | 0.032 | −0.028 | 6, 4, 4 |
| O 60 | 4.759 | 2.039 | 5.061 | 0.133 | −0.071 | 5, 4, 4 |
| Sr 61 | 2.769 | 14.021 | −4.908 | 0.175 | −0.149 | 7, 5, 5 |
| Sr 62 | 3.815 | 10.704 | −4.511 | 0.215 | +0.108 | 7, 6, 5 |
| Sr 63 | 2.539 | 5.251 | −2.638 | 0.069 | −0.054 | 7, 7, 7 |
| Sr 64 | 3.288 | 1.934 | −2.038 | held |  | 7, 7, 7 |
| Sr 65 | 2.480 | 10.578 | −0.327 | held |  | 7, 7, 7 |
| Sr 66 | 3.266 | 7.239 | 0.327 | held |  | 7, 7, 7 |
| Sr 67 | 2.129 | 1.869 | 2.038 | held |  | 7, 7, 7 |
| Sr 68 | 3.206 | 12.567 | 2.638 | 0.069 | −0.054 | 7, 7, 7 |
| Sr 69 | 1.931 | 7.114 | 4.511 | 0.215 | +0.108 | 7, 6, 5 |
| Sr 70 | 2.976 | 3.797 | 4.908 | 0.175 | −0.149 | 7, 5, 5 |
| Th 71 | 0.617 | 7.001 | −5.055 | 0.226 | −0.132 | 7, 5, 5 |
| Th 72 | 5.739 | 3.532 | −4.272 | 0.028 | −0.001 | 7, 6, 6 |
| Th 73 | 0.409 | 12.366 | −2.930 | 0.109 | +0.108 | 7, 7, 7 |
| Th 74 | 5.700 | 8.861 | −1.908 | held |  | 7, 7, 7 |
| Th 75 | 6.276 | 3.651 | −0.457 | held |  | 7, 7, 7 |
| Th 76 | 5.349 | 0.151 | 0.457 | held |  | 7, 7, 7 |
| Th 77 | 6.254 | 8.957 | 1.908 | held |  | 7, 7, 7 |
| Th 78 | 5.337 | 5.452 | 2.930 | 0.109 | +0.108 | 7, 7, 7 |
| Th 79 | 5.887 | 0.271 | 4.272 | 0.028 | −0.001 | 7, 6, 6 |
| Th 80 | 5.129 | 10.816 | 5.055 | 0.226 | −0.132 | 7, 5, 5 |

These are the cut slab's bonds that have an atom within 2 Å of the outermost ones, with the same pairs of atoms after relaxing.

| Bond | Count | Mean and range as cut (Å) | Relaxed (Å) |
| --- | --- | --- | --- |
| Li–O | 32 | 2.010 (1.93 to 2.08) | 1.999 (1.91 to 2.12) |
| Sr–O | 28 | 2.617 (2.51 to 2.94) | 2.630 (2.40 to 3.25) |
| Th–O | 28 | 2.392 (2.34 to 2.43) | 2.330 (2.23 to 2.54) |

No surface stress is taken from this slab, since a held atom is under more than 0.5 eV/Å or has lost a neighbour.

By Tersoff and Hamann's rule, an STM's current follows the density of the states between the Fermi level and the bias, at the tip. The tip is set to follow the density that those states have on average 2.5 Å above the outermost atom, or 8 times their largest near 5 Å if that is more. From VASP's partial densities the program returned:

| States | Window on the slab's zero (eV) | Levels in it | Density followed (e/Å³) | Lowest and highest tip (Å) | Corrugation (Å) |
| --- | --- | --- | --- | --- | --- |
| filled | −1.07 to −0.56 | 17 | 1.88e−04 | −0.02 and 2.87 | at least 2.89 |

The tip is kept between −2.0 and 5 Å. An image that rests on few levels depends on the k-mesh. A crystal with a gap would have to be doped, or be a thin film on a conductor, to be imaged.

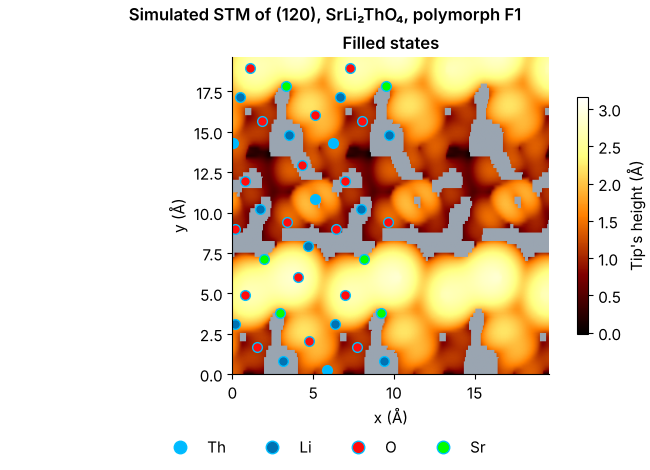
The (120) slab's upper side in a simulated constant-current STM, from its filled states within 0.5 eV of the gap. Heights are from the outermost atom, and the atoms within 1.2 Å of that are marked in the left half. In the grey areas the tip came within 1.5 Å of an atom, or within 0.15 Å of its lowest allowed height, before it reached that current, and gaps of under about 1 Å between such areas are grey too.

#### The (1 −1 0) face

The slab has 48 atoms in 3 repeats of the crystal, and as cut is 13.3 Å thick between its outermost atoms, with 15.6 Å of vacuum. Its surface cell is 6.208 by 7.356 Å at 86.9°, with an area of 45.60 Å², and its k-mesh is 2×2×1. The cut breaks 2 Li–O bonds, 2 Th–O bonds and 6 Sr–O bonds in each surface cell. For speed the projectors are applied in real space, here and in the crystal's run. A symmetry turns one side into the other, so the slab has no dipole. The 18 atoms nearest the middle are held.

The crystal itself is calculated first, in a cell with the same surface vectors and a 2×2×3 mesh, so that errors of the mesh cancel. VASP printed:

```
  FREE ENERGIE OF THE ION-ELECTRON SYSTEM (eV)
  ---------------------------------------------------
  free  energy   TOTEN  =      -297.20188314 eV

  energy  without entropy=     -297.20188314  energy(sigma->0) =     -297.20188314

 POSITION                                       TOTAL-FORCE (eV/Angst)
 -----------------------------------------------------------------------------------
      2.60750      4.71504      1.56163         0.016151     -0.003100      0.015268
      3.97444     -1.02755      1.30482        -0.016151      0.003100     -0.015268
      1.01192     -1.40205      3.55153         0.009826     -0.004732      0.014684
      5.54776      1.43185      3.82728        -0.009826      0.004732     -0.014684
      1.49817      2.12299      1.01666         0.001237     -0.000161      0.000938
      5.14492      3.37666      4.07709         0.002024      0.000585     -0.001615
      4.25744      4.35500      0.61939         0.000332     -0.003059     -0.001795
      1.05898      5.02153      0.26384         0.002168      0.000265     -0.001799
      5.52296     -1.33404      2.60260        -0.002168     -0.000265      0.001799
      2.32450     -0.66750      2.24705        -0.000332      0.003059      0.001795
      1.81053      3.99833      3.30172        -0.002024     -0.000585      0.001615
      5.08377      1.56450      1.84978        -0.001237      0.000161     -0.000938
      2.89804      1.72750      3.13029         0.005865     -0.003683      0.000367
      3.66164     -1.69771      4.24852        -0.005865      0.003683     -0.000367
      0.46345     -0.01159      0.98565        -0.005248     -0.005581      0.002018
      6.11849      3.69908      1.88079         0.005248      0.005581     -0.002018
 -----------------------------------------------------------------------------------
    total drift:                                0.000627      0.000191      0.000001
```

Its 16 atoms have −297.2019 eV, or −18.57512 eV each, and its largest force is 0.022 eV/Å. Those leftover forces are taken off the slab's, and the work that they do is added back to its energy, so that only the face moves the atoms.

The slab's point 1:

```
       N       E                     dE             d eps       ncg     rms          rms(c)
DAV:   1    -0.885644224025E+03   -0.88564E+03   -0.12920E+01  2328   0.146E+01    0.251E+01
DAV:   2    -0.885621184690E+03    0.23039E-01   -0.14862E+00  2752   0.441E+00    0.192E+01
DAV:   3    -0.885532389042E+03    0.88796E-01   -0.19917E+00  2880   0.425E+00    0.513E+00
DAV:   4    -0.885524886471E+03    0.75026E-02   -0.28322E-01  2728   0.143E+00    0.533E+00
DAV:   5    -0.885470397854E+03    0.54489E-01   -0.12299E-01  2904   0.124E+00    0.298E+00
DAV:   6    -0.885458071646E+03    0.12326E-01   -0.70427E-02  2712   0.769E-01    0.845E-01
DAV:   7    -0.885458596040E+03   -0.52439E-03   -0.59271E-03  2728   0.242E-01    0.285E-01
DAV:   8    -0.885458630133E+03   -0.34092E-04   -0.20694E-03  2888   0.131E-01    0.224E-01
DAV:   9    -0.885458597184E+03    0.32949E-04   -0.36019E-04  2704   0.684E-02    0.175E-01
DAV:  10    -0.885458575271E+03    0.21913E-04   -0.70624E-05  2040   0.315E-02    0.613E-02
DAV:  11    -0.885458570923E+03    0.43485E-05   -0.34127E-05  1576   0.328E-02
   1 F= -.88545857E+03 E0= -.88545857E+03  d E =-.664510E-26

  FREE ENERGIE OF THE ION-ELECTRON SYSTEM (eV)
  ---------------------------------------------------
  free  energy   TOTEN  =      -885.45857092 eV

  energy  without entropy=     -885.45857092  energy(sigma->0) =     -885.45857092

 POSITION                                       TOTAL-FORCE (eV/Angst)
 -----------------------------------------------------------------------------------
      5.36101      1.72964      7.95000         0.062551     -0.087273     -0.002315
      4.31198      2.79170      9.87112        -0.011093     -0.027391     -0.017582
      2.62928      1.15868      9.73832        -0.032725      0.025436      0.053226
      1.38543      2.28544     12.04662         0.103338     -0.054517      0.028357
      5.92127      5.11935     12.32237         0.006676      0.095887      0.053127
      4.72146      6.34745     14.31227         0.028974      0.045628     -0.050264
      2.95875      4.74484     14.56908        -0.028974     -0.045628      0.050264
      1.75894      5.97294     16.55898        -0.006676     -0.095887     -0.053127
      5.89901      1.46164     16.83473        -0.103338      0.054517     -0.028357
      4.65516      2.58840     19.14303         0.032725     -0.025436     -0.053226
      2.97246      0.95539     19.01022         0.011093      0.027391      0.017582
      1.92342      2.01745     20.93135        -0.062551      0.087273      0.002315
      5.12542      3.54512      8.24743        -0.158905     -0.019780     -0.321493
      0.94550      1.47625      8.81002         0.026901     -0.071470     -0.211877
      4.31761      0.57646      9.05892        -0.005911      0.032602     -0.030698
      1.93035      5.71508      9.49215         0.046936      0.034732     -0.198110
      5.46119      5.29324     10.38116         0.071332     -0.064471     -0.098705
      2.67914      3.02255     10.75486        -0.029268      0.050082     -0.034691
      5.88458      2.40688     11.13209         0.036812      0.039797     -0.141473
      1.77548      0.32614     11.81162        -0.005824      0.012249     -0.122489
      5.51843      7.06416     12.57218         0.059986      0.122739     -0.035619
      1.41023      5.05133     13.27129         0.010234     -0.008787      0.013266
      4.60869      4.38479     13.62684        -0.054270      0.041896      0.027102
      1.84942      2.15279     14.02412         0.014714     -0.009843     -0.016372
      5.43502      1.59430     14.85723        -0.014714      0.009843      0.016372
      3.07152      6.70749     15.25451         0.054270     -0.041896     -0.027102
      6.26998      6.04096     15.61005        -0.010234      0.008787     -0.013266
      2.16178      4.02813     16.30917        -0.059986     -0.122739      0.035619
      5.50896      3.42095     17.06973         0.005824     -0.012249      0.122489
      1.39986      1.34020     17.74926        -0.036812     -0.039797      0.141473
      4.60530      0.72454     18.12649         0.029268     -0.050082      0.034691
      2.21902      5.79904     18.50019        -0.071332      0.064471      0.098705
      5.74986      5.37720     19.38919        -0.046936     -0.034732      0.198110
      2.96683      3.17062     19.82243         0.005911     -0.032602      0.030698
      0.13051      2.27083     20.07132        -0.026901      0.071470      0.211877
      2.15902      0.20197     20.63391         0.158905      0.019780      0.321493
      4.02507      5.67587      8.36716         0.136634      0.140299      0.102172
      3.27339      5.42941     11.67141        -0.008362     -0.005715      0.077873
      4.03515      1.98979     12.74361        -0.116778     -0.142520      0.031086
      3.24928      1.75730     16.13774         0.116778      0.142520     -0.031086
      4.40682      5.66288     17.20994         0.008362      0.005715     -0.077873
      3.65514      5.41641     20.51419        -0.136634     -0.140299     -0.102172
      0.78074      3.66975      9.50805        -0.076451     -0.117522      0.456913
      6.15387      0.05718     10.35576        -0.015557      0.022507      0.178024
      0.81470      0.01821     13.99311        -0.161623      0.065602      0.031096
      0.26131      3.72888     14.88824         0.161623     -0.065602     -0.031096
      1.13057      3.68991     18.52559         0.015557     -0.022507     -0.178024
      0.29527      0.07733     19.37329         0.076451      0.117522     -0.456913
 -----------------------------------------------------------------------------------
    total drift:                               -0.000017     -0.000003      0.000081
```

The slab's point 2:

```
       N       E                     dE             d eps       ncg     rms          rms(c)
DAV:   1    -0.883629096451E+03   -0.88363E+03   -0.47353E+02  1824   0.634E+01    0.469E+00
DAV:   2    -0.885481579461E+03   -0.18525E+01   -0.19935E+01  2424   0.188E+01    0.324E+00
DAV:   3    -0.885557482362E+03   -0.75903E-01   -0.10124E+00  2568   0.277E+00    0.265E+00
DAV:   4    -0.885535204015E+03    0.22278E-01   -0.67815E-02  2624   0.107E+00    0.185E+00
DAV:   5    -0.885520304920E+03    0.14899E-01   -0.66505E-02  2448   0.103E+00    0.929E-01
DAV:   6    -0.885518622955E+03    0.16820E-02   -0.29960E-02  2488   0.611E-01    0.447E-01
DAV:   7    -0.885517985268E+03    0.63769E-03   -0.97280E-03  2720   0.438E-01    0.292E-01
DAV:   8    -0.885517877856E+03    0.10741E-03   -0.12652E-03  2584   0.136E-01    0.218E-01
DAV:   9    -0.885517696501E+03    0.18136E-03   -0.69776E-04  2584   0.126E-01    0.125E-01
DAV:  10    -0.885517582320E+03    0.11418E-03   -0.60088E-04  2448   0.982E-02    0.692E-02
DAV:  11    -0.885517680755E+03   -0.98435E-04   -0.35272E-04  2672   0.624E-02    0.484E-02
DAV:  12    -0.885517807519E+03   -0.12676E-03   -0.55843E-05  1824   0.333E-02    0.333E-02
DAV:  13    -0.885518037299E+03   -0.22978E-03   -0.11594E-04  2128   0.517E-02    0.184E-02
DAV:  14    -0.885518266279E+03   -0.22898E-03   -0.11219E-04  2120   0.374E-02    0.159E-02
DAV:  15    -0.885518439441E+03   -0.17316E-03   -0.38620E-05  1712   0.244E-02    0.122E-02
DAV:  16    -0.885518636684E+03   -0.19724E-03   -0.48814E-05  1840   0.266E-02    0.105E-02
DAV:  17    -0.885518844661E+03   -0.20798E-03   -0.47600E-05  1872   0.185E-02    0.855E-03
DAV:  18    -0.885518993126E+03   -0.14847E-03   -0.23663E-05  1648   0.199E-02    0.489E-03
DAV:  19    -0.885519045530E+03   -0.52404E-04   -0.16250E-05  1624   0.150E-02    0.550E-03
DAV:  20    -0.885519093885E+03   -0.48356E-04   -0.65950E-06  1464   0.121E-02    0.492E-03
DAV:  21    -0.885519214114E+03   -0.12023E-03   -0.46756E-05  1736   0.157E-02    0.456E-03
DAV:  22    -0.885519229350E+03   -0.15236E-04   -0.52398E-06  1552   0.108E-02    0.439E-03
DAV:  23    -0.885519235751E+03   -0.64011E-05   -0.30015E-06  1456   0.701E-03
   1 F= -.88551924E+03 E0= -.88551924E+03  d E =-.172927E-11

  FREE ENERGIE OF THE ION-ELECTRON SYSTEM (eV)
  ---------------------------------------------------
  free  energy   TOTEN  =      -885.51923575 eV

  energy  without entropy=     -885.51923575  energy(sigma->0) =     -885.51923575
```

The slab's point 3, which is its lowest:

```
       N       E                     dE             d eps       ncg     rms          rms(c)
DAV:   1    -0.885478650353E+03   -0.88548E+03   -0.12746E+01  1824   0.105E+01    0.857E-01
DAV:   2    -0.885521896599E+03   -0.43246E-01   -0.40484E-01  2304   0.208E+00    0.545E-01
DAV:   3    -0.885522814924E+03   -0.91832E-03   -0.14967E-02  2728   0.450E-01    0.461E-01
DAV:   4    -0.885522223065E+03    0.59186E-03   -0.16044E-03  2456   0.141E-01    0.296E-01
DAV:   5    -0.885521896381E+03    0.32668E-03   -0.20915E-03  2232   0.169E-01    0.735E-02
DAV:   6    -0.885521936064E+03   -0.39683E-04   -0.92935E-04  2680   0.103E-01    0.621E-02
DAV:   7    -0.885521943028E+03   -0.69636E-05   -0.11220E-04  2344   0.333E-02
   1 F= -.88552194E+03 E0= -.88552194E+03  d E =-.143953E-35

  FREE ENERGIE OF THE ION-ELECTRON SYSTEM (eV)
  ---------------------------------------------------
  free  energy   TOTEN  =      -885.52194303 eV

  energy  without entropy=     -885.52194303  energy(sigma->0) =     -885.52194303

 POSITION                                       TOTAL-FORCE (eV/Angst)
 -----------------------------------------------------------------------------------
      5.40050      1.70620      7.91800        -0.000124     -0.003071     -0.007263
      4.27873      2.70825      9.79216         0.005692      0.015765     -0.000323
      2.60656      1.14026      9.79461        -0.008246      0.009250      0.005122
      1.38543      2.28544     12.04662         0.093764     -0.063536     -0.001604
      5.92127      5.11935     12.32237        -0.014220      0.116891      0.034175
      4.72146      6.34745     14.31227         0.012914      0.033819     -0.065496
      2.95875      4.74484     14.56908        -0.012914     -0.033819      0.065496
      1.75894      5.97294     16.55898         0.014220     -0.116891     -0.034175
      5.89901      1.46164     16.83473        -0.093764      0.063536      0.001604
      4.67788      2.60682     19.08674         0.008246     -0.009250     -0.005122
      3.00571      1.03884     19.08919        -0.005692     -0.015765      0.000323
      1.88394      2.04088     20.96335         0.000124      0.003071      0.007263
      5.12365      3.53635      8.19133        -0.002005     -0.004929     -0.000845
      0.94530      1.45426      8.78974         0.008884     -0.003830     -0.002014
      4.31367      0.61165      9.08047         0.000998     -0.011462     -0.005649
      1.93196      5.70100      9.44642         0.007424     -0.001403      0.003276
      5.46854      5.28739     10.37004         0.000692     -0.003343     -0.004576
      2.67090      3.01907     10.75247         0.004801      0.002168      0.001955
      5.88313      2.39455     11.11832        -0.004677     -0.002307     -0.002727
      1.78257      0.32480     11.78848        -0.000890     -0.002080      0.005654
      5.51843      7.06416     12.57218         0.108717      0.104117      0.008601
      1.41023      5.05133     13.27129        -0.005678     -0.017788      0.030511
      4.60869      4.38479     13.62684        -0.023749      0.017559      0.020812
      1.84942      2.15279     14.02412        -0.016042     -0.029706     -0.042572
      5.43502      1.59430     14.85723         0.016042      0.029706      0.042572
      3.07152      6.70749     15.25451         0.023749     -0.017559     -0.020812
      6.26998      6.04096     15.61005         0.005678      0.017788     -0.030511
      2.16178      4.02813     16.30917        -0.108717     -0.104117     -0.008601
      5.50187      3.42228     17.09287         0.000890      0.002080     -0.005654
      1.40131      1.35253     17.76303         0.004677      0.002307      0.002727
      4.61354      0.72801     18.12888        -0.004801     -0.002168     -0.001955
      2.21167      5.80489     18.51131        -0.000692      0.003343      0.004576
      5.74825      5.39128     19.43493        -0.007424      0.001403     -0.003276
      2.97077      3.13544     19.80088        -0.000998      0.011462      0.005649
      0.13071      2.29282     20.09161        -0.008884      0.003830      0.002014
      2.16079      0.21074     20.69001         0.002005      0.004929      0.000845
      4.04923      5.69341      8.35924        -0.000407      0.009529      0.010008
      3.26645      5.40698     11.65556         0.005245     -0.004001      0.004060
      4.03515      1.98979     12.74361        -0.087397     -0.137365     -0.088327
      3.24928      1.75730     16.13774         0.087397      0.137365      0.088327
      4.41376      5.68531     17.22579        -0.005245      0.004001     -0.004060
      3.63098      5.39887     20.52211         0.000407     -0.009529     -0.010008
      0.76195      3.65481      9.51115        -0.015108      0.001708      0.034084
      6.15388      0.05293     10.35183         0.006220     -0.000150      0.017368
      0.81470      0.01821     13.99311        -0.137515      0.021308     -0.081537
      0.26131      3.72888     14.88824         0.137515     -0.021308      0.081537
      1.13056      3.69416     18.52952        -0.006220      0.000150     -0.017368
      0.31406      0.09227     19.37020         0.015108     -0.001708     -0.034084
 -----------------------------------------------------------------------------------
    total drift:                               -0.000249     -0.000529      0.000023
```

For each point the relaxation's driver returned the following. Its force is the largest on a free atom, after the crystal's are taken off.

| Point | Energy (eV) | Work added back (eV) | Largest force (eV/Å) | Surface energy (J/m²) | Expected further fall (J/m²) | Electronic cycles |
| --- | --- | --- | --- | --- | --- | --- |
| 1 | −885.4586 | −0.0031 | 0.474 | 1.0793 | 0.0126 | 11 |
| 2 | −885.5192 | 0.0005 | 0.123 | 1.0693 | 0.0006 | 23 |
| 3 | −885.5219 | 0.0003 | 0.034 | 1.0688 | 0.0002 | 7 |

At the lowest point, γ = (E_slab + W − N e_crystal)/2A = (−885.5219 + (0.0003) − 48 × (−18.57512))/(2 × 45.60) = 0.06671 eV/Å², or 1.069 J/m². PET-MAD gave 1.081. The largest force on a held atom is 0.19 eV/Å. The relaxation ends here, since the forces on free atoms are under 0.04 eV/Å.

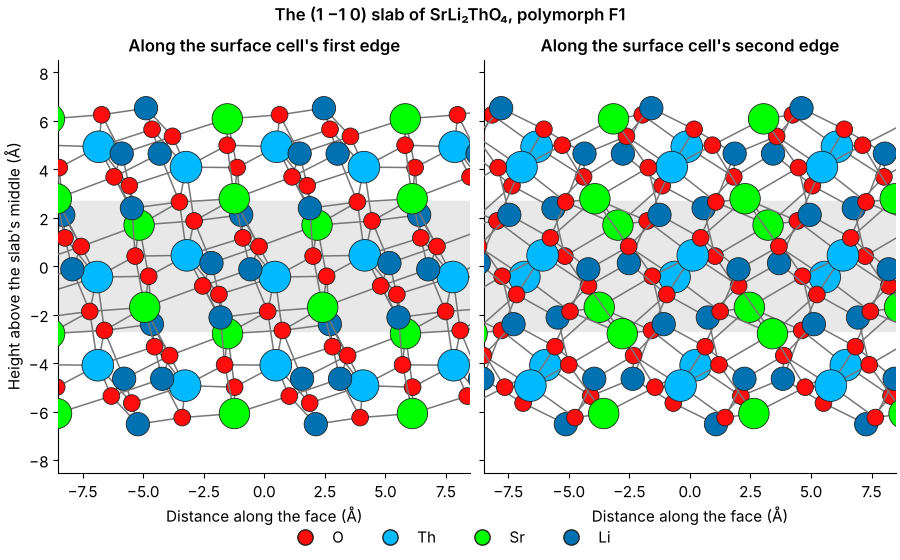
The (1 −1 0) slab at its lowest point in DFT, seen edge on from two directions, with vacuum above and below. The grey band spans the atoms that were held where the crystal has them.

To test the thickness, the same cut is relaxed in PET-MAD with more repeats and a deeper skin of free atoms, in the cut's own symmetry. It returned:

| Atoms | Thickness (Å) | Energy (eV) | Crystal's energy per atom (eV) | γ (J/m²) |
| --- | --- | --- | --- | --- |
| 48 | 13.26 | −359.7681 | −7.623369 | 1.0810 |
| 64 | 17.77 | −481.7698 | −7.623369 | 1.0761 |
| 80 | 22.29 | −603.7530 | −7.623369 | 1.0745 |

To test the mesh, the first point is run again on 3×3×1, with the crystal on 3×3×4. The crystal's energy and then the slab's:

```
  FREE ENERGIE OF THE ION-ELECTRON SYSTEM (eV)
  ---------------------------------------------------
  free  energy   TOTEN  =      -297.20518733 eV

  energy  without entropy=     -297.20518733  energy(sigma->0) =     -297.20518733

  FREE ENERGIE OF THE ION-ELECTRON SYSTEM (eV)
  ---------------------------------------------------
  free  energy   TOTEN  =      -885.46832403 eV

  energy  without entropy=     -885.46832403  energy(sigma->0) =     -885.46832403
```

With −0.0041 eV of work added back, they give 1.0792 J/m² against 1.0793, a change of −0.0001.

Once relaxed it has Li, O and Sr outermost. The atom that moved most is Li 12, by 0.33 Å. The atoms are numbered in the order of VASP's output. In the table x and y lie in the face and z is the height above the slab's middle, all in Å. The move is from the atom's place in the crystal, and a positive outward move is away from the middle. Neighbours are counted out to the bonds' cutoffs.

| Atom | x | y | z | Move | Outward | Neighbours in the crystal, as cut and relaxed |
| --- | --- | --- | --- | --- | --- | --- |
| Li 1 | 5.401 | 1.706 | −6.523 | 0.330 | −0.108 | 4, 3, 3 |
| Li 2 | 4.279 | 2.708 | −4.649 | 0.085 | +0.008 | 4, 4, 4 |
| Li 3 | 2.607 | 1.140 | −4.646 | 0.276 | +0.262 | 4, 4, 4 |
| Li 4 | 1.385 | 2.285 | −2.394 | held |  | 4, 4, 4 |
| Li 5 | 5.921 | 5.119 | −2.118 | held |  | 4, 4, 4 |
| Li 6 | 4.721 | 6.347 | −0.128 | held |  | 4, 4, 4 |
| Li 7 | 2.959 | 4.745 | 0.128 | held |  | 4, 4, 4 |
| Li 8 | 1.759 | 5.973 | 2.118 | held |  | 4, 4, 4 |
| Li 9 | 5.899 | 1.462 | 2.394 | held |  | 4, 4, 4 |
| Li 10 | 4.678 | 2.607 | 4.646 | 0.276 | +0.262 | 4, 4, 4 |
| Li 11 | 3.006 | 1.039 | 4.649 | 0.085 | +0.008 | 4, 4, 4 |
| Li 12 | 1.884 | 2.041 | 6.523 | 0.330 | −0.108 | 4, 3, 3 |
| O 13 | 5.124 | 3.536 | −6.249 | 0.208 | −0.132 | 6, 4, 4 |
| O 14 | 0.945 | 1.454 | −5.651 | 0.132 | −0.031 | 5, 4, 4 |
| O 15 | 4.314 | 0.612 | −5.360 | 0.121 | +0.034 | 6, 5, 5 |
| O 16 | 1.932 | 5.701 | −4.994 | 0.141 | +0.065 | 5, 4, 4 |
| O 17 | 5.469 | 5.287 | −4.071 | 0.045 | −0.025 | 5, 5, 5 |
| O 18 | 2.671 | 3.019 | −3.688 | 0.029 | −0.010 | 6, 6, 6 |
| O 19 | 5.883 | 2.395 | −3.322 | 0.048 | −0.021 | 5, 5, 5 |
| O 20 | 1.783 | 0.325 | −2.652 | 0.019 | +0.008 | 6, 6, 6 |
| O 21 | 5.518 | 7.064 | −1.868 | held |  | 6, 6, 6 |
| O 22 | 1.410 | 5.051 | −1.169 | held |  | 5, 5, 5 |
| O 23 | 4.609 | 4.385 | −0.814 | held |  | 6, 6, 6 |
| O 24 | 1.849 | 2.153 | −0.417 | held |  | 5, 5, 5 |
| O 25 | 5.435 | 1.594 | 0.417 | held |  | 5, 5, 5 |
| O 26 | 3.072 | 6.707 | 0.814 | held |  | 6, 6, 6 |
| O 27 | 6.270 | 6.041 | 1.169 | held |  | 5, 5, 5 |
| O 28 | 2.162 | 4.028 | 1.868 | held |  | 6, 6, 6 |
| O 29 | 5.502 | 3.422 | 2.652 | 0.019 | +0.008 | 6, 6, 6 |
| O 30 | 1.401 | 1.353 | 3.322 | 0.048 | −0.021 | 5, 5, 5 |
| O 31 | 4.614 | 0.728 | 3.688 | 0.029 | −0.010 | 6, 6, 6 |
| O 32 | 2.212 | 5.805 | 4.071 | 0.045 | −0.025 | 5, 5, 5 |
| O 33 | 5.748 | 5.391 | 4.994 | 0.141 | +0.065 | 5, 4, 4 |
| O 34 | 2.971 | 3.135 | 5.360 | 0.121 | +0.034 | 6, 5, 5 |
| O 35 | 6.339 | 2.293 | 5.651 | 0.132 | −0.031 | 5, 4, 4 |
| O 36 | 2.161 | 0.211 | 6.249 | 0.208 | −0.132 | 6, 4, 4 |
| Sr 37 | 4.049 | 5.693 | −6.081 | 0.136 | −0.128 | 7, 4, 4 |
| Sr 38 | 3.266 | 5.407 | −2.785 | 0.032 | −0.030 | 7, 7, 7 |
| Sr 39 | 4.035 | 1.990 | −1.697 | held |  | 7, 7, 7 |
| Sr 40 | 3.249 | 1.757 | 1.697 | held |  | 7, 7, 7 |
| Sr 41 | 4.414 | 5.685 | 2.785 | 0.032 | −0.030 | 7, 7, 7 |
| Sr 42 | 3.631 | 5.399 | 6.081 | 0.136 | −0.128 | 7, 4, 4 |
| Th 43 | 0.762 | 3.655 | −4.930 | 0.084 | −0.030 | 7, 6, 6 |
| Th 44 | 6.154 | 0.053 | −4.089 | 0.064 | +0.024 | 7, 7, 7 |
| Th 45 | 0.815 | 0.018 | −0.448 | held |  | 7, 7, 7 |
| Th 46 | 0.261 | 3.729 | 0.448 | held |  | 7, 7, 7 |
| Th 47 | 1.131 | 3.694 | 4.089 | 0.064 | +0.024 | 7, 7, 7 |
| Th 48 | 0.314 | 0.092 | 4.930 | 0.084 | −0.030 | 7, 6, 6 |

These are the cut slab's bonds that have an atom within 2 Å of the outermost ones, with the same pairs of atoms after relaxing.

| Bond | Count | Mean and range as cut (Å) | Relaxed (Å) |
| --- | --- | --- | --- |
| Li–O | 22 | 2.013 (1.93 to 2.08) | 2.027 (1.87 to 2.31) |
| Sr–O | 10 | 2.562 (2.52 to 2.62) | 2.471 (2.38 to 2.60) |
| Th–O | 18 | 2.383 (2.34 to 2.43) | 2.349 (2.27 to 2.50) |

The surface stress f is the face's pull on the crystal along it. VASP printed these stresses for the slab's lowest point and then for the crystal, where a negative one is tension. x and y are those of the coordinates above, in which the surface cell's edges are (6.208, 0.000) and (0.396, 7.345) Å.

```
  Direction    XX          YY          ZZ          XY          YZ          ZX
  in kB      -3.03950    -4.93505    -0.26290     6.30376    -0.28555    -0.52936

  Direction    XX          YY          ZZ          XY          YZ          ZX
  in kB      -0.94166    -1.48540    -1.05566    -0.02905     0.27922    -0.01623
```

With the slab's cell of 1317.1 Å³, and the 617.3 Å³ that its atoms fill in the crystal, f = −0.01 (σ_slab V_slab − σ_crystal V_crystal)/2A in N/m. So f_xx = −0.01 × (−3.039 × 1317.1 − (−0.942) × 617.3)/(2 × 45.60) = 0.38 N/m, and likewise f_yy = 0.61 and f_xy = −0.91. Its principal values are −0.43 and 1.41 N/m. A positive value means that the face would shrink, and each is the mean of the slab's two sides.

At point 2, one step from the lowest, the slab's stress was:

```
  Direction    XX          YY          ZZ          XY          YZ          ZX
  in kB      -2.94569    -5.07573    -0.45499     6.35742    -0.13664    -0.67167
```

That step changes a principal value by at most 0.01 N/m.

At the starting geometry the slab's stress on the usual mesh, and then the slab's and the crystal's on the finer mesh, were:

```
  Direction    XX          YY          ZZ          XY          YZ          ZX
  in kB      -1.92677    -2.99216     2.55681     5.16752     0.42951    -1.13713

  Direction    XX          YY          ZZ          XY          YZ          ZX
  in kB      -1.90645    -2.92659     2.59052     5.17353     0.42258    -1.15397

  Direction    XX          YY          ZZ          XY          YZ          ZX
  in kB      -0.95694    -1.41648    -0.91220    -0.01557     0.24243    -0.02319
```

There f_xx, f_yy and f_xy are 0.21, 0.33 and −0.75 N/m on the usual mesh, and 0.21, 0.33 and −0.75 on the finer. The largest change of a principal value is 0.00 N/m.

The error bar of this face's principal stresses, in N/m, is 0.013 for the last step and 0.004 for the mesh, which combine as √(0.013² + 0.004²) = 0.014. It leaves out the thickness and the held atoms.

By Tersoff and Hamann's rule, an STM's current follows the density of the states between the Fermi level and the bias, at the tip. The tip is set to follow the density that those states have on average 2.5 Å above the outermost atom, or 8 times their largest near 5 Å if that is more. From VASP's partial densities the program returned:

| States | Window on the slab's zero (eV) | Levels in it | Density followed (e/Å³) | Lowest and highest tip (Å) | Corrugation (Å) |
| --- | --- | --- | --- | --- | --- |
| filled | −0.96 to −0.45 | 32 | 7.10e−05 | 0.48 and 3.00 | 2.52 |

The tip is kept between −2.0 and 5 Å. An image that rests on few levels depends on the k-mesh. A crystal with a gap would have to be doped, or be a thin film on a conductor, to be imaged.

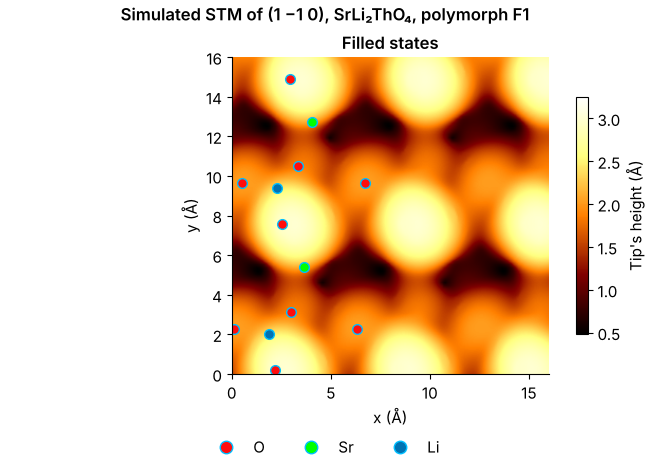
The (1 −1 0) slab's upper side in a simulated constant-current STM, from its filled states within 0.5 eV of the gap. Heights are from the outermost atom, and the atoms within 1.2 Å of that are marked in the left half.

### What the slabs give

| Face | DFT (J/m²) | PET-MAD (J/m²) | Ratio | 2γ in DFT (meV/Å²) |
| --- | --- | --- | --- | --- |
| (1 0 −1) | 0.932 | 0.953 | 0.98 | 116.3 |
| (120) | 1.040 | 1.018 | 1.02 | 129.8 |
| (1 −1 0) | 1.069 | 1.081 | 0.99 | 133.4 |

The errors of (1 0 −1) in J/m² are 0.001 for further relaxation, 0.003 for the thickness and 0.000 for the mesh, which combine as √(0.001² + 0.003² + 0.000²) = 0.003 (rounded up to 0.01). The errors of (120) in J/m² are 0.000 for further relaxation, 0.007 for the thickness and 0.000 for the mesh, which combine as √(0.000² + 0.007² + 0.000²) = 0.007. The errors of (1 −1 0) in J/m² are 0.000 for further relaxation, 0.006 for the thickness and 0.000 for the mesh, which combine as √(0.000² + 0.006² + 0.000²) = 0.006. The mesh's was found on (1 −1 0), and is taken for every face. The error bars cover further relaxation, the thickness and the mesh. They don't cover the functional's own error.

The least work that parts the crystal along (1 0 −1) is that of making two faces, 2γ = 1.864 J/m². A real crack takes more.

### Result

Of the 3 faces calculated in r²SCAN+rVV10, the lowest is (1 0 −1) at 0.93 ± 0.01 J/m², with Li outermost. Its cut breaks 4 Li–O bonds, 4 Sr–O bonds and 2 Th–O bonds in each surface cell. Making two such faces takes 2γ = 1.86 J/m², or 116 meV/Å². Next come (120) at 1.04 ± 0.01 and (1 −1 0) at 1.07 ± 0.01 J/m². PET-MAD gives 0.95, 1.02 and 1.08 for these. The error bars cover further relaxation, the thickness and the mesh. They don't cover the functional's own error. In PET-MAD the 11 faces run from 0.95 to 1.46 J/m².

By PET-MAD's energies the equilibrium crystal has the most area on (1 0 −1) (21% of its area), (120) (15%) and (1 −1 0) (14%), with a mean of 1.09 J/m².

### Limits

The faces are clean, in vacuum and at 0 K, and have the crystal's own composition. A rearrangement that one shake missed, a reconstruction in a larger cell, another termination or adsorbed molecules could lower them. In PET-MAD an atom moves over 2 Å on (0 1 −1), which may be a reaction. DFT didn't check that, and the ranking depends on it. Spin–orbit coupling is left out, though it is strong in Th.

Further known sources of error: the slab's atoms that were held still.

## Band edges against the vacuum of SrLi₂ThO₄, polymorph F1

### Set-up

The slabs are cut from polymorph F1, in its state F1-1, as DFT relaxed it. The slabs are those of the surface energies, with the same indices.

A crystal's levels have no zero of their own, so a slab ties them to the vacuum. A thin slab's own levels are moved by its faces and by confinement, so the crystal's edges are carried into it instead, by the potential at the cores of the atoms in its middle. The ionisation energy runs from the valence top to the vacuum, and the electron affinity from the conduction bottom. Both depend on the face, through its dipole.

### The crystal

In r²SCAN+rVV10 on a 4×4×4 mesh, VASP printed the potential at each atom's core, and the levels at the k-points of the two edges:

```
 average (electrostatic) potential at core
       1 -39.3460       2 -39.3460       3 -39.2679       4 -39.2679       5-118.0683
       6-118.1452       7-117.9715       8-118.0804       9-118.0804      10-117.9715
      11-118.1452      12-118.0683      13 -59.4300      14 -59.4300      15 -64.8838
      16 -64.8838

 k-point     1 :       0.0000    0.0000    0.0000
  band No.  band energies     occupation 
     50       2.9943      2.00000
     51       3.0673      2.00000
     52       3.5579      2.00000
     53       8.1090      0.00000
     54       9.0585      0.00000
     55       9.1896      0.00000
```

The highest filled level is 3.558 eV and the lowest empty one 8.109, on the crystal's own zero. The band structure of this state, which has more k-points and is given with its DFT results, found its top 0.000 eV above the mesh's, so at 3.558 eV, and a gap of 4.551.

### The (1 0 −1) face

The slab has 64 atoms in 4 repeats of the crystal, and as cut is 16.7 Å thick. No thicker one was run in DFT.

This is VASP's electrostatic energy of an electron, averaged over planes, on the slab's own zero. Each pair is a height above the slab's middle in Å and the energy in eV.

```
−15.64 4.188; −15.14 4.188; −14.64 4.186; −14.14 4.185; −13.64 4.183; −13.14 4.181; −12.64 4.179; −12.14 4.178; −11.64 4.176; −11.14 4.175; −10.64 4.171; −10.14 4.161; −9.64 4.122; −9.14 3.968; −8.64 3.395; −8.14 1.363; −7.64 −5.828; −7.14 −5.164; −6.64 −5.250; −6.14 −5.165; −5.64 −4.263; −5.14 −6.545; −4.64 −1.086; −4.14 1.525; −3.64 −4.010; −3.14 −5.749; −2.64 −4.699; −2.14 −4.846; −1.64 −4.797; −1.14 −5.550; −0.64 −4.705; −0.14 1.339; 0.36 −0.464; 0.86 −6.626; 1.36 −4.373; 1.86 −4.911; 2.36 −4.920; 2.86 −4.319; 3.36 −6.498; 3.86 −0.443; 4.36 1.416; 4.86 −4.676; 5.36 −5.405; 5.86 −4.822; 6.36 −5.174; 6.86 −5.125; 7.36 −6.415; 7.86 −2.593; 8.36 2.672; 8.86 3.749; 9.36 4.064; 9.86 4.146; 10.36 4.168; 10.86 4.173; 11.36 4.175; 11.86 4.177; 12.36 4.178; 12.86 4.180; 13.36 4.182; 13.86 4.184; 14.36 4.186; 14.86 4.187; 15.36 4.188; 15.86 4.189
```

The vacuum level, read 1.5 Å from the cell's edge, is 4.186 eV. It changes by 0.002 eV over the next 0.7 Å inward.

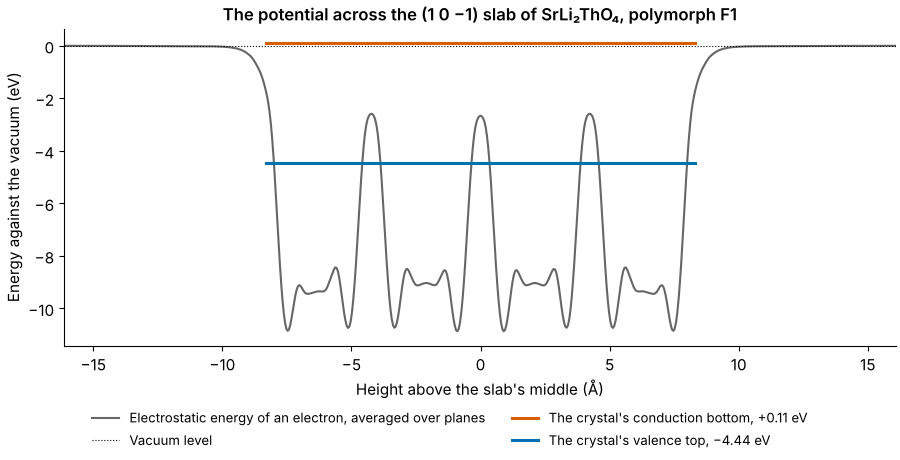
The potential across the (1 0 −1) slab in r²SCAN+rVV10, with the crystal's band edges placed on it.

VASP printed the potential at each atom's core, and the levels at the k-points of the slab's highest filled one and its lowest empty one:

```
 average (electrostatic) potential at core
       1 -43.3293       2 -43.3257       3 -43.0509       4 -43.0378       5 -43.1284
       6 -43.1462       7 -43.1611       8 -43.0845       9 -43.0843      10 -43.1608
      11 -43.1480      12 -43.1288      13 -43.0375      14 -43.0506      15 -43.3276
      16 -43.3294      17-121.4182      18-121.8220      19-121.6857      20-121.6246
      21-121.8579      22-121.8598      23-121.9557      24-121.8851      25-121.8439
      26-121.9089      27-121.8288      28-121.7634      29-121.7722      30-121.8919
      31-121.9660      32-121.9103      33-121.9103      34-121.9660      35-121.8919
      36-121.7722      37-121.7634      38-121.8288      39-121.9089      40-121.8439
      41-121.8851      42-121.9557      43-121.8598      44-121.8579      45-121.6246
      46-121.6857      47-121.8219      48-121.4182      49 -63.8715      50 -63.2671
      51 -63.1726      52 -63.2629      53 -63.2629      54 -63.1726      55 -63.2671
      56 -63.8715      57 -68.6321      58 -68.6499      59 -68.6884      60 -68.7051
      61 -68.7051      62 -68.6884      63 -68.6499      64 -68.6321

 k-point     3 :       0.0000    0.5000    0.0000
  band No.  band energies     occupation 
    206      -0.3419      2.00000
    207      -0.1482      2.00000
    208      -0.1368      2.00000
    209       3.6295      0.00000
    210       3.6296      0.00000
    211       3.9409      0.00000

 k-point     1 :       0.0000    0.0000    0.0000
  band No.  band energies     occupation 
    206      -0.3603      2.00000
    207      -0.1481      2.00000
    208      -0.1372      2.00000
    209       3.2552      0.00000
    210       3.2702      0.00000
    211       4.2425      0.00000
```

The potential at each atom's core, in eV, is compared with that at the same site of the crystal. The atoms marked as inner give the shift between the two zeros, and the others show how far the face's influence reaches.

| Atom | Height (Å) | In the slab | In the crystal | Shift | Inner |
| --- | --- | --- | --- | --- | --- |
| Li 1 | −8.29 | −43.329 | −39.268 | −4.061 |  |
| O 17 | −7.63 | −121.418 | −118.080 | −3.338 |  |
| O 19 | −7.59 | −121.686 | −118.068 | −3.617 |  |
| O 18 | −7.51 | −121.822 | −118.145 | −3.677 |  |
| Li 2 | −7.40 | −43.326 | −39.346 | −3.980 |  |
| Sr 49 | −7.23 | −63.871 | −59.430 | −4.441 |  |
| Th 57 | −6.89 | −68.632 | −64.884 | −3.748 |  |
| O 20 | −6.70 | −121.625 | −117.972 | −3.653 |  |
| O 21 | −6.10 | −121.858 | −117.972 | −3.886 |  |
| Th 58 | −5.77 | −68.650 | −64.884 | −3.766 |  |
| Sr 50 | −5.42 | −63.267 | −59.430 | −3.837 |  |
| Li 3 | −5.27 | −43.051 | −39.346 | −3.705 |  |
| O 22 | −5.06 | −121.860 | −118.068 | −3.792 |  |
| O 24 | −5.01 | −121.885 | −118.080 | −3.805 |  |
| O 23 | −4.98 | −121.956 | −118.145 | −3.810 |  |
| Li 4 | −4.34 | −43.038 | −39.268 | −3.770 |  |
| Li 5 | −4.12 | −43.128 | −39.268 | −3.861 |  |
| O 25 | −3.47 | −121.844 | −118.080 | −3.764 |  |
| O 26 | −3.46 | −121.909 | −118.145 | −3.764 |  |
| O 27 | −3.36 | −121.829 | −118.068 | −3.761 |  |
| Li 6 | −3.21 | −43.146 | −39.346 | −3.800 |  |
| Sr 51 | −3.04 | −63.173 | −59.430 | −3.743 |  |
| Th 59 | −2.70 | −68.688 | −64.884 | −3.805 | yes |
| O 28 | −2.41 | −121.763 | −117.972 | −3.792 | yes |
| O 29 | −1.81 | −121.772 | −117.972 | −3.801 | yes |
| Th 60 | −1.52 | −68.705 | −64.884 | −3.821 | yes |
| Sr 52 | −1.17 | −63.263 | −59.430 | −3.833 | yes |
| Li 7 | −1.02 | −43.161 | −39.346 | −3.815 | yes |
| O 30 | −0.86 | −121.892 | −118.068 | −3.824 | yes |
| O 31 | −0.77 | −121.966 | −118.145 | −3.821 | yes |
| O 32 | −0.77 | −121.910 | −118.080 | −3.830 | yes |
| Li 8 | −0.13 | −43.084 | −39.268 | −3.817 | yes |
| Li 9 | 0.13 | −43.084 | −39.268 | −3.816 | yes |
| O 33 | 0.77 | −121.910 | −118.080 | −3.830 | yes |
| O 34 | 0.77 | −121.966 | −118.145 | −3.821 | yes |
| O 35 | 0.86 | −121.892 | −118.068 | −3.824 | yes |
| Li 10 | 1.02 | −43.161 | −39.346 | −3.815 | yes |
| Sr 53 | 1.17 | −63.263 | −59.430 | −3.833 | yes |
| Th 61 | 1.52 | −68.705 | −64.884 | −3.821 | yes |
| O 36 | 1.81 | −121.772 | −117.972 | −3.801 | yes |
| O 37 | 2.41 | −121.763 | −117.972 | −3.792 | yes |
| Th 62 | 2.70 | −68.688 | −64.884 | −3.805 | yes |
| Sr 54 | 3.04 | −63.173 | −59.430 | −3.743 |  |
| Li 11 | 3.21 | −43.148 | −39.346 | −3.802 |  |
| O 38 | 3.36 | −121.829 | −118.068 | −3.761 |  |
| O 39 | 3.46 | −121.909 | −118.145 | −3.764 |  |
| O 40 | 3.47 | −121.844 | −118.080 | −3.764 |  |
| Li 12 | 4.12 | −43.129 | −39.268 | −3.861 |  |
| Li 13 | 4.34 | −43.038 | −39.268 | −3.770 |  |
| O 42 | 4.98 | −121.956 | −118.145 | −3.810 |  |
| O 41 | 5.01 | −121.885 | −118.080 | −3.805 |  |
| O 43 | 5.06 | −121.860 | −118.068 | −3.792 |  |
| Li 14 | 5.27 | −43.051 | −39.346 | −3.705 |  |
| Sr 55 | 5.42 | −63.267 | −59.430 | −3.837 |  |
| Th 63 | 5.77 | −68.650 | −64.884 | −3.766 |  |
| O 44 | 6.10 | −121.858 | −117.972 | −3.886 |  |
| O 45 | 6.70 | −121.625 | −117.972 | −3.653 |  |
| Th 64 | 6.89 | −68.632 | −64.884 | −3.748 |  |
| Sr 56 | 7.23 | −63.871 | −59.430 | −4.441 |  |
| Li 15 | 7.40 | −43.328 | −39.346 | −3.982 |  |
| O 47 | 7.51 | −121.822 | −118.145 | −3.677 |  |
| O 46 | 7.59 | −121.686 | −118.068 | −3.617 |  |
| O 48 | 7.63 | −121.418 | −118.080 | −3.338 |  |
| Li 16 | 8.29 | −43.329 | −39.268 | −4.062 |  |

The 20 inner atoms' mean shift is −3.816 eV, with a scatter of 0.012.

So the crystal's valence top lies at 3.558 + (−3.816) = −0.258 eV on the slab's zero. The ionisation energy is 4.186 − (−0.258) = 4.444 eV. The electron affinity is that less the gap, 4.444 − 4.551 = −0.107 eV.

At each point of the relaxation the driver returned the mean vacuum level and the held cores' mean potential, in eV.

| Point | Vacuum | Cores | Difference |
| --- | --- | --- | --- |
| 1 | 4.079 | −89.447 | 93.526 |
| 2 | 4.186 | −89.621 | 93.807 |
| 3 | 4.173 | −89.590 | 93.763 |

For both energies the error in eV is 0.012 for the inner cores' scatter, 0.281 for the last step of the relaxation and 0.006 for the mesh, which combine as √(0.012² + 0.281² + 0.006²) = 0.281, with the mesh's taken from (1 −1 0). The slab's highest filled level lies 0.12 eV above the crystal's valence top. Within the atoms' spheres it is 84% O p, 7% Th p and 6% Th f, with 62% on the 28% of the atoms that lie within 2.5 Å of the outermost. The slab's lowest empty level lies 1.04 eV below the crystal's conduction bottom. Within the atoms' spheres it is 25% O p, 18% Sr s and 15% Th f, with 77% on the 28% of the atoms that lie within 2.5 Å of the outermost.

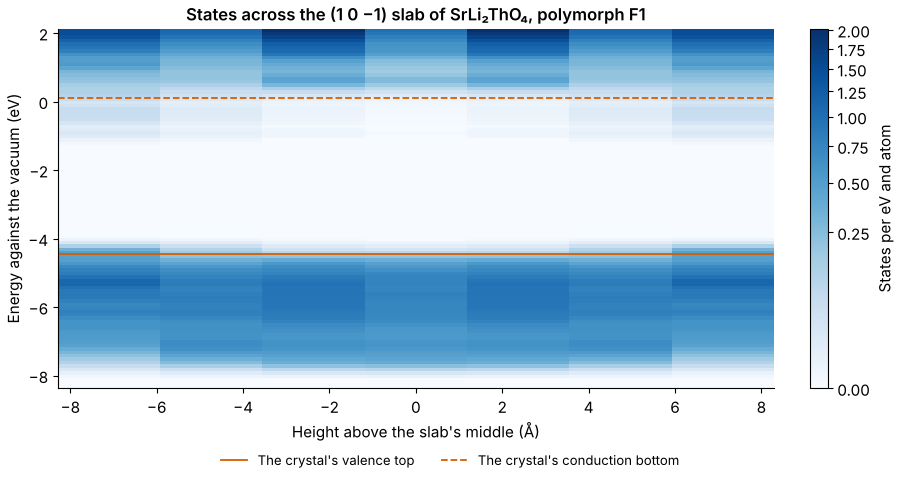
The density of states in slices across the (1 0 −1) slab in r²SCAN+rVV10, counting only what lies within the atoms' spheres, with each atom shared between its two nearest slices. It comes from a 3×2×1 mesh with each level broadened by a Gaussian of 0.1 eV, so edges are blurred and a wide band can show false dips. The colour scale is stretched at its low end, so that faint states show.

These are the states per eV and atom near the edges, by slices of height in Å, for the upper half of the slab. Energies are in eV from the crystal's valence top.

| Energy | −1.2 to 1.2 | 1.2 to 3.6 | 3.6 to 5.9 | 5.9 to 8.3 |
| --- | --- | --- | --- | --- |
| −2.48 | 0.545 | 0.568 | 0.621 | 0.526 |
| −2.28 | 0.553 | 0.624 | 0.616 | 0.558 |
| −2.08 | 0.615 | 0.694 | 0.622 | 0.599 |
| −1.88 | 0.720 | 0.841 | 0.729 | 0.672 |
| −1.68 | 0.747 | 0.874 | 0.807 | 0.807 |
| −1.48 | 0.744 | 0.917 | 0.794 | 0.726 |
| −1.28 | 0.773 | 0.927 | 0.843 | 0.873 |
| −1.08 | 0.753 | 0.923 | 0.777 | 0.887 |
| −0.88 | 0.760 | 0.965 | 0.852 | 1.126 |
| −0.68 | 0.767 | 0.860 | 0.776 | 0.969 |
| −0.48 | 0.632 | 0.713 | 0.663 | 0.783 |
| −0.28 | 0.469 | 0.552 | 0.448 | 0.562 |
| −0.08 | 0.211 | 0.213 | 0.233 | 0.465 |
| 0.12 | 0.028 | 0.036 | 0.112 | 0.334 |
| 0.32 | 0.001 | 0.002 | 0.008 | 0.021 |
| 0.52 | 0.000 | 0.000 | 0.000 | 0.000 |
| 0.72 | 0.000 | 0.000 | 0.000 | 0.000 |
| 0.92 | 0.000 | 0.000 | 0.000 | 0.000 |
| 3.12 | 0.000 | 0.000 | 0.000 | 0.000 |
| 3.32 | 0.000 | 0.000 | 0.001 | 0.002 |
| 3.52 | 0.000 | 0.001 | 0.005 | 0.017 |
| 3.72 | 0.000 | 0.000 | 0.001 | 0.008 |
| 3.92 | 0.000 | 0.001 | 0.010 | 0.049 |
| 4.12 | 0.000 | 0.002 | 0.012 | 0.054 |
| 4.32 | 0.000 | 0.001 | 0.008 | 0.037 |
| 4.52 | 0.003 | 0.006 | 0.017 | 0.059 |
| 4.72 | 0.036 | 0.059 | 0.053 | 0.124 |
| 4.92 | 0.178 | 0.292 | 0.128 | 0.150 |
| 5.12 | 0.269 | 0.461 | 0.212 | 0.226 |
| 5.32 | 0.166 | 0.309 | 0.207 | 0.302 |
| 5.52 | 0.221 | 0.392 | 0.291 | 0.531 |
| 5.72 | 0.341 | 0.643 | 0.336 | 0.506 |
| 5.92 | 0.573 | 1.075 | 0.521 | 0.816 |
| 6.12 | 0.613 | 1.221 | 0.656 | 1.000 |
| 6.32 | 0.808 | 1.672 | 0.944 | 1.386 |
| 6.52 | 0.990 | 2.019 | 1.101 | 1.506 |

### The (120) face

The slab has 80 atoms in 5 repeats of the crystal, and as cut is 10.4 Å thick. No thicker one was run in DFT.

This is VASP's electrostatic energy of an electron, averaged over planes, on the slab's own zero. Each pair is a height above the slab's middle in Å and the energy in eV.

```
−12.50 3.598; −12.00 3.598; −11.50 3.597; −11.00 3.596; −10.50 3.595; −10.00 3.594; −9.50 3.593; −9.00 3.592; −8.50 3.590; −8.00 3.587; −7.50 3.575; −7.00 3.529; −6.50 3.339; −6.00 2.500; −5.50 −0.369; −5.00 −7.358; −4.50 −9.439; −4.00 −2.385; −3.50 −0.553; −3.00 −3.328; −2.50 −8.975; −2.00 −6.486; −1.50 −1.279; −1.00 −0.762; −0.50 −5.106; 0.00 −9.324; 0.50 −5.027; 1.00 −0.740; 1.50 −1.315; 2.00 −6.567; 2.50 −8.942; 3.00 −3.260; 3.50 −0.547; 4.00 −2.451; 4.50 −9.504; 5.00 −7.261; 5.50 −0.310; 6.00 2.519; 6.50 3.343; 7.00 3.530; 7.50 3.575; 8.00 3.587; 8.50 3.590; 9.00 3.592; 9.50 3.593; 10.00 3.594; 10.50 3.595; 11.00 3.596; 11.50 3.597; 12.00 3.598; 12.50 3.598
```

The vacuum level, read 1.5 Å from the cell's edge, is 3.597 eV. It changes by 0.001 eV over the next 0.7 Å inward.

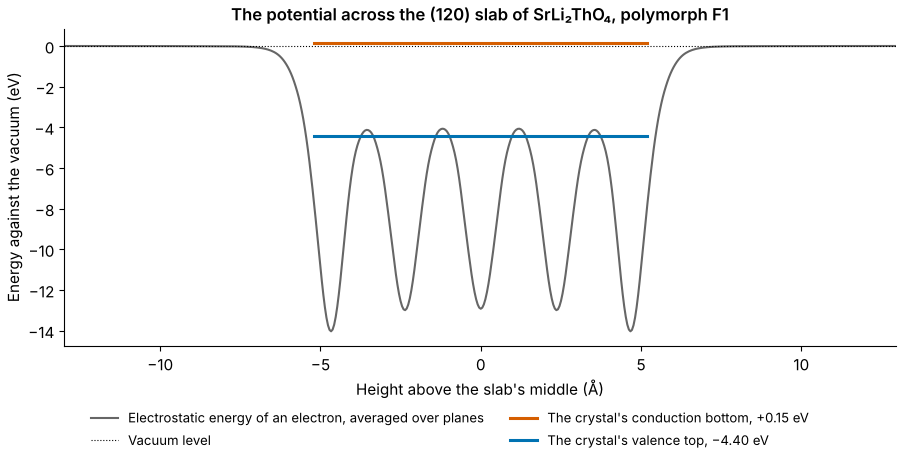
The potential across the (120) slab in r²SCAN+rVV10, with the crystal's band edges placed on it.

VASP printed the potential at each atom's core, and the levels at the k-points of the slab's highest filled one and its lowest empty one:

```
 average (electrostatic) potential at core
       1 -44.1337       2 -43.6724       3 -43.6026       4 -43.5497       5 -43.6573
       6 -43.8557       7 -43.4635       8 -43.7312       9 -43.6666      10 -43.7391
      11 -43.7397      12 -43.6657      13 -43.7315      14 -43.4636      15 -43.8548
      16 -43.6559      17 -43.5481      18 -43.6021      19 -43.6729      20 -44.1337
      21-122.0172      22-122.6295      23-121.6210      24-122.3872      25-122.2661
      26-121.5496      27-122.6122      28-122.6756      29-122.9886      30-122.3953
      31-122.5830      32-122.1723      33-122.4137      34-122.6878      35-122.5256
      36-122.2235      37-122.2277      38-122.5320      39-122.5133      40-122.4540
      41-122.4541      42-122.5133      43-122.5320      44-122.2276      45-122.2234
      46-122.5256      47-122.6878      48-122.4137      49-122.1723      50-122.5830
      51-122.3953      52-122.9886      53-122.6755      54-122.6122      55-121.5496
      56-122.2661      57-122.3871      58-121.6210      59-122.6295      60-122.0172
      61 -63.8944      62 -64.0059      63 -63.9474      64 -63.8025      65 -63.8237
      66 -63.8237      67 -63.8025      68 -63.9475      69 -64.0058      70 -63.8944
      71 -69.5686      72 -69.4091      73 -69.1126      74 -69.3256      75 -69.2842
      76 -69.2843      77 -69.3256      78 -69.1126      79 -69.4092      80 -69.5686

 k-point     1 :       0.0000    0.0000    0.0000
  band No.  band energies     occupation 
    258      -0.7855      2.00000
    259      -0.5759      2.00000
    260      -0.5746      2.00000
    261       2.5889      0.00000
    262       2.6350      0.00000
    263       3.3832      0.00000
```

The potential at each atom's core, in eV, is compared with that at the same site of the crystal. The atoms marked as inner give the shift between the two zeros, and the others show how far the face's influence reaches.

| Atom | Height (Å) | In the slab | In the crystal | Shift | Inner |
| --- | --- | --- | --- | --- | --- |
| O 21 | −5.06 | −122.017 | −118.080 | −3.937 |  |
| Li 1 | −5.06 | −44.134 | −39.346 | −4.788 |  |
| Th 71 | −5.06 | −69.569 | −64.884 | −4.685 |  |
| Sr 61 | −4.91 | −63.894 | −59.430 | −4.464 |  |
| O 22 | −4.90 | −122.629 | −118.145 | −4.484 |  |
| Li 2 | −4.90 | −43.672 | −39.268 | −4.405 |  |
| O 24 | −4.76 | −122.387 | −117.972 | −4.416 |  |
| O 23 | −4.73 | −121.621 | −118.068 | −3.553 |  |
| O 27 | −4.61 | −122.612 | −118.145 | −4.467 |  |
| O 25 | −4.55 | −122.266 | −117.972 | −4.295 |  |
| O 26 | −4.52 | −121.550 | −118.068 | −3.481 |  |
| Sr 62 | −4.51 | −64.006 | −59.430 | −4.576 |  |
| Li 3 | −4.50 | −43.603 | −39.268 | −4.335 |  |
| O 28 | −4.45 | −122.676 | −118.080 | −4.595 |  |
| Li 4 | −4.32 | −43.550 | −39.346 | −4.204 |  |
| Th 72 | −4.27 | −69.409 | −64.884 | −4.525 |  |
| Th 73 | −2.93 | −69.113 | −64.884 | −4.229 |  |
| O 29 | −2.80 | −122.989 | −118.080 | −4.908 |  |
| Li 5 | −2.78 | −43.657 | −39.346 | −4.311 |  |
| Sr 63 | −2.64 | −63.947 | −59.430 | −4.517 |  |
| Li 6 | −2.62 | −43.856 | −39.268 | −4.588 |  |
| O 31 | −2.53 | −122.583 | −118.068 | −4.515 |  |
| O 30 | −2.52 | −122.395 | −118.145 | −4.250 |  |
| O 32 | −2.49 | −122.172 | −117.972 | −4.201 |  |
| O 34 | −2.26 | −122.688 | −118.068 | −4.620 |  |
| O 33 | −2.21 | −122.414 | −117.972 | −4.442 |  |
| O 35 | −2.21 | −122.526 | −118.145 | −4.380 |  |
| Li 7 | −2.14 | −43.464 | −39.268 | −4.196 |  |
| Sr 64 | −2.04 | −63.803 | −59.430 | −4.373 | yes |
| O 36 | −1.96 | −122.224 | −118.080 | −4.143 | yes |
| Li 8 | −1.92 | −43.731 | −39.346 | −4.385 | yes |
| Th 74 | −1.91 | −69.326 | −64.884 | −4.442 | yes |
| Th 75 | −0.46 | −69.284 | −64.884 | −4.400 | yes |
| Li 9 | −0.44 | −43.667 | −39.346 | −4.321 | yes |
| O 37 | −0.40 | −122.228 | −118.080 | −4.147 | yes |
| Sr 65 | −0.33 | −63.824 | −59.430 | −4.394 | yes |
| Li 10 | −0.22 | −43.739 | −39.268 | −4.471 | yes |
| O 38 | −0.20 | −122.532 | −118.145 | −4.387 | yes |
| O 39 | −0.16 | −122.513 | −118.068 | −4.445 | yes |
| O 40 | −0.15 | −122.454 | −117.972 | −4.482 | yes |
| O 41 | 0.15 | −122.454 | −117.972 | −4.483 | yes |
| O 42 | 0.16 | −122.513 | −118.068 | −4.445 | yes |
| O 43 | 0.20 | −122.532 | −118.145 | −4.387 | yes |
| Li 11 | 0.22 | −43.740 | −39.268 | −4.472 | yes |
| Sr 66 | 0.33 | −63.824 | −59.430 | −4.394 | yes |
| O 44 | 0.40 | −122.228 | −118.080 | −4.147 | yes |
| Li 12 | 0.44 | −43.666 | −39.346 | −4.320 | yes |
| Th 76 | 0.46 | −69.284 | −64.884 | −4.401 | yes |
| Th 77 | 1.91 | −69.326 | −64.884 | −4.442 | yes |
| Li 13 | 1.92 | −43.731 | −39.346 | −4.386 | yes |
| O 45 | 1.96 | −122.223 | −118.080 | −4.143 | yes |
| Sr 67 | 2.04 | −63.803 | −59.430 | −4.373 | yes |
| Li 14 | 2.14 | −43.464 | −39.268 | −4.196 |  |
| O 46 | 2.21 | −122.526 | −118.145 | −4.380 |  |
| O 48 | 2.21 | −122.414 | −117.972 | −4.442 |  |
| O 47 | 2.26 | −122.688 | −118.068 | −4.620 |  |
| O 49 | 2.49 | −122.172 | −117.972 | −4.201 |  |
| O 51 | 2.52 | −122.395 | −118.145 | −4.250 |  |
| O 50 | 2.53 | −122.583 | −118.068 | −4.515 |  |
| Li 15 | 2.62 | −43.855 | −39.268 | −4.587 |  |
| Sr 68 | 2.64 | −63.947 | −59.430 | −4.517 |  |
| Li 16 | 2.78 | −43.656 | −39.346 | −4.310 |  |
| O 52 | 2.80 | −122.989 | −118.080 | −4.908 |  |
| Th 78 | 2.93 | −69.113 | −64.884 | −4.229 |  |
| Th 79 | 4.27 | −69.409 | −64.884 | −4.525 |  |
| Li 17 | 4.32 | −43.548 | −39.346 | −4.202 |  |
| O 53 | 4.45 | −122.675 | −118.080 | −4.595 |  |
| Li 18 | 4.50 | −43.602 | −39.268 | −4.334 |  |
| Sr 69 | 4.51 | −64.006 | −59.430 | −4.576 |  |
| O 55 | 4.52 | −121.550 | −118.068 | −3.481 |  |
| O 56 | 4.55 | −122.266 | −117.972 | −4.295 |  |
| O 54 | 4.61 | −122.612 | −118.145 | −4.467 |  |
| O 58 | 4.73 | −121.621 | −118.068 | −3.553 |  |
| O 57 | 4.76 | −122.387 | −117.972 | −4.416 |  |
| Li 19 | 4.90 | −43.673 | −39.268 | −4.405 |  |
| O 59 | 4.90 | −122.629 | −118.145 | −4.484 |  |
| Sr 70 | 4.91 | −63.894 | −59.430 | −4.464 |  |
| Th 80 | 5.06 | −69.569 | −64.884 | −4.685 |  |
| Li 20 | 5.06 | −44.134 | −39.346 | −4.788 |  |
| O 60 | 5.06 | −122.017 | −118.080 | −3.937 |  |

The 24 inner atoms' mean shift is −4.366 eV, with a scatter of 0.108.

So the crystal's valence top lies at 3.558 + (−4.366) = −0.808 eV on the slab's zero. The ionisation energy is 3.597 − (−0.808) = 4.405 eV. The electron affinity is that less the gap, 4.405 − 4.551 = −0.146 eV.

At each point of the relaxation the driver returned the mean vacuum level and the held cores' mean potential, in eV.

| Point | Vacuum | Cores | Difference |
| --- | --- | --- | --- |
| 1 | 3.516 | −83.926 | 87.442 |
| 2 | 3.596 | −84.110 | 87.706 |
| 3 | 3.597 | −84.110 | 87.707 |

For both energies the error in eV is 0.108 for the inner cores' scatter, 0.001 for the last step of the relaxation and 0.006 for the mesh, which combine as √(0.108² + 0.001² + 0.006²) = 0.108, with the mesh's taken from (1 −1 0). The slab's highest filled level lies 0.23 eV above the crystal's valence top. Within the atoms' spheres it is 93% O p and 2% Sr d, with 83% on the 52% of the atoms that lie within 2.5 Å of the outermost. The slab's lowest empty level lies 1.15 eV below the crystal's conduction bottom. Within the atoms' spheres it is 23% Th f, 17% O p and 14% Th d, with 89% on the 52% of the atoms that lie within 2.5 Å of the outermost.

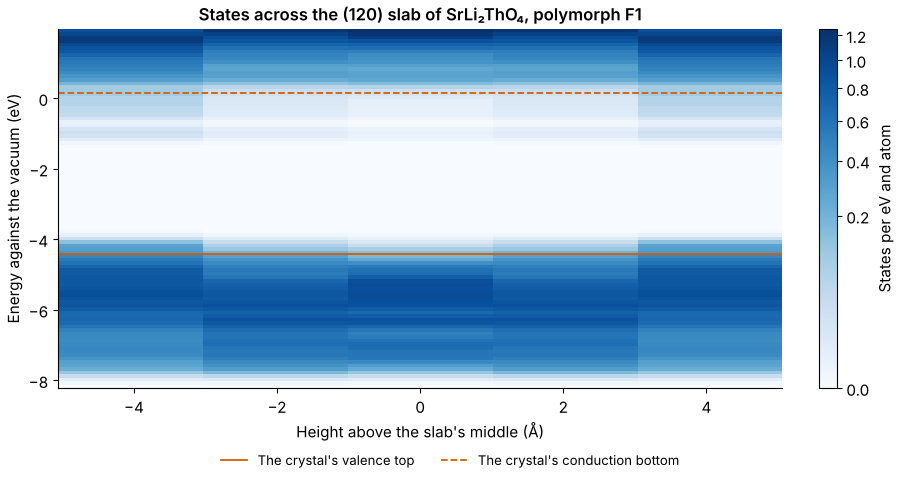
The density of states in slices across the (120) slab in r²SCAN+rVV10, counting only what lies within the atoms' spheres, with each atom shared between its two nearest slices. It comes from a 2×1×1 mesh with each level broadened by a Gaussian of 0.1 eV, so edges are blurred and a wide band can show false dips. The colour scale is stretched at its low end, so that faint states show.

These are the states per eV and atom near the edges, by slices of height in Å, for the upper half of the slab. Energies are in eV from the crystal's valence top.

| Energy | −1.0 to 1.0 | 1.0 to 3.0 | 3.0 to 5.1 |
| --- | --- | --- | --- |
| −2.37 | 0.532 | 0.590 | 0.435 |
| −2.17 | 0.562 | 0.641 | 0.493 |
| −1.97 | 0.849 | 0.839 | 0.661 |
| −1.77 | 0.780 | 0.803 | 0.676 |
| −1.57 | 0.771 | 0.825 | 0.787 |
| −1.37 | 0.909 | 0.844 | 0.830 |
| −1.17 | 0.938 | 0.829 | 0.922 |
| −0.97 | 0.903 | 0.777 | 0.845 |
| −0.77 | 0.929 | 0.697 | 0.824 |
| −0.57 | 0.644 | 0.534 | 0.804 |
| −0.37 | 0.547 | 0.503 | 0.711 |
| −0.17 | 0.248 | 0.373 | 0.549 |
| 0.03 | 0.151 | 0.197 | 0.347 |
| 0.23 | 0.036 | 0.079 | 0.285 |
| 0.43 | 0.002 | 0.007 | 0.029 |
| 0.63 | 0.000 | 0.000 | 0.000 |
| 0.83 | 0.000 | 0.000 | 0.000 |
| 3.23 | 0.001 | 0.001 | 0.005 |
| 3.43 | 0.002 | 0.006 | 0.028 |
| 3.63 | 0.000 | 0.000 | 0.003 |
| 3.83 | 0.001 | 0.002 | 0.015 |
| 4.03 | 0.003 | 0.008 | 0.049 |
| 4.23 | 0.004 | 0.011 | 0.066 |
| 4.43 | 0.006 | 0.012 | 0.069 |
| 4.63 | 0.027 | 0.030 | 0.102 |
| 4.83 | 0.166 | 0.137 | 0.187 |
| 5.03 | 0.287 | 0.291 | 0.370 |
| 5.23 | 0.252 | 0.278 | 0.482 |
| 5.43 | 0.373 | 0.396 | 0.558 |
| 5.63 | 0.408 | 0.483 | 0.708 |
| 5.83 | 0.636 | 0.609 | 0.875 |
| 6.03 | 0.900 | 0.845 | 1.144 |
| 6.23 | 1.184 | 1.040 | 0.996 |

### The (1 −1 0) face

The slab has 48 atoms in 3 repeats of the crystal, and as cut is 13.3 Å thick. No thicker one was run in DFT.

This is VASP's electrostatic energy of an electron, averaged over planes, on the slab's own zero. Each pair is a height above the slab's middle in Å and the energy in eV.

```
−13.94 3.512; −13.44 3.513; −12.94 3.513; −12.44 3.514; −11.94 3.515; −11.44 3.516; −10.94 3.517; −10.44 3.517; −9.94 3.518; −9.44 3.517; −8.94 3.512; −8.44 3.495; −7.94 3.434; −7.44 3.202; −6.94 2.184; −6.44 −0.970; −5.94 −2.870; −5.44 −5.353; −4.94 −6.080; −4.44 −5.249; −3.94 −5.334; −3.44 −3.794; −2.94 −2.532; −2.44 −2.953; −1.94 −3.105; −1.44 −2.581; −0.94 −4.454; −0.44 −5.655; 0.06 −5.275; 0.56 −5.514; 1.06 −4.062; 1.56 −2.558; 2.06 −3.015; 2.56 −3.048; 3.06 −2.510; 3.56 −4.188; 4.06 −5.488; 4.56 −5.271; 5.06 −6.128; 5.56 −4.800; 6.06 −2.535; 6.56 −0.108; 7.06 2.582; 7.56 3.290; 8.06 3.456; 8.56 3.501; 9.06 3.514; 9.56 3.517; 10.06 3.518; 10.56 3.517; 11.06 3.516; 11.56 3.515; 12.06 3.515; 12.56 3.514; 13.06 3.513; 13.56 3.513; 14.06 3.512
```

The vacuum level, read 1.5 Å from the cell's edge, is 3.513 eV. It changes by 0.001 eV over the next 0.7 Å inward.

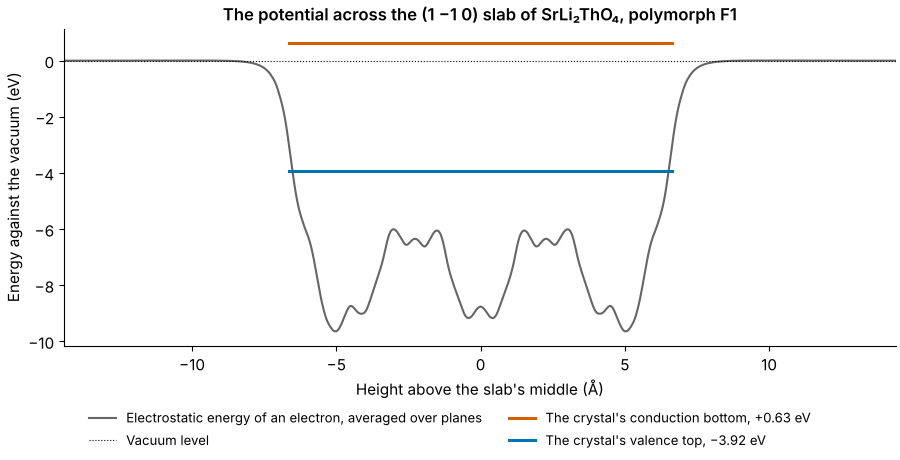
The potential across the (1 −1 0) slab in r²SCAN+rVV10, with the crystal's band edges placed on it.

VASP printed the potential at each atom's core, and the levels at the k-points of the slab's highest filled one and its lowest empty one:

```
 average (electrostatic) potential at core
       1 -43.5194       2 -43.4427       3 -43.4454       4 -43.2448       5 -43.2441
       6 -43.3484       7 -43.3478       8 -43.2419       9 -43.2428      10 -43.4448
      11 -43.4427      12 -43.5184      13-121.7161      14-121.9554      15-122.0176
      16-122.1802      17-122.2297      18-121.8650      19-122.2492      20-122.1465
      21-122.0089      22-122.0809      23-121.9736      24-122.0459      25-122.0459
      26-121.9736      27-122.0809      28-122.0089      29-122.1464      30-122.2493
      31-121.8649      32-122.2298      33-122.1802      34-122.0175      35-121.9554
      36-121.7162      37 -64.3680      38 -63.4523      39 -63.3782      40 -63.3782
      41 -63.4523      42 -64.3681      43 -68.8540      44 -68.8765      45 -68.8623
      46 -68.8624      47 -68.8766      48 -68.8540

 k-point     1 :       0.0000    0.0000    0.0000
  band No.  band energies     occupation 
    154      -0.5492      2.00000
    155      -0.5007      2.00000
    156      -0.4639      2.00000
    157       2.5683      0.00000
    158       2.5925      0.00000
    159       3.7068      0.00000
```

The potential at each atom's core, in eV, is compared with that at the same site of the crystal. The atoms marked as inner give the shift between the two zeros, and the others show how far the face's influence reaches.

| Atom | Height (Å) | In the slab | In the crystal | Shift | Inner |
| --- | --- | --- | --- | --- | --- |
| Li 1 | −6.52 | −43.519 | −39.268 | −4.252 |  |
| O 13 | −6.25 | −121.716 | −118.145 | −3.571 |  |
| Sr 37 | −6.08 | −64.368 | −59.430 | −4.938 |  |
| O 14 | −5.65 | −121.955 | −118.080 | −3.875 |  |
| O 15 | −5.36 | −122.018 | −117.972 | −4.046 |  |
| O 16 | −4.99 | −122.180 | −118.068 | −4.112 |  |
| Th 43 | −4.93 | −68.854 | −64.884 | −3.970 |  |
| Li 2 | −4.65 | −43.443 | −39.346 | −4.097 |  |
| Li 3 | −4.65 | −43.445 | −39.346 | −4.099 |  |
| Th 44 | −4.09 | −68.876 | −64.884 | −3.993 |  |
| O 17 | −4.07 | −122.230 | −118.068 | −4.161 |  |
| O 18 | −3.69 | −121.865 | −117.972 | −3.893 |  |
| O 19 | −3.32 | −122.249 | −118.080 | −4.169 |  |
| Sr 38 | −2.79 | −63.452 | −59.430 | −4.022 |  |
| O 20 | −2.65 | −122.147 | −118.145 | −4.001 |  |
| Li 4 | −2.39 | −43.245 | −39.268 | −3.977 | yes |
| Li 5 | −2.12 | −43.244 | −39.268 | −3.976 | yes |
| O 21 | −1.87 | −122.009 | −118.145 | −3.864 | yes |
| Sr 39 | −1.70 | −63.378 | −59.430 | −3.948 | yes |
| O 22 | −1.17 | −122.081 | −118.080 | −4.001 | yes |
| O 23 | −0.81 | −121.974 | −117.972 | −4.002 | yes |
| Th 45 | −0.45 | −68.862 | −64.884 | −3.979 | yes |
| O 24 | −0.42 | −122.046 | −118.068 | −3.978 | yes |
| Li 6 | −0.13 | −43.348 | −39.346 | −4.002 | yes |
| Li 7 | 0.13 | −43.348 | −39.346 | −4.002 | yes |
| O 25 | 0.42 | −122.046 | −118.068 | −3.978 | yes |
| Th 46 | 0.45 | −68.862 | −64.884 | −3.979 | yes |
| O 26 | 0.81 | −121.974 | −117.972 | −4.002 | yes |
| O 27 | 1.17 | −122.081 | −118.080 | −4.001 | yes |
| Sr 40 | 1.70 | −63.378 | −59.430 | −3.948 | yes |
| O 28 | 1.87 | −122.009 | −118.145 | −3.864 | yes |
| Li 8 | 2.12 | −43.242 | −39.268 | −3.974 | yes |
| Li 9 | 2.39 | −43.243 | −39.268 | −3.975 | yes |
| O 29 | 2.65 | −122.146 | −118.145 | −4.001 |  |
| Sr 41 | 2.79 | −63.452 | −59.430 | −4.022 |  |
| O 30 | 3.32 | −122.249 | −118.080 | −4.169 |  |
| O 31 | 3.69 | −121.865 | −117.972 | −3.893 |  |
| O 32 | 4.07 | −122.230 | −118.068 | −4.162 |  |
| Th 47 | 4.09 | −68.877 | −64.884 | −3.993 |  |
| Li 10 | 4.65 | −43.445 | −39.346 | −4.099 |  |
| Li 11 | 4.65 | −43.443 | −39.346 | −4.097 |  |
| Th 48 | 4.93 | −68.854 | −64.884 | −3.970 |  |
| O 33 | 4.99 | −122.180 | −118.068 | −4.112 |  |
| O 34 | 5.36 | −122.017 | −117.972 | −4.046 |  |
| O 35 | 5.65 | −121.955 | −118.080 | −3.875 |  |
| Sr 42 | 6.08 | −64.368 | −59.430 | −4.938 |  |
| O 36 | 6.25 | −121.716 | −118.145 | −3.571 |  |
| Li 12 | 6.52 | −43.518 | −39.268 | −4.251 |  |

The 18 inner atoms' mean shift is −3.969 eV, with a scatter of 0.041.

So the crystal's valence top lies at 3.558 + (−3.969) = −0.411 eV on the slab's zero. The ionisation energy is 3.513 − (−0.411) = 3.924 eV. The electron affinity is that less the gap, 3.924 − 4.551 = −0.627 eV.

To test the mesh, the slab's starting geometry is run on 2×2×1 and on 3×3×1. The cores' potentials and the planar averages, on each in turn:

```
 average (electrostatic) potential at core
       1 -43.4469       2 -43.3429       3 -43.3671       4 -43.0870       5 -43.0768
       6 -43.1974       7 -43.1967       8 -43.0744       9 -43.0849      10 -43.3685
      11 -43.3422      12 -43.4485      13-121.7618      14-121.9324      15-121.9445
      16-122.1939      17-122.1047      18-121.7957      19-122.1248      20-122.0075
      21-121.8733      22-121.9045      23-121.8086      24-121.8590      25-121.8590
      26-121.8086      27-121.9045      28-121.8733      29-122.0075      30-122.1248
      31-121.7957      32-122.1047      33-122.1939      34-121.9445      35-121.9324
      36-121.7618      37 -64.3268      38 -63.2956      39 -63.2259      40 -63.2259
      41 -63.2956      42 -64.3268      43 -68.8049      44 -68.7942      45 -68.6598
      46 -68.6598      47 -68.7942      48 -68.8049

−12.94 3.425; −11.44 3.427; −9.94 3.430; −8.44 3.411; −6.94 2.204; −5.44 −5.339; −3.94 −5.245; −2.44 −2.930; −0.94 −4.286; 0.56 −5.340; 2.06 −2.941; 3.56 −4.036; 5.06 −5.918; 6.56 0.114; 8.06 3.376; 9.56 3.430; 11.06 3.428; 12.56 3.425

 average (electrostatic) potential at core
       1 -43.4461       2 -43.3408       3 -43.3647       4 -43.0831       5 -43.0716
       6 -43.1904       7 -43.1897       8 -43.0693       9 -43.0810      10 -43.3661
      11 -43.3402      12 -43.4477      13-121.7613      14-121.9329      15-121.9451
      16-122.1940      17-122.1043      18-121.7951      19-122.1248      20-122.0043
      21-121.8696      22-121.9012      23-121.8048      24-121.8550      25-121.8550
      26-121.8048      27-121.9012      28-121.8696      29-122.0043      30-122.1248
      31-121.7951      32-122.1043      33-122.1940      34-121.9451      35-121.9329
      36-121.7612      37 -64.3262      38 -63.2915      39 -63.2208      40 -63.2208
      41 -63.2915      42 -64.3262      43 -68.8022      44 -68.7915      45 -68.6548
      46 -68.6548      47 -68.7915      48 -68.8022

−12.94 3.423; −11.44 3.425; −9.94 3.427; −8.44 3.410; −6.94 2.204; −5.44 −5.338; −3.94 −5.244; −2.44 −2.928; −0.94 −4.283; 0.56 −5.336; 2.06 −2.938; 3.56 −4.035; 5.06 −5.918; 6.56 0.115; 8.06 3.375; 9.56 3.427; 11.06 3.426; 12.56 3.424
```

The vacuum level less the inner cores' mean is 3.424 − (−83.188) = 86.612 eV on the first, and 3.423 − (−83.183) = 86.606 on the second.

At each point of the relaxation the driver returned the mean vacuum level and the held cores' mean potential, in eV.

| Point | Vacuum | Cores | Difference |
| --- | --- | --- | --- |
| 1 | 3.424 | −83.188 | 86.612 |
| 2 | 3.532 | −83.394 | 86.926 |
| 3 | 3.513 | −83.354 | 86.867 |

For both energies the error in eV is 0.041 for the inner cores' scatter, 0.059 for the last step of the relaxation and 0.006 for the mesh, which combine as √(0.041² + 0.059² + 0.006²) = 0.072. The slab's highest filled level lies 0.05 eV below the crystal's valence top. Within the atoms' spheres it is 87% O p, 6% Th p and 5% Th f, with 51% on the 46% of the atoms that lie within 2.5 Å of the outermost. The slab's lowest empty level lies 1.57 eV below the crystal's conduction bottom. Within the atoms' spheres it is 25% O p, 23% Sr s and 12% Th f, with 90% on the 46% of the atoms that lie within 2.5 Å of the outermost.

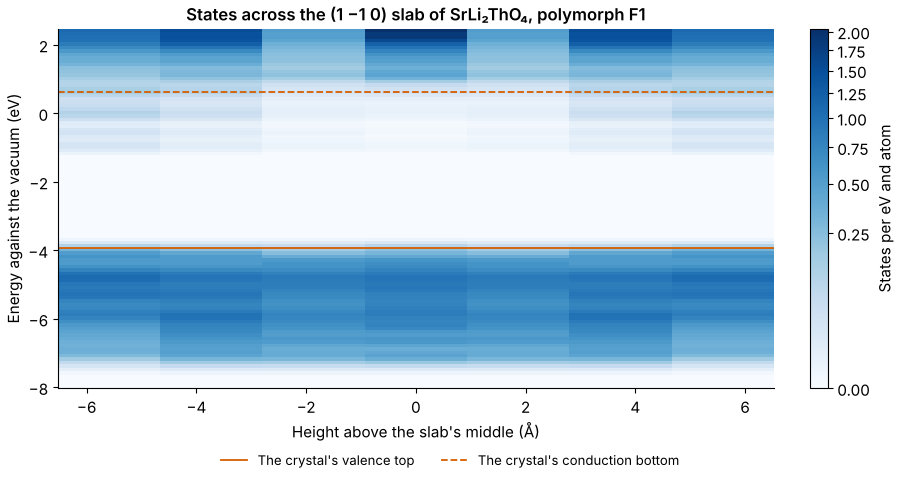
The density of states in slices across the (1 −1 0) slab in r²SCAN+rVV10, counting only what lies within the atoms' spheres, with each atom shared between its two nearest slices. It comes from a 2×2×1 mesh with each level broadened by a Gaussian of 0.1 eV, so edges are blurred and a wide band can show false dips. The colour scale is stretched at its low end, so that faint states show.

These are the states per eV and atom near the edges, by slices of height in Å, for the upper half of the slab. Energies are in eV from the crystal's valence top.

| Energy | −0.9 to 0.9 | 0.9 to 2.8 | 2.8 to 4.7 | 4.7 to 6.5 |
| --- | --- | --- | --- | --- |
| −2.45 | 0.570 | 0.529 | 0.725 | 0.458 |
| −2.25 | 0.781 | 0.650 | 0.782 | 0.549 |
| −2.05 | 0.794 | 0.755 | 0.973 | 0.777 |
| −1.85 | 0.854 | 0.725 | 0.885 | 0.820 |
| −1.65 | 0.780 | 0.615 | 0.760 | 0.697 |
| −1.45 | 0.796 | 0.707 | 0.905 | 0.908 |
| −1.25 | 0.891 | 0.777 | 0.887 | 0.929 |
| −1.05 | 0.902 | 0.853 | 0.858 | 0.925 |
| −0.85 | 0.956 | 0.884 | 0.951 | 1.077 |
| −0.65 | 0.781 | 0.679 | 0.705 | 0.784 |
| −0.45 | 0.653 | 0.605 | 0.532 | 0.534 |
| −0.25 | 0.414 | 0.380 | 0.536 | 0.605 |
| −0.05 | 0.228 | 0.161 | 0.231 | 0.317 |
| 0.15 | 0.019 | 0.012 | 0.013 | 0.018 |
| 0.35 | 0.000 | 0.000 | 0.000 | 0.000 |
| 0.55 | 0.000 | 0.000 | 0.000 | 0.000 |
| 0.75 | 0.000 | 0.000 | 0.000 | 0.000 |
| 0.95 | 0.000 | 0.000 | 0.000 | 0.000 |
| 2.95 | 0.001 | 0.002 | 0.008 | 0.026 |
| 3.15 | 0.000 | 0.001 | 0.004 | 0.011 |
| 3.35 | 0.000 | 0.002 | 0.011 | 0.030 |
| 3.55 | 0.000 | 0.000 | 0.003 | 0.008 |
| 3.75 | 0.001 | 0.002 | 0.019 | 0.042 |
| 3.95 | 0.004 | 0.006 | 0.048 | 0.113 |
| 4.15 | 0.003 | 0.004 | 0.023 | 0.056 |
| 4.35 | 0.006 | 0.006 | 0.027 | 0.045 |
| 4.55 | 0.030 | 0.026 | 0.105 | 0.153 |
| 4.75 | 0.065 | 0.035 | 0.094 | 0.103 |
| 4.95 | 0.328 | 0.155 | 0.219 | 0.154 |
| 5.15 | 0.424 | 0.204 | 0.286 | 0.219 |
| 5.35 | 0.405 | 0.187 | 0.366 | 0.320 |
| 5.55 | 0.522 | 0.229 | 0.458 | 0.369 |
| 5.75 | 0.770 | 0.269 | 0.705 | 0.561 |
| 5.95 | 1.201 | 0.347 | 1.226 | 0.866 |
| 6.15 | 1.857 | 0.496 | 1.470 | 1.014 |
| 6.35 | 2.044 | 0.513 | 1.542 | 1.092 |

### The hybrid's correction

A semilocal functional usually puts a crystal's filled levels too high and its gap too narrow. The effect of the hybrid HSE06 is found on a thin slab of 16 atoms cut on (001) and relaxed in PET-MAD, and on the crystal. Each is run in both functionals at one geometry, cutoff (500 eV) and mesh, so that those errors cancel. The slab gives the move of the valence top against the vacuum, and the crystal the change of the gap.

The thin slab in r²SCAN+rVV10, with its cycles, its levels at the two edges and its planar average:

```
       N       E                     dE             d eps       ncg     rms          rms(c)
DAV:   1    -0.293084762009E+03   -0.29308E+03   -0.49846E+00   900   0.125E+01    0.172E+01
DAV:   2    -0.293053025377E+03    0.31737E-01   -0.45376E-01   990   0.353E+00    0.132E+01
DAV:   3    -0.293041934012E+03    0.11091E-01   -0.11202E+00   945   0.450E+00    0.328E+00
DAV:   4    -0.293022778380E+03    0.19156E-01   -0.11741E-01  1065   0.154E+00    0.348E+00
DAV:   5    -0.293004137428E+03    0.18641E-01   -0.33340E-02   960   0.827E-01    0.216E+00
DAV:   6    -0.292992563731E+03    0.11574E-01   -0.65010E-02   960   0.111E+00    0.520E-01
DAV:   7    -0.292992735264E+03   -0.17153E-03   -0.52248E-03   885   0.275E-01    0.170E-01
DAV:   8    -0.292992817532E+03   -0.82268E-04   -0.54384E-04  1080   0.102E-01    0.149E-01
DAV:   9    -0.292992828484E+03   -0.10952E-04   -0.51153E-05   870   0.340E-02    0.105E-01
DAV:  10    -0.292992874294E+03   -0.45810E-04   -0.68829E-05   840   0.413E-02    0.229E-02
DAV:  11    -0.292992893661E+03   -0.19368E-04   -0.10609E-05   570   0.180E-02    0.330E-02
DAV:  12    -0.292992918930E+03   -0.25269E-04   -0.61094E-06   570   0.144E-02    0.188E-02
DAV:  13    -0.292992929389E+03   -0.10459E-04   -0.25211E-06   540   0.105E-02    0.998E-03
DAV:  14    -0.292992946966E+03   -0.17577E-04   -0.37351E-06   540   0.124E-02    0.340E-03
DAV:  15    -0.292992956168E+03   -0.92026E-05   -0.68091E-06   615   0.922E-03    0.128E-02
DAV:  16    -0.292992963174E+03   -0.70056E-05   -0.14194E-06   570   0.660E-03    0.158E-02
DAV:  17    -0.292992972032E+03   -0.88578E-05   -0.39692E-06   585   0.640E-03    0.603E-03
DAV:  18    -0.292992977217E+03   -0.51849E-05   -0.14765E-06   570   0.661E-03    0.288E-03
DAV:  19    -0.292992980584E+03   -0.33675E-05   -0.14850E-06   555   0.594E-03
   1 F= -.29299298E+03 E0= -.29299298E+03  d E =-.196673E-20

 k-point     1 :       0.0000    0.0000    0.0000
  band No.  band energies     occupation 
     50      -1.4788      2.00000
     51      -1.1692      2.00000
     52      -0.8752      2.00000
     53       1.0391      0.00000
     54       1.2109      0.00000
     55       2.1173      0.00000

−9.96 1.797; −9.46 1.797; −8.96 1.797; −8.46 1.797; −7.96 1.796; −7.46 1.796; −6.96 1.795; −6.46 1.795; −5.96 1.793; −5.46 1.790; −4.96 1.779; −4.46 1.746; −3.96 1.623; −3.46 1.033; −2.96 −0.747; −2.46 −3.074; −1.96 −3.448; −1.46 −5.517; −0.96 −4.987; −0.46 −4.743; 0.04 −6.066; 0.54 −4.365; 1.04 −5.600; 1.54 −4.686; 2.04 −3.710; 2.54 −2.568; 3.04 −0.393; 3.54 1.224; 4.04 1.659; 4.54 1.755; 5.04 1.782; 5.54 1.791; 6.04 1.794; 6.54 1.795; 7.04 1.796; 7.54 1.796; 8.04 1.796; 8.54 1.797; 9.04 1.797; 9.54 1.797; 10.04 1.797
```

The crystal in r²SCAN+rVV10:

```
       N       E                     dE             d eps       ncg     rms          rms(c)
DAV:   1    -0.297341781688E+03   -0.29734E+03   -0.45628E+00  2190   0.121E+01    0.149E+01
DAV:   2    -0.297196693957E+03    0.14509E+00   -0.71307E-01  2400   0.533E+00    0.753E+00
DAV:   3    -0.297191048557E+03    0.56454E-02   -0.15223E-01  2505   0.160E+00    0.223E+00
DAV:   4    -0.297190311334E+03    0.73722E-03   -0.15464E-02  2475   0.757E-01    0.164E+00
DAV:   5    -0.297190258026E+03    0.53307E-04   -0.14282E-03  2595   0.216E-01    0.262E-01
DAV:   6    -0.297190191749E+03    0.66277E-04   -0.47077E-04  2325   0.110E-01    0.656E-02
DAV:   7    -0.297190182267E+03    0.94821E-05   -0.71006E-05  2475   0.421E-02    0.341E-02
DAV:   8    -0.297190179525E+03    0.27421E-05   -0.65961E-06  1605   0.199E-02
   1 F= -.29719018E+03 E0= -.29719018E+03  d E =-.156515E-44

 k-point     1 :       0.0000    0.0000    0.0000
  band No.  band energies     occupation 
     50       2.9955      2.00000
     51       3.0682      2.00000
     52       3.5591      2.00000
     53       8.1098      0.00000
     54       9.0592      0.00000
     55       9.1905      0.00000
```

The thin slab in HSE06, with its cycles, its levels at the two edges and its planar average:

```
       N       E                     dE             d eps       ncg     rms          rms(c)
DAV:   1    -0.146414175341E+03   -0.14641E+03   -0.44533E+00   816   0.134E+01    0.566E+00
DAV:   2    -0.146460529386E+03   -0.46354E-01   -0.50440E-01   900   0.335E+00    0.293E+00
DAV:   3    -0.146381016785E+03    0.79513E-01   -0.29669E-01   888   0.236E+00    0.362E+00
DAV:   4    -0.146394418132E+03   -0.13401E-01   -0.53743E-02   828   0.904E-01    0.470E+00
DAV:   5    -0.146424847436E+03   -0.30429E-01   -0.14575E-01   936   0.159E+00    0.592E+00
DAV:   6    -0.146460404098E+03   -0.35557E-01   -0.88883E-02   900   0.109E+00    0.772E+00
DAV:   7    -0.146547026748E+03   -0.86623E-01   -0.13334E-01   924   0.144E+00    0.988E+00
DAV:   8    -0.146575199029E+03   -0.28172E-01   -0.42858E-02   936   0.771E-01    0.114E+01
DAV:   9    -0.146576652944E+03   -0.14539E-02   -0.44213E-03  1080   0.255E-01    0.116E+01
DAV:  10    -0.146585028507E+03   -0.83756E-02   -0.14245E-03  1080   0.154E-01    0.117E+01
DAV:  11    -0.146564286298E+03    0.20742E-01   -0.16098E-03   864   0.205E-01    0.118E+01
DAV:  12    -0.146554694453E+03    0.95918E-02   -0.17588E-03   876   0.165E-01    0.121E+01
DAV:  13    -0.146553751179E+03    0.94327E-03   -0.31320E-04   972   0.668E-02    0.120E+01
DAV:  14    -0.146584021734E+03   -0.30271E-01   -0.52693E-03   876   0.333E-01    0.115E+01
DAV:  15    -0.146618039660E+03   -0.34018E-01   -0.13298E-02   852   0.451E-01    0.103E+01
DAV:  16    -0.146601016672E+03    0.17023E-01   -0.11285E-03   960   0.178E-01    0.988E+00
DAV:  17    -0.146568617561E+03    0.32399E-01   -0.59149E-03   816   0.375E-01    0.919E+00
DAV:  18    -0.146472292454E+03    0.96325E-01   -0.81089E-02   924   0.130E+00    0.712E+00
DAV:  19    -0.146447074622E+03    0.25218E-01   -0.44403E-02   864   0.843E-01    0.596E+00
DAV:  20    -0.146404984794E+03    0.42090E-01   -0.65211E-02   924   0.111E+00    0.440E+00
DAV:  21    -0.146367924673E+03    0.37060E-01   -0.18968E-01   900   0.193E+00    0.144E+00
DAV:  22    -0.146377380810E+03   -0.94561E-02   -0.48820E-02   936   0.832E-01    0.456E-01
DAV:  23    -0.146380260537E+03   -0.28797E-02   -0.15063E-02   948   0.518E-01    0.506E-01
DAV:  24    -0.146380140874E+03    0.11966E-03   -0.14161E-03   912   0.135E-01    0.526E-01
DAV:  25    -0.146379722890E+03    0.41798E-03   -0.21238E-04   780   0.730E-02    0.441E-01
DAV:  26    -0.146379077138E+03    0.64575E-03   -0.22915E-03   840   0.220E-01    0.193E-01
DAV:  27    -0.146379224707E+03   -0.14757E-03   -0.18249E-03   804   0.175E-01    0.162E-01
DAV:  28    -0.146379456362E+03   -0.23166E-03   -0.74963E-04  1008   0.106E-01    0.242E-01
DAV:  29    -0.146379481863E+03   -0.25500E-04   -0.62803E-05   900   0.283E-02    0.281E-01
DAV:  30    -0.146379785856E+03   -0.30399E-03   -0.34480E-04   864   0.863E-02    0.382E-01
DAV:  31    -0.146380242734E+03   -0.45688E-03   -0.59468E-04   852   0.104E-01    0.532E-01
DAV:  32    -0.146380387944E+03   -0.14521E-03   -0.16042E-04   912   0.476E-02    0.586E-01
DAV:  33    -0.146380475078E+03   -0.87134E-04   -0.35743E-05   960   0.241E-02    0.612E-01
DAV:  34    -0.146380015806E+03    0.45927E-03   -0.21618E-04   840   0.724E-02    0.520E-01
DAV:  35    -0.146379787254E+03    0.22855E-03   -0.28106E-04   780   0.706E-02    0.417E-01
DAV:  36    -0.146379558195E+03    0.22906E-03   -0.43560E-04   840   0.897E-02    0.293E-01
DAV:  37    -0.146379424537E+03    0.13366E-03   -0.57278E-04   900   0.991E-02    0.153E-01
DAV:  38    -0.146379430256E+03   -0.57186E-05   -0.23251E-04   924   0.601E-02    0.784E-02
DAV:  39    -0.146379445292E+03   -0.15036E-04   -0.35774E-05   924   0.226E-02    0.568E-02
DAV:  40    -0.146379450843E+03   -0.55505E-05   -0.24928E-06   456   0.746E-03    0.509E-02
DAV:  41    -0.146379452375E+03   -0.15320E-05   -0.17546E-06   504   0.732E-03
   1 F= -.14637945E+03 E0= -.14637945E+03  d E =-.387707E-32

 k-point     1 :       0.0000    0.0000    0.0000
  band No.  band energies     occupation 
     50      -2.1183      2.00000
     51      -1.8044      2.00000
     52      -1.4920      2.00000
     53       1.0462      0.00000
     54       1.1962      0.00000
     55       2.0741      0.00000

−9.96 1.744; −9.46 1.744; −8.96 1.744; −8.46 1.744; −7.96 1.745; −7.46 1.745; −6.96 1.746; −6.46 1.746; −5.96 1.745; −5.46 1.743; −4.96 1.735; −4.46 1.707; −3.96 1.596; −3.46 1.030; −2.96 −0.702; −2.46 −2.973; −1.96 −3.296; −1.46 −5.363; −0.96 −4.883; −0.46 −4.673; 0.04 −6.009; 0.54 −4.290; 1.04 −5.488; 1.54 −4.538; 2.04 −3.563; 2.54 −2.479; 3.04 −0.358; 3.54 1.215; 4.04 1.630; 4.54 1.715; 5.04 1.737; 5.54 1.744; 6.04 1.746; 6.54 1.746; 7.04 1.746; 7.54 1.745; 8.04 1.745; 8.54 1.744; 9.04 1.744; 9.54 1.744; 10.04 1.744
```

The crystal in HSE06:

```
       N       E                     dE             d eps       ncg     rms          rms(c)
DAV:   1    -0.149517454267E+03   -0.14952E+03   -0.35136E+00  1904   0.139E+01    0.530E+00
DAV:   2    -0.149549205396E+03   -0.31751E-01   -0.44647E-01  2112   0.361E+00    0.294E+00
DAV:   3    -0.149477366745E+03    0.71839E-01   -0.27549E-01  2032   0.263E+00    0.375E+00
DAV:   4    -0.149492577345E+03   -0.15211E-01   -0.77177E-02  2088   0.111E+00    0.479E+00
DAV:   5    -0.149590217813E+03   -0.97640E-01   -0.30524E-01  2248   0.285E+00    0.843E+00
DAV:   6    -0.149489767842E+03    0.10045E+00   -0.10597E-01  2072   0.237E+00    0.430E+00
DAV:   7    -0.149482569027E+03    0.71988E-02   -0.47175E-01  2224   0.369E+00    0.216E+00
DAV:   8    -0.149491020670E+03   -0.84516E-02   -0.31221E-02  2032   0.792E-01    0.188E+00
DAV:   9    -0.149484736179E+03    0.62845E-02   -0.41282E-03  2168   0.393E-01    0.135E+00
DAV:  10    -0.149484370477E+03    0.36570E-03   -0.10155E-03  2088   0.150E-01    0.132E+00
DAV:  11    -0.149481803910E+03    0.25666E-02   -0.31889E-03  2240   0.289E-01    0.999E-01
DAV:  12    -0.149480121015E+03    0.16829E-02   -0.11184E-02  2240   0.534E-01    0.169E-01
DAV:  13    -0.149480799741E+03   -0.67873E-03   -0.27075E-03  2104   0.212E-01    0.123E-01
DAV:  14    -0.149480947853E+03   -0.14811E-03   -0.37081E-04  2536   0.809E-02    0.205E-01
DAV:  15    -0.149480963250E+03   -0.15397E-04   -0.39294E-05  2232   0.247E-02    0.226E-01
DAV:  16    -0.149480952811E+03    0.10439E-04   -0.12407E-06  1272   0.677E-03    0.232E-01
DAV:  17    -0.149480833649E+03    0.11916E-03   -0.87017E-05  2000   0.517E-02    0.193E-01
DAV:  18    -0.149480794085E+03    0.39564E-04   -0.75751E-05  2104   0.395E-02    0.149E-01
DAV:  19    -0.149480789583E+03    0.45019E-05   -0.17005E-05  1936   0.174E-02    0.126E-01
DAV:  20    -0.149480771160E+03    0.18423E-04   -0.18886E-05  2072   0.215E-02    0.997E-02
DAV:  21    -0.149480761378E+03    0.97820E-05   -0.15871E-05  1880   0.183E-02    0.768E-02
DAV:  22    -0.149480760066E+03    0.13119E-05   -0.23254E-06  1128   0.910E-03
   1 F= -.14948076E+03 E0= -.14948076E+03  d E =-.144631E-45

 k-point     1 :       0.0000    0.0000    0.0000
  band No.  band energies     occupation 
     50       2.2700      2.00000
     51       2.3133      2.00000
     52       2.8448      2.00000
     53       8.4431      0.00000
     54       9.5130      0.00000
     55       9.6858      0.00000
```

| eV | r²SCAN+rVV10 | HSE06 |
| --- | --- | --- |
| Slab (3×2×1): vacuum level | 1.797 | 1.744 |
| Slab: highest filled level | −0.875 | −1.492 |
| Slab: their difference | 2.672 | 3.236 |
| Crystal (3×3×2): highest filled level | 3.559 | 2.845 |
| Crystal: lowest empty level | 8.110 | 8.443 |
| Crystal: gap on that mesh | 4.551 | 5.598 |

HSE06 changes the ionisation energy by 3.236 − 2.672 = +0.564 eV, and the gap by +1.047 eV, to 5.60. The electron affinity therefore changes by −0.483 eV. These changes are applied to every face, which assumes that the thin slab's levels respond as the crystal's do. As a test, the thin slab's own gap goes from 1.914 to 2.538 eV, a change that differs from the crystal's by 0.423 eV. That is taken as the error of the shift, though it tests the gap and not the valence top alone.

### The alignment

| Face | Ionisation energy, r²SCAN+rVV10 (eV) | Electron affinity (eV) | Ionisation energy, shifted by HSE06 (eV) | Electron affinity (eV) |
| --- | --- | --- | --- | --- |
| (1 0 −1) | 4.44 | −0.11 | 5.01 | −0.59 |
| (120) | 4.40 | −0.15 | 4.97 | −0.63 |
| (1 −1 0) | 3.92 | −0.63 | 4.49 | −1.11 |

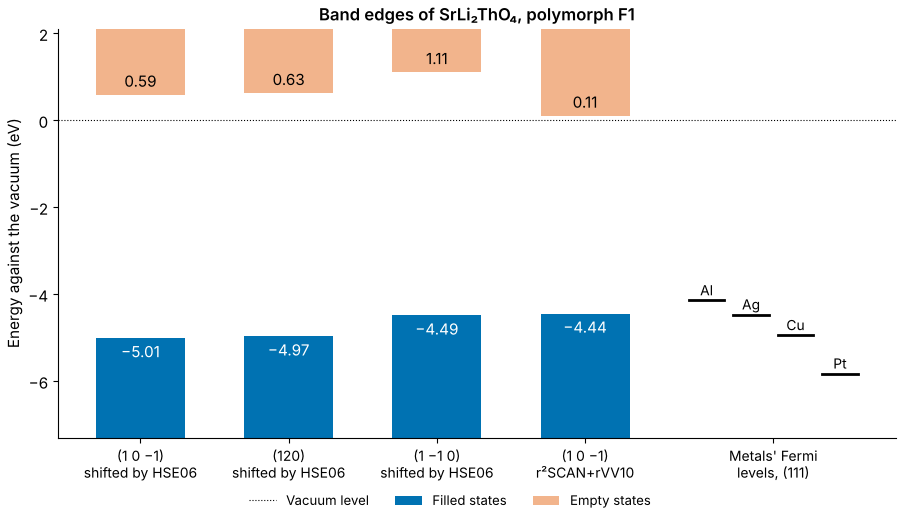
The band edges against the vacuum, face by face, beside the Fermi levels of metals as calculated in r²SCAN+rVV10.

In r²SCAN+rVV10 the (1 0 −1) slab has an empty level 1.04 eV below the conduction bottom, with 77% of it on the outer 28% of the atoms.

By the Schottky–Mott rule a metal of work function Φ has a barrier of Φ less the affinity for electrons, and of the ionisation energy less Φ for holes. A negative barrier means that carriers spill in. Real interfaces have states of their own, which draw the barriers toward a common value. The metals' work functions come from (111) slabs, calculated in r²SCAN+rVV10 by the same method. For each, the Fermi level and the planar average were:

```
Al, 9 layers, 20×20×1 mesh

 E-fermi :   4.0038     XC(G=0):  -7.6679     alpha+bet : -9.9940

−14.64 8.146; −13.14 8.146; −11.64 8.032; −10.14 3.371; −8.64 −3.695; −7.14 −11.490; −5.64 3.044; −4.14 −6.661; −2.64 −9.401; −1.14 3.188; 0.36 −9.142; 1.86 −6.858; 3.36 3.047; 4.86 −11.383; 6.36 −4.547; 7.86 2.814; 9.36 −13.411; 10.86 7.278; 12.36 8.130; 13.86 8.147; 15.36 8.145
```

So Al has 8.146 − (4.004) = 4.14 eV.

```
Ag, 9 layers, 20×20×1 mesh

 E-fermi :   3.0705     XC(G=0):  -8.9833     alpha+bet : -6.3007

−15.12 7.538; −13.62 7.537; −12.12 7.489; −10.62 5.384; −9.12 −10.134; −7.62 −4.396; −6.12 2.654; −4.62 −13.264; −3.12 0.235; −1.62 −0.237; −0.12 −13.071; 1.38 2.918; 2.88 −5.026; 4.38 −9.917; 5.88 3.656; 7.38 −9.875; 8.88 −4.741; 10.38 3.585; 11.88 7.450; 13.38 7.536; 14.88 7.538
```

So Ag has 7.538 − (3.070) = 4.47 eV.

```
Cu, 10 layers, 22×22×1 mesh

 E-fermi :   1.7365     XC(G=0):  -9.4817     alpha+bet : -7.3724

−14.81 6.679; −13.31 6.674; −11.81 6.627; −10.31 4.255; −8.81 −5.879; −7.31 −8.695; −5.81 −1.137; −4.31 0.255; −2.81 −7.567; −1.31 −7.301; 0.19 0.661; 1.69 −1.623; 3.19 −9.003; 4.69 −5.147; 6.19 1.355; 7.69 −3.765; 9.19 −9.046; 10.69 5.743; 12.19 6.656; 13.69 6.675; 15.19 6.680
```

So Cu has 6.679 − (1.736) = 4.94 eV.

```
Pt, 9 layers, 20×20×1 mesh

 E-fermi :   4.3449     XC(G=0): -10.1580     alpha+bet : -9.2344

−14.69 10.172; −13.19 10.170; −11.69 10.127; −10.19 6.765; −8.69 −10.223; −7.19 −10.721; −5.69 3.965; −4.19 −12.144; −2.69 −10.215; −1.19 3.995; 0.31 −12.902; 1.81 −9.117; 3.31 3.831; 4.81 −13.684; 6.31 −8.427; 7.81 4.113; 9.31 −14.334; 10.81 9.616; 12.31 10.164; 13.81 10.171; 15.31 10.172
```

So Pt has 10.172 − (4.345) = 5.83 eV.

The barriers are those on (1 0 −1) in the HSE06-shifted levels, whose ionisation energy is 5.01 eV and affinity −0.59 eV. Another face's differ as its edges do.

| Metal | Φ on (111) (eV) | Barrier for electrons (eV) | Barrier for holes (eV) |
| --- | --- | --- | --- |
| Al | 4.14 | 4.73 | 0.87 |
| Ag | 4.47 | 5.06 | 0.54 |
| Cu | 4.94 | 5.53 | 0.06 |
| Pt | 5.83 | 6.42 | −0.82 |



### Result

On (1 0 −1), the lowest of the faces that give band edges in DFT, the ionisation energy is 5.01 ± 0.51 eV and the electron affinity −0.59 ± 0.51 eV in the HSE06-shifted levels, with a gap of 5.60 eV. The error in eV is 0.012 for the inner cores' scatter, 0.281 for the last step of the relaxation, 0.006 for the mesh and 0.423 for the hybrid's shift, which combine as √(0.012² + 0.281² + 0.006² + 0.423²) = 0.508, and leaves out the functional's own. In r²SCAN+rVV10 they are 4.44 and −0.11 eV, which shows how much the functional matters. In the HSE06-shifted levels they are 4.97 and −0.63 eV on (120) and 4.49 and −1.11 eV on (1 −1 0). A negative affinity puts the conduction bottom above the vacuum.

By the Schottky–Mott rule, which ignores the interface's own states, the barrier for electrons from Al is 4.73 eV, and that for holes from Pt is none. Water's redox levels weren't simulated, so nothing is claimed about splitting it.

### Limits

The faces are clean and in vacuum. Water, adsorbates or another termination add dipoles, which would move these levels. Spin–orbit coupling is left out, and would move an edge that lies on a heavy element.

The electronic cycles of (1 0 −1) met their limit on the energy while the density's residual was still 0.055, so its levels against the vacuum are less sure than an error bar would say.

Further known sources of error: the slab's atoms that were held still.

## Adsorption of small molecules on SrLi₂ThO₄, polymorph F1

### Set-up

The slabs are cut from polymorph F1, in its state F1-1, as DFT relaxed it. Its indices are those of the surface energies.

The adsorption energy is E = E_both − E_slab − E_molecule, which is negative where the molecule binds. It bears on how the crystal takes to air, and on its use as a sensor or a catalyst.

The face is (1 −1 0), on its best cut. It is in a slab of 96 atoms whose surface cell is 12.42 by 7.36 Å at 86.9°, with one molecule in it. The sites are searched in PET-MAD, an open machine-learned potential trained on r²SCAN, with the D3 dispersion correction added. In each try the molecule is turned at random, lowered at a random place until it touches, and relaxed together with 30 of the slab's atoms. Those over 4 Å under the top are held. Water is also started split, as OH and H. A molecule counts as split if its own bonds have changed. After each try the molecule is taken away and the face relaxed again. If that lies over 0.05 eV under the clean face, the molecule has also set off a change of the face, and E_slab is the changed face's energy. A try doesn't count if it gains over 6 eV, if it only swaps an H with the slab, or if the molecule or a piece of it ends over 4.5 Å from the slab.

### The search

PET-MAD returned −719.5433 eV for the clean slab, and the following for the molecules alone.

| Molecule | Energy (eV) | Bonds (Å) |
| --- | --- | --- |
| H₂O | −15.3019 | O–H 0.96, O–H 0.96 |
| CO₂ | −24.7570 | C–O 1.16, C–O 1.16 |
| CO | −16.0395 | O–C 1.13 |
| NH₃ | −20.7768 | N–H 1.01, N–H 1.01, N–H 1.01 |

#### H₂O

The contacts are the shortest distance from each of the molecule's elements to the slab, and name the molecule's atom first. The height is its mean above the face's outermost atom.

| Started | Ended | Energy (eV) | E_slab (eV) | Adsorption energy (eV) | Its bonds (Å) | Closest contacts (Å) | Height (Å) | Face's largest move (Å) | Counts |
| --- | --- | --- | --- | --- | --- | --- | --- | --- | --- |
| split | split | −736.5459 | −719.5433 | −1.701 | O–H 0.96 | H–O 0.96, O–Th 2.38 | 0.56 | 0.31 | yes |
| split | split | −736.5455 | −719.5433 | −1.700 | O–H 0.96 | H–O 0.96, O–Th 2.39 | 0.57 | 0.32 | yes |
| split | split | −736.4974 | −719.5433 | −1.652 | O–H 0.96 | H–O 0.99, O–Sr 2.48 | 0.68 | 0.54 | yes |
| split | split | −736.4831 | −719.5433 | −1.638 | O–H 0.96 | H–O 0.96, O–Li 1.84 | 1.24 | 0.44 | yes |
| whole | split | −736.4816 | −719.5433 | −1.636 | O–H 0.96 | H–O 0.97, O–Li 1.88 | 0.85 | 0.62 | yes |
| whole | split | −736.4813 | −719.5433 | −1.636 | O–H 0.96 | H–O 0.96, O–Li 1.88 | 0.84 | 0.62 | yes |
| split | split | −736.4801 | −719.5433 | −1.635 | O–H 0.96 | H–O 0.96, O–Li 1.84 | 1.26 | 0.43 | yes |
| whole | split | −736.4769 | −719.5433 | −1.632 | O–H 0.96 | H–O 0.97, O–Li 1.89 | 0.83 | 0.63 | yes |
| split | split | −736.4768 | −719.5433 | −1.632 | O–H 0.96 | H–O 0.96, O–Li 1.88 | 0.83 | 0.62 | yes |
| split | split | −736.4745 | −719.5433 | −1.629 | O–H 0.96 | H–O 0.97, O–Li 1.89 | 0.80 | 0.64 | yes |
| split | split | −736.4690 | −719.5433 | −1.624 | O–H 0.96 | H–O 0.97, O–Li 1.90 | 0.76 | 0.57 | yes |
| split | split | −736.3801 | −719.5433 | −1.535 | O–H 0.96 | H–O 0.96, O–Th 2.39 | 0.77 | 0.44 | yes |
| whole | split | −736.3530 | −719.5433 | −1.508 | O–H 0.96 | H–O 0.99, O–Li 1.93 | 0.85 | 1.00 | yes |
| whole | split | −736.2941 | −719.5433 | −1.449 | O–H 0.96 | H–O 0.99, O–Li 1.97 | 0.43 | 0.48 | yes |
| split | whole | −736.0374 | −719.5433 | −1.192 | O–H 0.96, O–H 1.03 | H–O 1.57, O–Sr 2.58 | 1.11 | 0.36 | yes |
| whole | whole | −736.0367 | −719.5433 | −1.191 | O–H 0.96, O–H 1.04 | H–O 1.56, O–Sr 2.58 | 1.11 | 0.26 | yes |
| split | split | −735.9270 | −719.5433 | −1.082 | O–H 0.96 | H–O 1.02, O–Sr 2.27 | 1.63 | 0.30 | yes |
| whole | whole | −735.8710 | −719.5433 | −1.026 | O–H 0.96, O–H 1.09 | H–O 1.40, O–O 2.45 | 1.52 | 0.15 | yes |
| whole | whole | −735.8690 | −719.5433 | −1.024 | O–H 0.96, O–H 1.07 | H–O 1.45, O–Sr 2.46 | 1.77 | 0.46 | yes |
| whole | whole | −735.8675 | −719.5433 | −1.022 | O–H 0.96, O–H 1.07 | H–O 1.45, O–Sr 2.46 | 1.76 | 0.30 | yes |
| whole | whole | −735.8660 | −719.5433 | −1.021 | O–H 0.96, O–H 1.07 | H–O 1.44, O–O 2.47 | 1.70 | 0.15 | yes |
| whole | whole | −735.8474 | −719.5433 | −1.002 | O–H 0.96, O–H 1.06 | H–O 1.45, O–O 2.48 | 1.73 | 0.16 | yes |
| whole | whole | −735.6669 | −719.5433 | −0.822 | O–H 0.97, O–H 0.97 | H–O 2.45, O–Sr 2.86 | 0.98 | 0.52 | yes |
| whole | whole | −735.6452 | −719.5433 | −0.800 | O–H 0.96, O–H 1.03 | H–O 1.56, O–Li 1.96 | 1.79 | 0.32 | yes |
| whole | whole | −735.5834 | −719.5433 | −0.738 | O–H 0.96, O–H 0.96 | O–Li 2.15, H–Li 2.52 | 2.00 | 0.44 | yes |
| split | split | −734.4537 | −719.5433 | 0.391 | O–H 0.96 | O–Li 1.91, H–Li 2.17 | 0.96 | 1.81 | yes, though still falling |
| split | split | −734.2428 | −719.5433 | 0.602 | O–H 0.96 | H–Li 1.90, O–Li 2.11 | 0.64 | 1.01 | yes |
| split | split | −734.1895 | −719.5433 | 0.656 | O–H 0.95 | H–Li 1.90, O–Li 1.94 | 0.69 | 0.51 | yes |

#### CO₂

| Started | Ended | Energy (eV) | E_slab (eV) | Adsorption energy (eV) | Its bonds (Å) | Closest contacts (Å) | Height (Å) | Face's largest move (Å) | Counts |
| --- | --- | --- | --- | --- | --- | --- | --- | --- | --- |
| whole | whole | −746.5300 | −719.5433 | −2.230 | C–O 1.24, C–O 1.29 | C–O 1.36, O–Li 1.99 | 0.57 | 0.39 | yes |
| whole | whole | −746.5294 | −719.5433 | −2.229 | C–O 1.24, C–O 1.29 | C–O 1.36, O–Li 1.99 | 0.58 | 0.41 | yes |
| whole | whole | −746.5155 | −719.5433 | −2.215 | C–O 1.24, C–O 1.29 | C–O 1.36, O–Li 1.97 | 0.55 | 0.44 | yes, though still falling |
| whole | whole | −744.9492 | −719.5433 | −0.649 | C–O 1.19, C–O 1.21 | C–O 2.13, O–Li 2.25 | 1.80 | 0.24 | yes, though still falling |
| whole | whole | −744.9262 | −719.5433 | −0.626 | C–O 1.15, C–O 1.17 | O–Li 2.11, C–Li 2.83 | 2.68 | 0.40 | yes |
| whole | whole | −744.9143 | −719.5433 | −0.614 | C–O 1.15, C–O 1.17 | O–Li 2.11, C–Li 2.87 | 2.81 | 0.12 | yes |
| whole | whole | −744.8955 | −719.5433 | −0.595 | C–O 1.16, C–O 1.17 | O–Sr 2.85, C–Li 3.25 | 2.65 | 0.20 | yes |
| whole | whole | −744.8751 | −719.5433 | −0.575 | C–O 1.16, C–O 1.16 | O–Sr 2.86, C–Li 3.19 | 2.67 | 0.14 | yes |
| whole | whole | −744.8471 | −719.5433 | −0.547 | C–O 1.16, C–O 1.17 | C–O 2.56, O–Sr 2.70 | 1.65 | 0.15 | yes |
| whole | whole | −744.8291 | −719.5433 | −0.529 | C–O 1.16, C–O 1.17 | O–Sr 2.89, C–Sr 3.76 | 2.73 | 0.09 | yes |
| whole | whole | −744.8135 | −719.5433 | −0.513 | C–O 1.16, C–O 1.17 | O–Sr 2.96, C–Sr 3.74 | 3.14 | 0.38 | yes |
| whole | whole | −744.7699 | −719.5433 | −0.470 | C–O 1.16, C–O 1.17 | O–Sr 2.82, C–Sr 3.97 | 3.11 | 0.05 | yes |
| whole | whole | −744.7662 | −719.5433 | −0.466 | C–O 1.16, C–O 1.16 | O–Li 2.66, C–Li 3.59 | 2.97 | 0.14 | yes |
| whole | whole | −744.7373 | −719.5433 | −0.437 | C–O 1.16, C–O 1.16 | C–O 3.08, O–O 3.25 | 2.14 | 0.08 | yes |

#### CO

| Started | Ended | Energy (eV) | E_slab (eV) | Adsorption energy (eV) | Its bonds (Å) | Closest contacts (Å) | Height (Å) | Face's largest move (Å) | Counts |
| --- | --- | --- | --- | --- | --- | --- | --- | --- | --- |
| whole | whole | −736.1124 | −719.5433 | −0.530 | O–C 1.14 | C–Li 2.37, O–Sr 2.91 | 1.19 | 0.11 | yes |
| whole | whole | −736.1010 | −719.5433 | −0.518 | O–C 1.14 | C–O 2.25, O–O 2.79 | 1.18 | 0.14 | yes |
| whole | whole | −736.1008 | −719.5433 | −0.518 | O–C 1.14 | C–O 2.28, O–O 2.80 | 1.20 | 0.14 | yes |
| whole | whole | −736.0779 | −719.5433 | −0.495 | O–C 1.14 | C–O 2.88, O–Li 3.02 | 1.27 | 0.07 | yes |
| whole | whole | −736.0339 | −719.5433 | −0.451 | O–C 1.13 | O–Li 2.49, C–Li 2.77 | 2.03 | 0.17 | yes |
| whole | whole | −736.0236 | −719.5433 | −0.441 | O–C 1.13 | C–Li 2.34, O–Li 3.37 | 2.35 | 0.22 | yes |
| whole | whole | −736.0124 | −719.5433 | −0.430 | O–C 1.14 | C–Li 2.30, O–Sr 2.98 | 1.81 | 0.11 | yes |
| whole | whole | −735.9925 | −719.5433 | −0.410 | O–C 1.13 | C–Sr 2.92, O–Sr 4.00 | 2.56 | 0.04 | yes |
| whole | whole | −735.9758 | −719.5433 | −0.393 | O–C 1.13 | C–Sr 2.91, O–O 3.82 | 2.40 | 0.05 | yes |
| whole | whole | −735.9404 | −719.5433 | −0.358 | O–C 1.13 | C–Sr 2.90, O–O 3.58 | 2.72 | 0.05 | yes |
| whole | whole | −735.9391 | −719.5433 | −0.356 | O–C 1.13 | C–Sr 2.96, O–Sr 4.07 | 3.06 | 0.05 | yes |
| whole | whole | −735.8441 | −719.5433 | −0.261 | O–C 1.13 | O–Li 2.55, C–Li 2.85 | 2.07 | 0.05 | yes |
| whole | whole | −735.8321 | −719.5433 | −0.249 | O–C 1.13 | O–Li 2.29, C–Li 2.74 | 2.34 | 0.12 | yes |
| whole | whole | −735.7718 | −719.5433 | −0.189 | O–C 1.14 | C–O 2.90, O–O 3.32 | 1.84 | 0.07 | yes |

#### NH₃

| Started | Ended | Energy (eV) | E_slab (eV) | Adsorption energy (eV) | Its bonds (Å) | Closest contacts (Å) | Height (Å) | Face's largest move (Å) | Counts |
| --- | --- | --- | --- | --- | --- | --- | --- | --- | --- |
| whole | whole | −741.2974 | −719.5433 | −0.977 | N–H 1.01, N–H 1.01, N–H 1.04 | H–O 1.93, N–Sr 2.74 | 1.49 | 0.41 | yes |
| whole | whole | −741.2965 | −719.5433 | −0.976 | N–H 1.01, N–H 1.01, N–H 1.04 | H–O 1.95, N–Sr 2.75 | 1.51 | 0.33 | yes |
| whole | whole | −741.2941 | −719.5433 | −0.974 | N–H 1.01, N–H 1.01, N–H 1.04 | H–O 1.93, N–Sr 2.75 | 1.50 | 0.19 | yes |
| whole | whole | −741.2579 | −719.5433 | −0.938 | N–H 1.01, N–H 1.01, N–H 1.04 | H–O 1.90, N–Sr 2.76 | 1.41 | 0.21 | yes |
| whole | whole | −741.2373 | −719.5433 | −0.917 | N–H 1.01, N–H 1.03, N–H 1.03 | H–O 1.94, N–O 2.89 | 1.06 | 0.41 | yes |
| whole | whole | −741.1177 | −719.5433 | −0.798 | N–H 1.01, N–H 1.01, N–H 1.03 | H–O 2.03, N–Sr 2.74 | 1.97 | 0.06 | yes |
| whole | whole | −741.1170 | −719.5433 | −0.797 | N–H 1.01, N–H 1.01, N–H 1.03 | H–O 2.04, N–Sr 2.74 | 1.98 | 0.06 | yes |
| whole | whole | −741.1156 | −719.5433 | −0.796 | N–H 1.01, N–H 1.01, N–H 1.03 | H–O 2.01, N–Sr 2.73 | 2.21 | 0.07 | yes |
| whole | whole | −741.1154 | −719.5433 | −0.795 | N–H 1.01, N–H 1.01, N–H 1.03 | H–O 2.16, N–Sr 2.73 | 2.31 | 0.11 | yes |
| whole | whole | −741.0812 | −719.5433 | −0.761 | N–H 1.01, N–H 1.01, N–H 1.02 | N–Sr 2.76, H–O 2.79 | 2.55 | 0.05 | yes |
| whole | whole | −741.0573 | −719.5433 | −0.737 | N–H 1.01, N–H 1.01, N–H 1.02 | H–Li 2.34, N–Li 2.80 | 1.88 | 0.21 | yes |
| whole | whole | −741.0280 | −719.5433 | −0.708 | N–H 1.01, N–H 1.01, N–H 1.02 | N–Li 2.09, H–Li 2.18 | 1.96 | 0.22 | yes |
| whole | whole | −741.0150 | −719.5433 | −0.695 | N–H 1.01, N–H 1.01, N–H 1.02 | N–Li 2.12, H–Li 2.16 | 2.32 | 0.16 | yes |
| whole | whole | −741.0005 | −719.5433 | −0.680 | N–H 1.01, N–H 1.01, N–H 1.01 | N–Li 2.10, H–Li 2.28 | 2.34 | 0.15 | yes |

For the most strongly bound try, CO₂, E = −746.5300 − (−719.5433) − (−24.7570) = −2.230 eV.

### The check in DFT

These lowest tries are run as they are in r²SCAN+rVV10, with a dipole correction, a 600 eV cutoff and a 1×2×1 mesh. Forces remain, since DFT relaxes nothing here and the held atoms never moved. For the clean slab VASP printed:

```
       N       E                     dE             d eps       ncg     rms          rms(c)
DAV:   1    -0.177131636355E+04   -0.17713E+04   -0.27227E+01  2224   0.155E+01    0.361E+01
DAV:   2    -0.177100819602E+04    0.30817E+00   -0.32347E+00  2552   0.539E+00    0.184E+01
DAV:   3    -0.177094584816E+04    0.62348E-01   -0.12917E+00  2624   0.289E+00    0.498E+00
DAV:   4    -0.177093074235E+04    0.15106E-01   -0.25383E-01  2528   0.112E+00    0.458E+00
DAV:   5    -0.177092837890E+04    0.23634E-02   -0.74583E-02  2792   0.885E-01    0.211E+00
DAV:   6    -0.177091873572E+04    0.96432E-02   -0.29509E-02  2592   0.459E-01    0.936E-01
DAV:   7    -0.177091747498E+04    0.12607E-02   -0.12903E-02  2680   0.278E-01    0.551E-01
DAV:   8    -0.177091765720E+04   -0.18222E-03   -0.18203E-03  2352   0.119E-01    0.323E-01
DAV:   9    -0.177091752110E+04    0.13610E-03   -0.58589E-04  1880   0.109E-01    0.105E-01
DAV:  10    -0.177091765861E+04   -0.13751E-03   -0.96426E-04  1984   0.883E-02    0.536E-02
DAV:  11    -0.177091769766E+04   -0.39048E-04   -0.89823E-05  1296   0.501E-02
   1 F= -.17709177E+04 E0= -.17709177E+04  d E =-.156862E-36

  FREE ENERGIE OF THE ION-ELECTRON SYSTEM (eV)
  ---------------------------------------------------
  free  energy   TOTEN  =     -1770.91769766 eV

  energy  without entropy=    -1770.91769766  energy(sigma->0) =    -1770.91769766

 dipolmoment           0.000000      0.000000      0.007869 electrons x Angstroem
```

With CO₂:

```
       N       E                     dE             d eps       ncg     rms          rms(c)
DAV:   1    -0.179875285765E+04   -0.17988E+04   -0.27545E+01  2336   0.156E+01    0.351E+01
DAV:   2    -0.179840572319E+04    0.34713E+00   -0.31266E+00  2576   0.543E+00    0.179E+01
DAV:   3    -0.179835275728E+04    0.52966E-01   -0.13253E+00  2712   0.285E+00    0.504E+00
DAV:   4    -0.179833567036E+04    0.17087E-01   -0.25803E-01  2656   0.115E+00    0.458E+00
DAV:   5    -0.179833164344E+04    0.40269E-02   -0.70232E-02  2848   0.833E-01    0.205E+00
DAV:   6    -0.179832207008E+04    0.95734E-02   -0.30365E-02  2720   0.458E-01    0.837E-01
DAV:   7    -0.179832094054E+04    0.11295E-02   -0.12219E-02  2776   0.260E-01    0.507E-01
DAV:   8    -0.179832100615E+04   -0.65610E-04   -0.13560E-03  2264   0.109E-01    0.309E-01
DAV:   9    -0.179832090619E+04    0.99967E-04   -0.45547E-04  1824   0.983E-02    0.955E-02
DAV:  10    -0.179832105405E+04   -0.14786E-03   -0.11186E-03  2088   0.912E-02    0.717E-02
DAV:  11    -0.179832106067E+04   -0.66250E-05   -0.10776E-04  1392   0.511E-02
   1 F= -.17983211E+04 E0= -.17983211E+04  d E =-.138401E-17

  FREE ENERGIE OF THE ION-ELECTRON SYSTEM (eV)
  ---------------------------------------------------
  free  energy   TOTEN  =     -1798.32106067 eV

  energy  without entropy=    -1798.32106067  energy(sigma->0) =    -1798.32106067

 dipolmoment           0.000000      0.000000      0.616267 electrons x Angstroem

 POSITION                                       TOTAL-FORCE (eV/Angst)
 -----------------------------------------------------------------------------------
      5.36101      1.72964      8.19819         0.064133     -0.116689      0.002674
      4.31198      2.79170     10.11931         0.002111     -0.020111      0.024293
      2.62928      1.15868      9.98651        -0.005250      0.019367      0.052706
      1.38543      2.28544     12.29481         0.086253     -0.054398      0.008123
      5.92127      5.11935     12.57056         0.035147      0.086326      0.054904
      4.72146      6.34745     14.56046         0.075536      0.027861      0.001144
      2.95875      4.74484     14.81727         0.057872     -0.006295      0.061525
      1.75894      5.97294     16.80717         0.070412      0.082021     -0.169263
      5.89901      1.46164     17.08292         0.094495     -0.118923     -0.059912
      4.74150      2.54496     19.12825         0.067090     -0.000586     -0.020893
      3.02269      1.04762     19.25656        -0.077917     -0.025502      0.050220
      2.29032      2.14727     21.22945         0.057439      0.021671      0.047059
     11.56945      1.72964      8.19819         0.062204     -0.116557      0.000833
     10.52041      2.79170     10.11931        -0.007182     -0.019235      0.022734
      8.83771      1.15868      9.98651        -0.014652      0.019071      0.059531
      7.59386      2.28544     12.29481         0.081907     -0.052844      0.037153
     12.12970      5.11935     12.57056         0.022007      0.089155      0.034472
     10.92989      6.34745     14.56046         0.029498      0.036001     -0.034573
      9.16718      4.74484     14.81727        -0.046931     -0.043968      0.100089
      7.96737      5.97294     16.80717        -0.081018     -0.079559      0.007777
     12.10744      1.46164     17.08292        -0.047614     -0.009069      0.107619
     10.82733      2.66560     19.17804         0.088212      0.007939      0.004810
      9.23397      1.02716     19.32672        -0.081955     -0.017028      0.023206
      8.19407      2.00218     21.20754        -0.096439      0.067814     -0.014377
     12.49294      3.42893     21.53749         0.106264      0.007014     -0.104032
      5.12542      3.54512      8.49562        -0.166317     -0.023463     -0.324428
      0.94550      1.47625      9.05821         0.021560     -0.072802     -0.226328
      4.31761      0.57646      9.30711        -0.016198      0.033775     -0.030454
      1.93035      5.71508      9.74034         0.040533      0.036367     -0.202552
      5.46119      5.29324     10.62935         0.061536     -0.066472     -0.109096
      2.67914      3.02255     11.00305        -0.041534      0.048106     -0.036697
      5.88458      2.40688     11.38028         0.032185      0.042160     -0.161304
      1.77548      0.32614     12.05981        -0.017549      0.016795     -0.098562
      5.51843      7.06416     12.82037         0.035964      0.125716     -0.070390
      1.41023      5.05133     13.51948        -0.015561     -0.045126      0.067977
      4.60869      4.38479     13.87503        -0.124187      0.042754     -0.024973
      1.84942      2.15279     14.27231        -0.011744      0.048725      0.056871
      5.43502      1.59430     15.10542        -0.106198      0.005894     -0.051101
      3.07152      6.70749     15.50270        -0.057554     -0.006791      0.046806
      6.26998      6.04096     15.85824         0.007033     -0.036849     -0.121048
      2.16178      4.02813     16.55736        -0.133049     -0.031854      0.026054
      5.50652      3.40439     17.31419        -0.030101      0.016535      0.098059
      1.33911      1.35595     18.08724        -0.022125      0.053188     -0.054480
      4.62478      0.69587     18.31778         0.073656     -0.031492     -0.026091
      2.20874      5.83135     18.75025        -0.011707      0.020351     -0.021589
      5.70618      5.38974     19.71284         0.001540     -0.010141      0.088259
      3.08228      3.06164     19.71608         0.069156     -0.004808      0.071000
      6.33914      2.25928     20.30076         0.039142      0.028718      0.172657
      2.15798      0.28252     20.86516         0.150901      0.023693      0.197310
     11.33385      3.54512      8.49562        -0.156022     -0.024867     -0.318204
      7.15393      1.47625      9.05821         0.026212     -0.068864     -0.237999
     10.52604      0.57646      9.30711         0.002462      0.031450     -0.023038
      8.13878      5.71508      9.74034         0.053244      0.031725     -0.211782
     11.66963      5.29324     10.62935         0.079328     -0.062243     -0.095756
      8.88757      3.02255     11.00305        -0.017750      0.045698     -0.044586
     12.09301      2.40688     11.38028         0.043736      0.041617     -0.135913
      7.98391      0.32614     12.05981         0.004732      0.013866     -0.159996
     11.72686      7.06416     12.82037         0.084019      0.121324     -0.017781
      7.61866      5.05133     13.51948         0.033018      0.002357     -0.036997
     10.81712      4.38479     13.87503         0.030225      0.010750      0.046806
      8.05785      2.15279     14.27231         0.057690     -0.031199     -0.042978
     11.64345      1.59430     15.10542         0.046181      0.052769      0.064528
      9.27995      6.70749     15.50270         0.115492     -0.012588     -0.071674
     12.47841      6.04096     15.85824         0.023043     -0.039300      0.033287
      8.37021      4.02813     16.55736         0.000244     -0.167239     -0.117943
     11.73910      3.41586     17.33410        -0.050377      0.028396      0.074868
      7.63392      1.31420     17.99560        -0.096796      0.052122      0.036903
     10.88112      0.77254     18.42922        -0.029361     -0.017642     -0.077041
      8.40637      5.77461     18.74620        -0.045875      0.062451      0.059190
     11.99223      5.41508     19.54456        -0.091144     -0.137373      0.122755
      9.18197      3.11013     19.95588         0.097908     -0.047459      0.087391
     12.32230      2.51052     20.54622        -0.025319     -0.081340      0.017530
      8.40414      0.17992     20.89171         0.158959      0.006235      0.187894
     11.51481      3.86030     22.16600        -0.140851      0.091856      0.095387
      1.29797      3.80654     21.70229         0.014817      0.035222      0.017703
      4.02507      5.67587      8.61535         0.141858      0.140452      0.103275
      3.27339      5.42941     11.91960         0.024279     -0.009374      0.070834
      4.03515      1.98979     12.99180        -0.063774     -0.145031      0.024809
      3.24928      1.75730     16.38593         0.241073      0.004712      0.114963
      4.45058      5.69482     17.49941         0.002816     -0.017594      0.027997
      3.55915      5.30564     20.82810        -0.080026     -0.014840     -0.009843
     10.23350      5.67587      8.61535         0.127471      0.141157      0.103198
      9.48182      5.42941     11.91960        -0.038690     -0.001289      0.083783
     10.24359      1.98979     12.99180        -0.161706     -0.141330      0.020862
      9.45772      1.75730     16.38593        -0.106328      0.146014      0.036425
     10.59381      5.68423     17.47414        -0.009879     -0.001038      0.034023
      9.92407      5.31452     20.86014        -0.088799     -0.022975     -0.001376
      0.78074      3.66975      9.75624        -0.072621     -0.114290      0.449670
      6.15387      0.05718     10.60395        -0.008524      0.019529      0.208194
      0.81470      0.01821     14.24130        -0.160577      0.011956     -0.055019
      0.26131      3.72888     15.13643        -0.127594     -0.008468     -0.310595
      1.20515      3.74609     18.70370         0.054016     -0.126430     -0.008937
      0.31656      0.04420     19.65867        -0.056555      0.218231     -0.108140
      6.98917      3.66975      9.75624        -0.075877     -0.117836      0.473204
     12.36230      0.05718     10.60395        -0.024633      0.019962      0.157029
      7.02313      0.01821     14.24130        -0.194348      0.050596      0.145445
      6.46974      3.72888     15.13643         0.205877     -0.041863      0.168753
      7.33806      3.68549     18.79113        -0.020764      0.045855     -0.197412
      6.54502      0.05983     19.64268        -0.045515      0.029711     -0.347421
 -----------------------------------------------------------------------------------
    total drift:                                0.116747     -0.016486     -0.002201
```

For CO₂ alone:

```
  FREE ENERGIE OF THE ION-ELECTRON SYSTEM (eV)
  ---------------------------------------------------
  free  energy   TOTEN  =       -25.19075556 eV

  energy  without entropy=      -25.19075556  energy(sigma->0) =      -25.19075556
```

So E = −1798.3211 − (−1770.9177) − (−25.1908) = −2.213 eV, against PET-MAD's −2.230. The largest force on the molecule's atoms is 0.19 eV/Å.

With H₂O, split:

```
       N       E                     dE             d eps       ncg     rms          rms(c)
DAV:   1    -0.178814541900E+04   -0.17881E+04   -0.26898E+01  2280   0.154E+01    0.355E+01
DAV:   2    -0.178786330744E+04    0.28211E+00   -0.30107E+00  2552   0.519E+00    0.184E+01
DAV:   3    -0.178780520456E+04    0.58103E-01   -0.13203E+00  2664   0.285E+00    0.505E+00
DAV:   4    -0.178778658267E+04    0.18622E-01   -0.27038E-01  2624   0.115E+00    0.463E+00
DAV:   5    -0.178778344710E+04    0.31356E-02   -0.55984E-02  2808   0.742E-01    0.216E+00
DAV:   6    -0.178777365275E+04    0.97943E-02   -0.34526E-02  2680   0.477E-01    0.751E-01
DAV:   7    -0.178777338129E+04    0.27146E-03   -0.11853E-02  2696   0.242E-01    0.598E-01
DAV:   8    -0.178777353981E+04   -0.15852E-03   -0.11476E-03  2312   0.103E-01    0.328E-01
DAV:   9    -0.178777347884E+04    0.60967E-04   -0.32035E-04  1576   0.947E-02
   1 F= -.17877735E+04 E0= -.17877735E+04  d E =-.984852E-11

  FREE ENERGIE OF THE ION-ELECTRON SYSTEM (eV)
  ---------------------------------------------------
  free  energy   TOTEN  =     -1787.77347884 eV

  energy  without entropy=    -1787.77347884  energy(sigma->0) =    -1787.77347884

 dipolmoment           0.000000      0.000000      0.193920 electrons x Angstroem

 POSITION                                       TOTAL-FORCE (eV/Angst)
 -----------------------------------------------------------------------------------
      4.89713      0.25025     22.37723         0.008520      0.065161     -0.016681
      5.64771      2.69541     21.20389        -0.046429     -0.003797      0.030950
      5.36101      1.72964      8.19819         0.061844     -0.114468      0.005150
      4.31198      2.79170     10.11931        -0.005594     -0.018470      0.021892
      2.62928      1.15868      9.98651        -0.012182      0.019807      0.057409
      1.38543      2.28544     12.29481         0.084934     -0.052604      0.036863
      5.92127      5.11935     12.57056         0.023786      0.089206      0.042867
      4.72146      6.34745     14.56046         0.047940      0.046687     -0.054781
      2.95875      4.74484     14.81727        -0.043825     -0.053951      0.069115
      1.75894      5.97294     16.80717        -0.053603     -0.086520     -0.028801
      5.89901      1.46164     17.08292         0.034404     -0.116291      0.275222
      4.62464      2.70625     19.10127         0.089358      0.029508      0.019513
      3.02538      1.08523     19.39734        -0.093892      0.005252      0.055830
      1.85010      2.07322     21.20834        -0.076955      0.007427     -0.013958
     11.56945      1.72964      8.19819         0.063202     -0.114486      0.005989
     10.52041      2.79170     10.11931         0.000184     -0.018872      0.021763
      8.83771      1.15868      9.98651        -0.007143      0.019515      0.053061
      7.59386      2.28544     12.29481         0.084154     -0.053904      0.016946
     12.12970      5.11935     12.57056         0.035443      0.085937      0.053208
     10.92989      6.34745     14.56046         0.074183      0.044555     -0.057757
      9.16718      4.74484     14.81727         0.012605     -0.029181      0.026772
      7.96737      5.97294     16.80717        -0.007506      0.070281     -0.049258
     12.10744      1.46164     17.08292        -0.093177      0.100336     -0.027647
     10.77875      2.53742     19.42899         0.096240     -0.035462     -0.037981
      9.09464      0.72301     19.14079        -0.070039     -0.021547      0.040934
      8.29266      2.00092     21.17954        -0.087294      0.048203      0.093370
      5.12542      3.54512      8.49562        -0.159147     -0.025233     -0.325250
      0.94550      1.47625      9.05821         0.025075     -0.069877     -0.239491
      4.31761      0.57646      9.30711        -0.002103      0.032112     -0.026935
      1.93035      5.71508      9.74034         0.047434      0.032954     -0.210497
      5.46119      5.29324     10.62935         0.078188     -0.063152     -0.099961
      2.67914      3.02255     11.00305        -0.025570      0.048389     -0.047075
      5.88458      2.40688     11.38028         0.044253      0.042144     -0.145984
      1.77548      0.32614     12.05981        -0.004264      0.012292     -0.143301
      5.51843      7.06416     12.82037         0.077116      0.119979     -0.030275
      1.41023      5.05133     13.51948         0.032268      0.026636     -0.027759
      4.60869      4.38479     13.87503        -0.014981      0.032064      0.035319
      1.84942      2.15279     14.27231         0.045763     -0.047605     -0.034588
      5.43502      1.59430     15.10542         0.050478     -0.032033     -0.037594
      3.07152      6.70749     15.50270         0.038735      0.001073     -0.103959
      6.26998      6.04096     15.85824         0.042857     -0.034504     -0.030729
      2.16178      4.02813     16.55736        -0.007217     -0.092110     -0.003003
      5.49899      3.38691     17.30397        -0.019158      0.026188      0.082364
      1.40935      1.35969     18.00853        -0.095448      0.064285      0.017511
      4.61819      0.73824     18.42684        -0.020596     -0.001888     -0.026879
      2.20787      5.81163     18.74685        -0.079416      0.039518      0.050965
      5.76720      5.24939     19.47419        -0.037440      0.021109      0.057836
      2.99196      3.14277     20.05742         0.025963     -0.028759     -0.010841
      6.25726      2.39582     20.52602         0.049175     -0.046442     -0.041794
      2.05308      0.25538     20.92050         0.165430     -0.008162      0.295928
     11.33385      3.54512      8.49562        -0.165535     -0.024399     -0.328292
      7.15393      1.47625      9.05821         0.023613     -0.071576     -0.232478
     10.52604      0.57646      9.30711        -0.012705      0.033559     -0.030079
      8.13878      5.71508      9.74034         0.042257      0.035298     -0.203910
     11.66963      5.29324     10.62935         0.065540     -0.064827     -0.105191
      8.88757      3.02255     11.00305        -0.036153      0.048617     -0.037582
     12.09301      2.40688     11.38028         0.032776      0.041497     -0.155901
      7.98391      0.32614     12.05981        -0.010649      0.015491     -0.107305
     11.72686      7.06416     12.82037         0.040300      0.123965     -0.050165
      7.61866      5.05133     13.51948         0.013403     -0.018054      0.036692
     10.81712      4.38479     13.87503        -0.128307      0.062901      0.003183
      8.05785      2.15279     14.27231         0.016490      0.016444      0.037427
     11.64345      1.59430     15.10542        -0.093765     -0.038324     -0.003026
      9.27995      6.70749     15.50270        -0.002859     -0.005347      0.031622
     12.47841      6.04096     15.85824         0.030982      0.065627     -0.079512
      8.37021      4.02813     16.55736         0.020004     -0.045772     -0.004376
     11.71873      3.42766     17.29395        -0.046624      0.002175      0.119798
      7.56901      1.40108     18.12764         0.004311      0.064131     -0.059856
     10.77764      0.72387     18.34847         0.013325     -0.016633     -0.033037
      8.45060      5.83008     18.74679         0.021586      0.032997      0.044202
     11.94838      5.39253     19.63478        -0.008909     -0.025430      0.126919
      9.13665      3.26043     20.12658         0.113865      0.029294      0.019005
     12.49623      2.31667     20.30216         0.017049     -0.011229      0.223225
      8.36935      0.21518     20.87204         0.173015     -0.019094      0.161161
      5.51867      6.94417     21.71141        -0.035756     -0.092943      0.157146
      4.02507      5.67587      8.61535         0.131163      0.140561      0.105502
      3.27339      5.42941     11.91960        -0.027309     -0.004859      0.085065
      4.03515      1.98979     12.99180        -0.140997     -0.141577      0.036530
      3.24928      1.75730     16.38593        -0.019957      0.080353      0.048814
      4.38161      5.66702     17.44688         0.026650     -0.030401      0.012709
      3.69911      5.53176     20.80999         0.049666      0.020056     -0.050533
     10.23350      5.67587      8.61535         0.139273      0.140255      0.104750
      9.48182      5.42941     11.91960         0.006895     -0.008793      0.069805
     10.24359      1.98979     12.99180        -0.084637     -0.141301      0.022591
      9.45772      1.75730     16.38593         0.145348      0.060117      0.045358
     10.64064      5.66658     17.45192         0.007292     -0.041457      0.009100
      9.89854      5.43526     20.81003        -0.198416     -0.070792     -0.039324
      0.78074      3.66975      9.75624        -0.072417     -0.116996      0.468660
      6.15387      0.05718     10.60395        -0.025381      0.020162      0.169317
      0.81470      0.01821     14.24130        -0.157223      0.068957      0.052171
      0.26131      3.72888     15.13643         0.240388     -0.094941      0.038736
      1.11884      3.70330     18.78587         0.068161     -0.000435     -0.114948
      0.30179      0.09199     19.60435         0.006025      0.120073     -0.398446
      6.98917      3.66975      9.75624        -0.075970     -0.114919      0.454557
     12.36230      0.05718     10.60395        -0.008941      0.019868      0.194818
      7.02313      0.01821     14.24130        -0.230394      0.039891     -0.048229
      6.46974      3.72888     15.13643        -0.133481     -0.087637     -0.232126
      7.40251      3.73323     18.71667        -0.015722     -0.088615     -0.033652
      6.81441      7.31753     19.74432        -0.093820      0.132759     -0.124894
 -----------------------------------------------------------------------------------
    total drift:                                0.144632     -0.039237     -0.096347
```

For H₂O alone:

```
  FREE ENERGIE OF THE ION-ELECTRON SYSTEM (eV)
  ---------------------------------------------------
  free  energy   TOTEN  =       -15.06444121 eV

  energy  without entropy=      -15.06444121  energy(sigma->0) =      -15.06444121
```

So E = −1787.7735 − (−1770.9177) − (−15.0644) = −1.791 eV, against PET-MAD's −1.701. The largest force on the molecule's atoms is 0.19 eV/Å.

With H₂O:

```
       N       E                     dE             d eps       ncg     rms          rms(c)
DAV:   1    -0.178752325509E+04   -0.17875E+04   -0.27248E+01  2320   0.154E+01    0.355E+01
DAV:   2    -0.178720562244E+04    0.31763E+00   -0.30894E+00  2552   0.521E+00    0.183E+01
DAV:   3    -0.178714549482E+04    0.60128E-01   -0.13400E+00  2640   0.297E+00    0.508E+00
DAV:   4    -0.178712949193E+04    0.16003E-01   -0.28346E-01  2616   0.115E+00    0.461E+00
DAV:   5    -0.178712546006E+04    0.40319E-02   -0.75728E-02  2776   0.867E-01    0.213E+00
DAV:   6    -0.178711738322E+04    0.80768E-02   -0.21919E-02  2664   0.403E-01    0.111E+00
DAV:   7    -0.178711556906E+04    0.18142E-02   -0.15455E-02  2696   0.301E-01    0.499E-01
DAV:   8    -0.178711579473E+04   -0.22567E-03   -0.22235E-03  2448   0.131E-01    0.349E-01
DAV:   9    -0.178711569940E+04    0.95325E-04   -0.25328E-04  1432   0.823E-02
   1 F= -.17871157E+04 E0= -.17871157E+04  d E =-.112715E-38

  FREE ENERGIE OF THE ION-ELECTRON SYSTEM (eV)
  ---------------------------------------------------
  free  energy   TOTEN  =     -1787.11569940 eV

  energy  without entropy=    -1787.11569940  energy(sigma->0) =    -1787.11569940

 dipolmoment           0.000000      0.000000     -0.005151 electrons x Angstroem

 POSITION                                       TOTAL-FORCE (eV/Angst)
 -----------------------------------------------------------------------------------
     11.45346      3.25215     23.10439         0.047690     -0.051794      0.002862
     11.68663      3.04699     21.53367         0.114948     -0.078639     -0.130633
      5.36101      1.72964      8.19819         0.063344     -0.113586      0.006567
      4.31198      2.79170     10.11931         0.001550     -0.018481      0.022195
      2.62928      1.15868      9.98651        -0.005765      0.020294      0.052292
      1.38543      2.28544     12.29481         0.088028     -0.053999      0.014442
      5.92127      5.11935     12.57056         0.034721      0.084618      0.057964
      4.72146      6.34745     14.56046         0.072151      0.043487     -0.049292
      2.95875      4.74484     14.81727         0.009532     -0.037076      0.048985
      1.75894      5.97294     16.80717         0.010324     -0.012673     -0.069562
      5.89901      1.46164     17.08292        -0.165176     -0.055945      0.016565
      4.55230      2.45925     19.59985         0.060554     -0.028549     -0.102030
      2.90449      0.64952     19.10687        -0.099765     -0.040129      0.056706
      1.95116      2.04387     21.15433        -0.079894      0.059241      0.061167
     11.56945      1.72964      8.19819         0.061657     -0.113417      0.004831
     10.52041      2.79170     10.11931        -0.006643     -0.017686      0.020406
      8.83771      1.15868      9.98651        -0.013481      0.020188      0.057235
      7.59386      2.28544     12.29481         0.082712     -0.051271      0.039620
     12.12970      5.11935     12.57056         0.025061      0.091180      0.038921
     10.92989      6.34745     14.56046         0.043096      0.043229     -0.037923
      9.16718      4.74484     14.81727        -0.051328     -0.050313      0.074746
      7.96737      5.97294     16.80717        -0.082721     -0.112327     -0.037633
     12.10744      1.46164     17.08292         0.035631      0.027739     -0.043522
     10.86357      2.63202     19.15085         0.102850     -0.021173     -0.050806
      9.23134      1.04602     19.30548        -0.067097     -0.043506     -0.007406
      8.21174      1.99841     21.18718        -0.110934      0.087910     -0.012424
      5.12542      3.54512      8.49562        -0.166232     -0.023962     -0.330739
      0.94550      1.47625      9.05821         0.022213     -0.071745     -0.232319
      4.31761      0.57646      9.30711        -0.014533      0.034466     -0.032092
      1.93035      5.71508      9.74034         0.039326      0.036415     -0.204246
      5.46119      5.29324     10.62935         0.064667     -0.064352     -0.108768
      2.67914      3.02255     11.00305        -0.041374      0.049566     -0.039980
      5.88458      2.40688     11.38028         0.033936      0.041050     -0.161876
      1.77548      0.32614     12.05981        -0.016941      0.014971     -0.102062
      5.51843      7.06416     12.82037         0.042549      0.125847     -0.057911
      1.41023      5.05133     13.51948        -0.016346     -0.036317      0.050749
      4.60869      4.38479     13.87503        -0.141216      0.071062     -0.017191
      1.84942      2.15279     14.27231        -0.013245      0.019287      0.034692
      5.43502      1.59430     15.10542        -0.088319     -0.088678     -0.037509
      3.07152      6.70749     15.50270         0.011965     -0.006246      0.027582
      6.26998      6.04096     15.85824        -0.008719      0.051307     -0.036260
      2.16178      4.02813     16.55736        -0.081597     -0.061731      0.220588
      5.51136      3.41593     17.26578        -0.034039      0.021458      0.238010
      1.38691      1.36629     18.06517        -0.050141      0.045367      0.012781
      4.59220      0.69895     18.38897         0.045423     -0.024641      0.038291
      2.23832      5.88791     18.74915        -0.041528      0.009685      0.071426
      5.73255      5.37403     19.65717         0.030897     -0.006041      0.206119
      2.91135      3.28986     20.16629         0.124756      0.010882      0.070553
      6.32899      2.24423     20.34197         0.074235     -0.005021      0.289526
      2.10321      0.23077     20.90812         0.219080      0.017318      0.272698
     11.33385      3.54512      8.49562        -0.158076     -0.024940     -0.326538
      7.15393      1.47625      9.05821         0.026203     -0.068909     -0.241000
     10.52604      0.57646      9.30711         0.000240      0.032617     -0.025837
      8.13878      5.71508      9.74034         0.050348      0.033079     -0.212043
     11.66963      5.29324     10.62935         0.079110     -0.061722     -0.097501
      8.88757      3.02255     11.00305        -0.020881      0.047469     -0.045342
     12.09301      2.40688     11.38028         0.042875      0.041821     -0.141451
      7.98391      0.32614     12.05981         0.000880      0.013321     -0.150124
     11.72686      7.06416     12.82037         0.077666      0.124051     -0.020136
      7.61866      5.05133     13.51948         0.054350      0.049003     -0.046906
     10.81712      4.38479     13.87503         0.005635      0.020135      0.050771
      8.05785      2.15279     14.27231         0.072770     -0.067355     -0.042084
     11.64345      1.59430     15.10542         0.025720      0.058225      0.066520
      9.27995      6.70749     15.50270         0.093906     -0.041800     -0.029190
     12.47841      6.04096     15.85824        -0.018972     -0.035031      0.008769
      8.37021      4.02813     16.55736        -0.049730     -0.180462     -0.012192
     11.72435      3.41553     17.33968        -0.032705     -0.003916      0.175826
      7.60615      1.30155     17.98475        -0.114122      0.044245      0.136237
     10.83478      0.73163     18.35776        -0.006376     -0.015052      0.002625
      8.40238      5.75689     18.74647        -0.059521      0.057559      0.127054
     11.97547      5.38958     19.60477        -0.094137     -0.050953      0.170909
      9.18055      3.07981     19.90569         0.113730     -0.055141      0.153613
     12.46860      2.35585     20.36424        -0.120187      0.046857      0.318593
      8.41867      0.17595     20.87197         0.250699     -0.018142      0.355199
     11.16377      3.57523     22.25169        -0.073498      0.158375      0.086690
      4.02507      5.67587      8.61535         0.141195      0.140105      0.105456
      3.27339      5.42941     11.91960         0.016216     -0.011076      0.074501
      4.03515      1.98979     12.99180        -0.074420     -0.137320      0.032285
      3.24928      1.75730     16.38593         0.203453      0.180273      0.044083
      4.43021      5.64689     17.45589         0.002116     -0.050975     -0.074265
      3.66824      5.46582     20.81566        -0.151058     -0.104218     -0.106864
     10.23350      5.67587      8.61535         0.129364      0.140724      0.105202
      9.48182      5.42941     11.91960        -0.037394     -0.002454      0.081903
     10.24359      1.98979     12.99180        -0.156266     -0.140316      0.021883
      9.45772      1.75730     16.38593        -0.058044      0.149914     -0.075543
     10.59002      5.66897     17.46533         0.023768     -0.002473     -0.053807
      9.89146      5.29483     20.81105        -0.096119     -0.034728     -0.111727
      0.78074      3.66975      9.75624        -0.071816     -0.112880      0.450407
      6.15387      0.05718     10.60395        -0.010748      0.019757      0.200601
      0.81470      0.01821     14.24130        -0.176987      0.017107     -0.037900
      0.26131      3.72888     15.13643         0.096037      0.003518     -0.042957
      1.14823      3.73885     18.78688         0.118266      0.034365     -0.319807
      0.24531      0.10287     19.65653        -0.027687      0.100584     -0.399280
      6.98917      3.66975      9.75624        -0.076195     -0.116232      0.470448
     12.36230      0.05718     10.60395        -0.022743      0.019725      0.160060
      7.02313      0.01821     14.24130        -0.181215      0.082965      0.068155
      6.46974      3.72888     15.13643         0.268002     -0.090333     -0.176152
      7.29827      3.66562     18.77408        -0.078589     -0.007249     -0.351883
      6.55943      0.04753     19.62513        -0.090924      0.080613     -0.533597
 -----------------------------------------------------------------------------------
    total drift:                                0.136855     -0.089078     -0.059444
```

So E = −1787.1157 − (−1770.9177) − (−15.0644) = −1.134 eV, against PET-MAD's −1.192. The largest force on the molecule's atoms is 0.19 eV/Å.

With NH₃:

```
       N       E                     dE             d eps       ncg     rms          rms(c)
DAV:   1    -0.179240176802E+04   -0.17924E+04   -0.27225E+01  2288   0.154E+01    0.356E+01
DAV:   2    -0.179210031667E+04    0.30145E+00   -0.32213E+00  2592   0.534E+00    0.183E+01
DAV:   3    -0.179204126132E+04    0.59055E-01   -0.13664E+00  2656   0.294E+00    0.516E+00
DAV:   4    -0.179202244084E+04    0.18820E-01   -0.26852E-01  2576   0.116E+00    0.467E+00
DAV:   5    -0.179201814258E+04    0.42983E-02   -0.76253E-02  2856   0.868E-01    0.217E+00
DAV:   6    -0.179200940920E+04    0.87334E-02   -0.26113E-02  2640   0.443E-01    0.981E-01
DAV:   7    -0.179200843491E+04    0.97429E-03   -0.12257E-02  2744   0.257E-01    0.470E-01
DAV:   8    -0.179200868771E+04   -0.25280E-03   -0.15446E-03  2376   0.113E-01    0.288E-01
DAV:   9    -0.179200863449E+04    0.53220E-04   -0.32318E-04  1520   0.954E-02
   1 F= -.17920086E+04 E0= -.17920086E+04  d E =-.301783E-38

  FREE ENERGIE OF THE ION-ELECTRON SYSTEM (eV)
  ---------------------------------------------------
  free  energy   TOTEN  =     -1792.00863449 eV

  energy  without entropy=    -1792.00863449  energy(sigma->0) =    -1792.00863449

 dipolmoment           0.000000      0.000000     -0.088371 electrons x Angstroem

 POSITION                                       TOTAL-FORCE (eV/Angst)
 -----------------------------------------------------------------------------------
     10.47124      2.86568     22.91579        -0.053406     -0.048736      0.012485
     11.62899      3.19579     21.82437         0.037657     -0.042205     -0.130484
     11.67094      3.86038     23.33869         0.121504      0.021820      0.083361
      5.36101      1.72964      8.19819         0.062586     -0.113994      0.006499
      4.31198      2.79170     10.11931         0.000224     -0.018698      0.022889
      2.62928      1.15868      9.98651        -0.007237      0.020111      0.053835
      1.38543      2.28544     12.29481         0.086922     -0.054031      0.018126
      5.92127      5.11935     12.57056         0.034132      0.085353      0.056475
      4.72146      6.34745     14.56046         0.068797      0.051210     -0.053178
      2.95875      4.74484     14.81727        -0.007444     -0.040048      0.037798
      1.75894      5.97294     16.80717        -0.010083     -0.002773     -0.074292
      5.89901      1.46164     17.08292        -0.175053     -0.039689     -0.027596
      4.52693      2.45449     19.59829         0.088550     -0.016416     -0.126782
      2.89262      0.60549     19.07447        -0.081073     -0.046983      0.034701
      1.95115      2.04552     21.14116        -0.090588      0.064007      0.053244
     11.56945      1.72964      8.19819         0.061280     -0.113757      0.004852
     10.52041      2.79170     10.11931        -0.005905     -0.017961      0.021879
      8.83771      1.15868      9.98651        -0.013185      0.020125      0.057883
      7.59386      2.28544     12.29481         0.082577     -0.051545      0.037842
     12.12970      5.11935     12.57056         0.024803      0.090459      0.041575
     10.92989      6.34745     14.56046         0.044713      0.039722     -0.032376
      9.16718      4.74484     14.81727        -0.040712     -0.049613      0.079831
      7.96737      5.97294     16.80717        -0.071982     -0.129824     -0.064182
     12.10744      1.46164     17.08292        -0.014026      0.043902     -0.044306
     10.85528      2.63635     19.20822         0.099076     -0.017694     -0.074565
      9.21107      1.05099     19.31386        -0.018467     -0.018700     -0.028559
      8.10642      2.00527     21.17236        -0.092723      0.087646     -0.030645
     11.05221      3.62299     22.57420        -0.067854      0.061640     -0.038462
      5.12542      3.54512      8.49562        -0.166221     -0.023950     -0.328208
      0.94550      1.47625      9.05821         0.022279     -0.071502     -0.231780
      4.31761      0.57646      9.30711        -0.013833      0.034001     -0.030541
      1.93035      5.71508      9.74034         0.040536      0.036218     -0.203720
      5.46119      5.29324     10.62935         0.065000     -0.064317     -0.106131
      2.67914      3.02255     11.00305        -0.038774      0.049538     -0.039268
      5.88458      2.40688     11.38028         0.033933      0.041672     -0.157917
      1.77548      0.32614     12.05981        -0.014979      0.014234     -0.107235
      5.51843      7.06416     12.82037         0.045648      0.124483     -0.052294
      1.41023      5.05133     13.51948        -0.011739     -0.031504      0.044541
      4.60869      4.38479     13.87503        -0.130774      0.069839     -0.001840
      1.84942      2.15279     14.27231        -0.008948      0.014439      0.020540
      5.43502      1.59430     15.10542        -0.063545     -0.081079     -0.032780
      3.07152      6.70749     15.50270         0.026814     -0.028318      0.007748
      6.26998      6.04096     15.85824        -0.012516      0.041833     -0.012730
      2.16178      4.02813     16.55736        -0.050891     -0.046298      0.202126
      5.51116      3.41384     17.26654        -0.033740      0.011504      0.251683
      1.39158      1.35856     18.03791        -0.072477      0.038249      0.047288
      4.58891      0.69126     18.37637         0.026635     -0.025790      0.064108
      2.24474      5.89793     18.74205        -0.048708      0.004164      0.109777
      5.73306      5.36971     19.65169        -0.003422     -0.015983      0.208593
      2.90808      3.30476     20.16603         0.147898      0.008585      0.121784
      6.30455      2.24547     20.33264         0.031329     -0.012921      0.321325
      2.11014      0.23654     20.89831         0.257592     -0.017443      0.320057
     11.33385      3.54512      8.49562        -0.159780     -0.024904     -0.325055
      7.15393      1.47625      9.05821         0.025028     -0.069299     -0.238232
     10.52604      0.57646      9.30711        -0.002124      0.032576     -0.025785
      8.13878      5.71508      9.74034         0.048583      0.033617     -0.210627
     11.66963      5.29324     10.62935         0.076972     -0.062119     -0.097753
      8.88757      3.02255     11.00305        -0.023417      0.047593     -0.043557
     12.09301      2.40688     11.38028         0.041426      0.042004     -0.141064
      7.98391      0.32614     12.05981        -0.001781      0.013357     -0.143230
     11.72686      7.06416     12.82037         0.072867      0.123960     -0.023695
      7.61866      5.05133     13.51948         0.046804      0.044087     -0.037750
     10.81712      4.38479     13.87503        -0.004460      0.023322      0.040104
      8.05785      2.15279     14.27231         0.061029     -0.061477     -0.035734
     11.64345      1.59430     15.10542         0.010742      0.047284      0.059067
      9.27995      6.70749     15.50270         0.084008     -0.040596     -0.005301
     12.47841      6.04096     15.85824        -0.035334     -0.024634      0.025949
      8.37021      4.02813     16.55736        -0.077324     -0.183987      0.036826
     11.71582      3.41881     17.33442        -0.017440      0.008818      0.211908
      7.60499      1.31241     17.99226        -0.115062      0.034474      0.134135
     10.81562      0.73248     18.36588         0.026277     -0.012943      0.023697
      8.39580      5.75945     18.74376        -0.059519      0.081738      0.141187
     11.96995      5.38884     19.63066        -0.086460     -0.020431      0.192095
      9.15544      3.08798     19.96931         0.115132     -0.038142      0.162846
     12.49126      2.34366     20.32075        -0.056076      0.014249      0.353399
      8.37900      0.19335     20.88126         0.254493     -0.012291      0.391404
      4.02507      5.67587      8.61535         0.139213      0.140390      0.104848
      3.27339      5.42941     11.91960         0.009218     -0.009337      0.075228
      4.03515      1.98979     12.99180        -0.084283     -0.139117      0.034090
      3.24928      1.75730     16.38593         0.179602      0.187788     -0.009693
      4.41793      5.63243     17.44672         0.021117     -0.052137     -0.098259
      3.66679      5.47340     20.81063        -0.155987     -0.131929     -0.121876
     10.23350      5.67587      8.61535         0.130038      0.140805      0.104854
      9.48182      5.42941     11.91960        -0.032002     -0.003770      0.082288
     10.24359      1.98979     12.99180        -0.148387     -0.139467      0.024242
      9.45772      1.75730     16.38593        -0.014351      0.156801     -0.063849
     10.59453      5.67181     17.47192         0.030525     -0.001760     -0.106346
      9.85650      5.33794     20.80256        -0.037947     -0.065252     -0.125070
      0.78074      3.66975      9.75624        -0.072968     -0.113901      0.453893
      6.15387      0.05718     10.60395        -0.012251      0.020435      0.197070
      0.81470      0.01821     14.24130        -0.172432      0.032495     -0.014083
      0.26131      3.72888     15.13643         0.090615     -0.008891     -0.015490
      1.14116      3.73149     18.78923         0.059064      0.055216     -0.362227
      0.24907      0.11230     19.65084        -0.099212      0.114578     -0.440000
      6.98917      3.66975      9.75624        -0.075407     -0.116436      0.469635
     12.36230      0.05718     10.60395        -0.022223      0.020515      0.165846
      7.02313      0.01821     14.24130        -0.180607      0.081424      0.048115
      6.46974      3.72888     15.13643         0.287196     -0.094047     -0.225171
      7.29118      3.66627     18.77395        -0.043570     -0.001490     -0.369487
      6.53753      0.04484     19.61156        -0.109723      0.097848     -0.566366
 -----------------------------------------------------------------------------------
    total drift:                                0.195813     -0.087573     -0.134108
```

For NH₃ alone:

```
  FREE ENERGIE OF THE ION-ELECTRON SYSTEM (eV)
  ---------------------------------------------------
  free  energy   TOTEN  =       -20.19720939 eV

  energy  without entropy=      -20.19720939  energy(sigma->0) =      -20.19720939
```

So E = −1792.0086 − (−1770.9177) − (−20.1972) = −0.894 eV, against PET-MAD's −0.977. The largest force on the molecule's atoms is 0.15 eV/Å.

### Result

| Molecule | PET-MAD (eV) | DFT at that geometry, where checked (eV) | Closest contacts (Å) |
| --- | --- | --- | --- |
| CO₂ | −2.23 | −2.21 | C–O 1.36, O–Li 1.99 |
| H₂O, split | −1.70 | −1.79 | H–O 0.96, O–Th 2.38 |
| H₂O | −1.19 | −1.13 | H–O 1.57, O–Sr 2.58 |
| NH₃ | −0.98 | −0.89 | H–O 1.93, N–Sr 2.74 |
| CO | −0.53 |  | C–Li 2.37, O–Sr 2.91 |

DFT differs from PET-MAD by +0.02, −0.09, +0.06 and +0.08 eV. The largest in size, 0.09 eV, is taken as PET-MAD's error bar for the molecules that were checked.

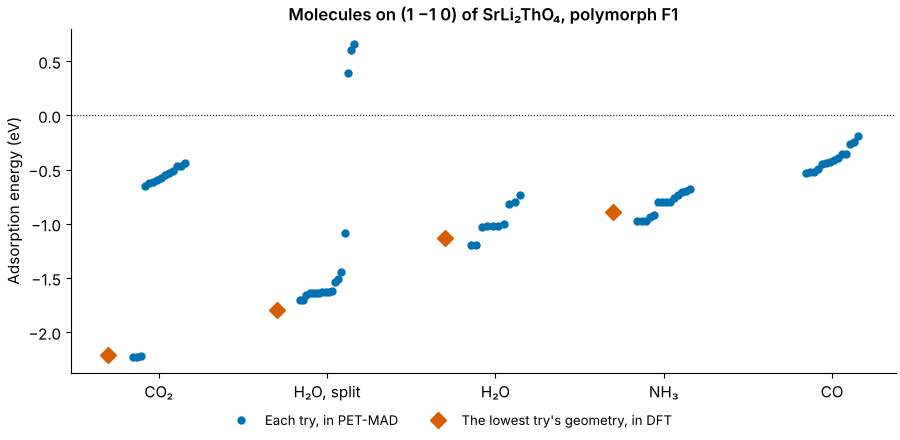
The adsorption energy at the end of each try that counts. Below zero the molecule is bound.

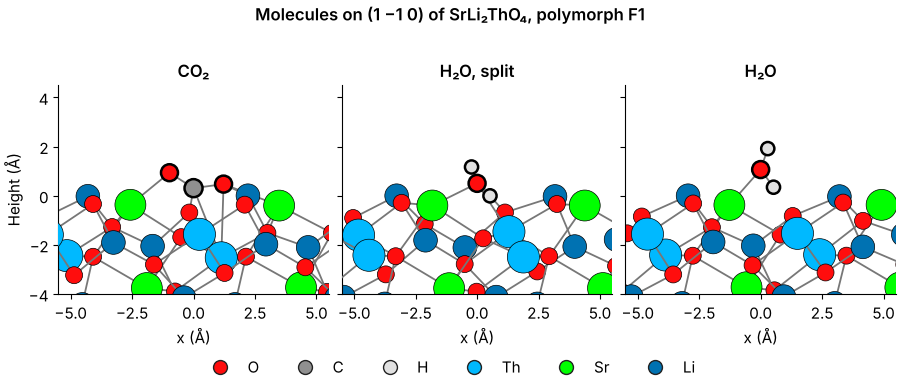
The geometries of the most strongly bound molecules in PET-MAD, seen along y, with a slice of the slab 7.2 Å deep. The molecule's atoms have heavy outlines and are drawn in front, and heights are from the face's outermost atom, which can lie outside the slice.

### Limits

These are static energies at 0 K for one molecule in each cell, with no zero-point energy or entropy. No barrier to splitting was calculated, and a search from random starts can miss the lowest site. Molecules with a spin, such as O₂, were left out, as PET-MAD has none. Spin–orbit coupling is left out, though it is strong in Th.
